# Simulated properties of TiSi3PbSe9, polymorph F2 (part 2 of 2)

The nominal charges in TiSi3PbSe9 are Ti +4, Si +4, Pb +2 and Se -2. A structure search gave the polymorphs and their orderings their names. “The learned potential” is the interatomic potential of that search. PET-MAD and PET-OMat are open learned potentials, and are named wherever they're used. Our DFT code, like VASP, is a plane-wave DFT code. These logs supplement a report on the compound, whose other calculations supply the inputs that aren't derived here.

F2-1, one ordering of polymorph F2, as relaxed in r²SCAN+rVV10 with no U, in fractional coordinates:
P-1; a 6.136, b 14.655, c 16.666, α 84.2, β 88.1, γ 87.7
Ti 2i 0.190 0.702 0.450
Ti 2i 0.615 0.778 0.541
Si 2i 0.481 0.843 0.945
Si 2i 0.295 0.679 0.032
Si 2i 0.965 0.919 0.837
Si 2i 0.812 0.596 0.140
Si 2i 0.757 0.690 0.331
Si 2i 0.041 0.800 0.659
Pb 2i 0.509 0.000 0.678
Pb 2i 0.269 0.492 0.295
Se 2i 0.476 0.625 0.529
Se 2i 0.323 0.856 0.464
Se 2i 0.408 0.800 0.676
Se 2i 0.332 0.822 0.073
Se 2i 0.951 0.676 0.597
Se 2i 0.816 0.897 0.965
Se 2i 0.447 0.700 0.904
Se 2i 0.319 0.957 0.860
Se 2i 0.389 0.687 0.314
Se 2i 0.908 0.781 0.790
Se 2i 0.847 0.808 0.399
Se 2i 0.883 0.725 0.200
Se 2i 0.111 0.537 0.790
Se 2i 0.861 0.912 0.578
Se 2i 0.942 0.573 0.406
Se 2i 0.456 0.562 0.113
Se 2i 0.122 0.954 0.242
Se 2i 0.956 0.630 0.012
Ti has 6 Se at 2.41–2.82 Å; Si has 4 Se at 2.21–2.33 Å; Pb has 5 Se at 2.81–3.28 Å.
By those neighbours, the Ti polyhedra share edges with one another and form chains; the Si polyhedra share corners and edges with one another and form chains; no two Pb share an anion. All the bonds between cations and anions together form a three-dimensional network.

A calculation below may use another cell or other axes, or relax the structure again.

## Valence photoemission of TiSi3PbSe9, polymorph F2

An X-ray ejects a valence electron from close to a nucleus, where its orbital is much as in the free atom. So the spectrum is the density of filled states, with each element's s, p, d and f parts weighted by that atomic shell's cross-section: I(E) = Σ (σ/s) × D(E), with s the share that is explained below. The weights fall at different rates as the photons harden, so two photon energies tell the orbitals apart.

The states are from r²SCAN, at a cutoff of 500 eV, on the structure that r²SCAN+rVV10 relaxed, and are repeated in LAK, a meta-GGA of another design, for an error bar. Their energies are Kohn–Sham levels, which put localised bands at too small a binding energy. Spin–orbit splitting, satellites, lifetimes and the angle of emission are left out. Spectra are broadened to 0.6 eV at half height.

A cross-section is for a whole electron, while D(E) counts only the part of each state that lies inside the atoms' spheres. So each cross-section is divided by the share of the free atom's orbital that lies inside the same sphere. That is rough where the share is small, as for a cation's empty outer shells.

Nothing bound by more than 34 eV is shown.

Ordering of polymorph F2: F2-1, P-1, 56 atoms, standing for orderings with 100% of the polymorph's weight at 300 K. Taken as metals: TiSe2.

For reference, SiSe2, SiPb2Se4 and TiSe2 are relaxed in the same way and put through the same calculation. They made up the lowest mixture of competing phases at 0 K in the learned potential of the structure search. DFT may favour another mixture, so a sample that split could hold other phases, with other spectra.

The cross-sections are calculated for free atoms in their ground configurations, in the Hartree–Fock–Slater model, without relativity. For each electron of a shell l they are σ = (4π²αω/3)[l R(l − 1)² + (l + 1) R(l + 1)²]/(2l + 1), with R the radial dipole integral to the continuum. Each orbital is given the cross-section of the element's outermost shell of that kind. Where the filled s or p shell beneath is in the valence too, states within 6 eV of that deep band's peak are given the deep shell's cross-section instead. A d or f part with no such shell in the valence is mostly the neighbours' tails, and gets no weight.

| Shell | Level in the free atom (eV) | Barns per electron at 1.5 keV | Barns per electron at 6 keV | Radius set for the sphere (Å) | Share inside it |
| --- | --- | --- | --- | --- | --- |
| Si 3s | -13.6 | 538 | 16.4 | 1.11 | 0.571 |
| Si 3p | -6.5 | 92.5 | 0.771 | 1.11 | 0.358 |
| Ti 4s | -6.2 | 237 | 10.4 | 1.45 | 0.315 |
| Ti 4p | -3.4 | 58.3 | 0.831 | 1.45 | 0.104 |
| Ti 3d | -8.6 | 90.9 | 0.285 | 1.45 | 0.938 |
| Se 4s | -20.4 | 1070 | 63.6 | 1.2 | 0.805 |
| Se 4p | -9.6 | 695 | 18 | 1.2 | 0.602 |
| Pb 6s | -12.1 | 567 | 44.1 | 1.45 | 0.658 |
| Pb 6p | -5.8 | 339 | 24.6 | 1.45 | 0.385 |
| Pb 5d | -30.8 | 3830 | 153 | 1.45 | 0.992 |

### TiSi3PbSe9, polymorph F2, ordering F2-1

In r²SCAN, on a 5×2×2 mesh, the highest filled level is at 2.3580 eV. The settings and the last cycles are below, and then, as a sample of VASP's projections, those of the highest filled band at the first k-point. The atoms are 12 Si, 4 Ti, 36 Se, 4 Pb, in that order.

```
ENCUT = 500
ISMEAR = 0
SIGMA = 0.03
METAGGA = R2SCAN
LORBIT = 1
RWIGS = 1.11 1.45 1.2 1.45

       N       E                     dE             d eps       ncg     rms          rms(c)
DAV:   9    -0.942045471765E+03   -0.16726E-03   -0.21285E-03  9296   0.161E-01    0.492E-02
DAV:  10    -0.942045454804E+03    0.16961E-04   -0.36288E-04  7544   0.708E-02
   1 F= -.94204545E+03 E0= -.94204545E+03  d E =-.149742E-16

band   188 # energy    2.35535735 # occ.  2.00000000
ion      s     py     pz     px    dxy    dyz    dz2    dxz  x2-y2  fy3x2   fxyz   fyz2    fz3   fxz2   fzx2    fx3    tot
    1  0.000  0.000  0.000  0.000  0.000  0.000  0.000  0.000  0.000  0.000  0.000  0.000  0.000  0.000  0.000  0.000  0.001
    2  0.000  0.000  0.000  0.000  0.000  0.000  0.000  0.000  0.000  0.000  0.000  0.000  0.000  0.000  0.000  0.000  0.000
    3  0.000  0.000  0.000  0.000  0.000  0.000  0.001  0.000  0.000  0.000  0.000  0.000  0.000  0.000  0.000  0.000  0.001
    4  0.000  0.000  0.000  0.000  0.000  0.000  0.000  0.000  0.000  0.000  0.000  0.000  0.000  0.000  0.000  0.000  0.000
    5  0.000  0.000  0.000  0.000  0.000  0.000  0.001  0.000  0.000  0.000  0.000  0.000  0.000  0.000  0.000  0.000  0.002
    6  0.000  0.000  0.000  0.000  0.000  0.000  0.001  0.000  0.000  0.000  0.000  0.000  0.000  0.000  0.000  0.000  0.002
    7  0.000  0.000  0.000  0.000  0.000  0.000  0.000  0.000  0.000  0.000  0.000  0.000  0.000  0.000  0.000  0.000  0.000
    8  0.000  0.000  0.000  0.000  0.000  0.000  0.000  0.000  0.000  0.000  0.000  0.000  0.000  0.000  0.000  0.000  0.001
    9  0.000  0.000  0.000  0.000  0.000  0.000  0.000  0.000  0.000  0.000  0.000  0.000  0.000  0.000  0.000  0.000  0.000
   10  0.000  0.000  0.000  0.000  0.000  0.000  0.001  0.000  0.000  0.000  0.000  0.000  0.000  0.000  0.000  0.000  0.001
   11  0.000  0.000  0.000  0.000  0.000  0.000  0.001  0.000  0.000  0.000  0.000  0.000  0.000  0.000  0.000  0.000  0.002
   12  0.000  0.000  0.000  0.000  0.000  0.000  0.001  0.000  0.000  0.000  0.000  0.000  0.000  0.000  0.000  0.000  0.002
   13  0.000  0.001  0.000  0.001  0.003  0.002  0.004  0.005  0.005  0.000  0.000  0.000  0.000  0.001  0.000  0.000  0.023
   14  0.000  0.001  0.000  0.002  0.001  0.005  0.001  0.009  0.005  0.001  0.000  0.000  0.001  0.001  0.000  0.000  0.027
   15  0.000  0.001  0.000  0.002  0.001  0.005  0.001  0.009  0.005  0.001  0.000  0.000  0.001  0.001  0.000  0.000  0.027
   16  0.000  0.001  0.000  0.001  0.003  0.002  0.004  0.005  0.005  0.000  0.000  0.000  0.000  0.001  0.000  0.000  0.023
   17  0.000  0.005  0.004  0.030  0.000  0.000  0.000  0.000  0.000  0.000  0.000  0.000  0.000  0.000  0.000  0.000  0.039
   18  0.000  0.005  0.002  0.033  0.000  0.000  0.000  0.000  0.000  0.000  0.000  0.000  0.000  0.000  0.000  0.000  0.041
   19  0.000  0.000  0.005  0.006  0.000  0.000  0.000  0.000  0.000  0.000  0.000  0.000  0.000  0.000  0.000  0.000  0.011
   20  0.000  0.001  0.000  0.001  0.000  0.000  0.000  0.000  0.000  0.000  0.000  0.000  0.000  0.000  0.000  0.000  0.002
   21  0.000  0.003  0.002  0.026  0.000  0.000  0.000  0.000  0.000  0.000  0.000  0.000  0.000  0.000  0.000  0.000  0.031
   22  0.000  0.000  0.002  0.000  0.000  0.000  0.000  0.000  0.000  0.000  0.000  0.000  0.000  0.000  0.000  0.000  0.002
   23  0.000  0.000  0.000  0.000  0.000  0.000  0.000  0.000  0.000  0.000  0.000  0.000  0.000  0.000  0.000  0.000  0.001
   24  0.000  0.000  0.000  0.000  0.000  0.000  0.000  0.000  0.000  0.000  0.000  0.000  0.000  0.000  0.000  0.000  0.001
   25  0.000  0.000  0.002  0.004  0.000  0.000  0.000  0.000  0.000  0.000  0.000  0.000  0.000  0.000  0.000  0.000  0.007
   26  0.000  0.000  0.003  0.000  0.000  0.000  0.000  0.000  0.000  0.000  0.000  0.000  0.000  0.000  0.000  0.000  0.004
   27  0.000  0.000  0.006  0.025  0.000  0.000  0.000  0.000  0.000  0.000  0.000  0.000  0.000  0.000  0.000  0.000  0.032
   28  0.000  0.000  0.003  0.000  0.000  0.000  0.000  0.000  0.000  0.000  0.000  0.000  0.000  0.000  0.000  0.000  0.003
   29  0.000  0.002  0.003  0.000  0.000  0.000  0.000  0.000  0.000  0.000  0.000  0.000  0.000  0.000  0.000  0.000  0.005
   30  0.000  0.005  0.017  0.010  0.000  0.000  0.000  0.000  0.000  0.000  0.000  0.000  0.000  0.000  0.000  0.000  0.032
   31  0.000  0.001  0.014  0.007  0.000  0.000  0.000  0.000  0.000  0.000  0.000  0.000  0.000  0.000  0.000  0.000  0.022
   32  0.000  0.000  0.000  0.000  0.000  0.000  0.000  0.000  0.000  0.000  0.000  0.000  0.000  0.000  0.000  0.000  0.000
   33  0.000  0.004  0.010  0.001  0.000  0.000  0.000  0.000  0.000  0.000  0.000  0.000  0.000  0.000  0.000  0.000  0.015
   34  0.000  0.000  0.001  0.000  0.000  0.000  0.000  0.000  0.000  0.000  0.000  0.000  0.000  0.000  0.000  0.000  0.001
   35  0.000  0.005  0.002  0.033  0.000  0.000  0.000  0.000  0.000  0.000  0.000  0.000  0.000  0.000  0.000  0.000  0.041
   36  0.000  0.005  0.004  0.030  0.000  0.000  0.000  0.000  0.000  0.000  0.000  0.000  0.000  0.000  0.000  0.000  0.039
   37  0.000  0.000  0.002  0.004  0.000  0.000  0.000  0.000  0.000  0.000  0.000  0.000  0.000  0.000  0.000  0.000  0.007
   38  0.000  0.000  0.000  0.000  0.000  0.000  0.000  0.000  0.000  0.000  0.000  0.000  0.000  0.000  0.000  0.000  0.001
   39  0.000  0.000  0.006  0.025  0.000  0.000  0.000  0.000  0.000  0.000  0.000  0.000  0.000  0.000  0.000  0.000  0.032
   40  0.000  0.000  0.001  0.000  0.000  0.000  0.000  0.000  0.000  0.000  0.000  0.000  0.000  0.000  0.000  0.000  0.001
   41  0.000  0.001  0.000  0.001  0.000  0.000  0.000  0.000  0.000  0.000  0.000  0.000  0.000  0.000  0.000  0.000  0.002
   42  0.000  0.000  0.000  0.000  0.000  0.000  0.000  0.000  0.000  0.000  0.000  0.000  0.000  0.000  0.000  0.000  0.000
   43  0.000  0.000  0.005  0.006  0.000  0.000  0.000  0.000  0.000  0.000  0.000  0.000  0.000  0.000  0.000  0.000  0.011
   44  0.000  0.000  0.003  0.000  0.000  0.000  0.000  0.000  0.000  0.000  0.000  0.000  0.000  0.000  0.000  0.000  0.003
   45  0.000  0.003  0.002  0.026  0.000  0.000  0.000  0.000  0.000  0.000  0.000  0.000  0.000  0.000  0.000  0.000  0.031
   46  0.000  0.000  0.003  0.000  0.000  0.000  0.000  0.000  0.000  0.000  0.000  0.000  0.000  0.000  0.000  0.000  0.004
   47  0.000  0.004  0.010  0.001  0.000  0.000  0.000  0.000  0.000  0.000  0.000  0.000  0.000  0.000  0.000  0.000  0.015
   48  0.000  0.001  0.014  0.007  0.000  0.000  0.000  0.000  0.000  0.000  0.000  0.000  0.000  0.000  0.000  0.000  0.022
   49  0.000  0.005  0.017  0.010  0.000  0.000  0.000  0.000  0.000  0.000  0.000  0.000  0.000  0.000  0.000  0.000  0.032
   50  0.000  0.000  0.000  0.000  0.000  0.000  0.000  0.000  0.000  0.000  0.000  0.000  0.000  0.000  0.000  0.000  0.001
   51  0.000  0.002  0.003  0.000  0.000  0.000  0.000  0.000  0.000  0.000  0.000  0.000  0.000  0.000  0.000  0.000  0.005
   52  0.000  0.000  0.002  0.000  0.000  0.000  0.000  0.000  0.000  0.000  0.000  0.000  0.000  0.000  0.000  0.000  0.002
   53  0.000  0.003  0.002  0.002  0.000  0.000  0.000  0.000  0.000  0.000  0.000  0.000  0.000  0.000  0.000  0.000  0.008
   54  0.001  0.000  0.002  0.001  0.000  0.000  0.000  0.000  0.000  0.000  0.000  0.000  0.000  0.000  0.000  0.000  0.004
   55  0.001  0.000  0.002  0.001  0.000  0.000  0.000  0.000  0.000  0.000  0.000  0.000  0.000  0.000  0.000  0.000  0.004
   56  0.000  0.003  0.002  0.002  0.000  0.000  0.000  0.000  0.000  0.000  0.000  0.000  0.000  0.000  0.000  0.000  0.008
tot    0.009  0.068  0.157  0.302  0.010  0.016  0.014  0.029  0.021  0.002  0.001  0.000  0.002  0.004  0.000  0.000  0.637
```

In LAK, on a 5×2×2 mesh, the highest filled level is at 2.4902 eV. The settings and the last cycles are below, and then, as a sample of VASP's projections, those of the highest filled band at the first k-point. The atoms are 12 Si, 4 Ti, 36 Se, 4 Pb, in that order.

```
ENCUT = 500
ISMEAR = 0
SIGMA = 0.03
METAGGA = LAK
LORBIT = 1
RWIGS = 1.11 1.45 1.2 1.45

       N       E                     dE             d eps       ncg     rms          rms(c)
DAV:  10     0.657067652112E+03   -0.17977E-03   -0.65539E-04  8704   0.104E-01    0.522E-02
DAV:  11     0.657067692029E+03    0.39917E-04   -0.96944E-05  5024   0.119E-01
   1 F= 0.65706769E+03 E0= 0.65706769E+03  d E =-.199320E-39

band   188 # energy    2.48907071 # occ.  2.00000000
ion      s     py     pz     px    dxy    dyz    dz2    dxz  x2-y2  fy3x2   fxyz   fyz2    fz3   fxz2   fzx2    fx3    tot
    1  0.000  0.000  0.000  0.000  0.000  0.000  0.000  0.000  0.000  0.000  0.000  0.000  0.000  0.000  0.000  0.000  0.000
    2  0.000  0.000  0.000  0.000  0.000  0.000  0.000  0.000  0.000  0.000  0.000  0.000  0.000  0.000  0.000  0.000  0.000
    3  0.000  0.000  0.000  0.000  0.000  0.000  0.001  0.000  0.000  0.000  0.000  0.000  0.000  0.000  0.000  0.000  0.001
    4  0.000  0.000  0.000  0.000  0.000  0.000  0.000  0.000  0.000  0.000  0.000  0.000  0.000  0.000  0.000  0.000  0.000
    5  0.000  0.000  0.000  0.000  0.000  0.000  0.001  0.000  0.000  0.000  0.000  0.000  0.000  0.000  0.000  0.000  0.002
    6  0.000  0.000  0.000  0.000  0.000  0.000  0.001  0.000  0.000  0.000  0.000  0.000  0.000  0.000  0.000  0.000  0.002
    7  0.000  0.000  0.000  0.000  0.000  0.000  0.000  0.000  0.000  0.000  0.000  0.000  0.000  0.000  0.000  0.000  0.000
    8  0.000  0.000  0.000  0.000  0.000  0.000  0.000  0.000  0.000  0.000  0.000  0.000  0.000  0.000  0.000  0.000  0.000
    9  0.000  0.000  0.000  0.000  0.000  0.000  0.000  0.000  0.000  0.000  0.000  0.000  0.000  0.000  0.000  0.000  0.000
   10  0.000  0.000  0.000  0.000  0.000  0.000  0.001  0.000  0.000  0.000  0.000  0.000  0.000  0.000  0.000  0.000  0.001
   11  0.000  0.000  0.000  0.000  0.000  0.000  0.001  0.000  0.000  0.000  0.000  0.000  0.000  0.000  0.000  0.000  0.002
   12  0.000  0.000  0.000  0.000  0.000  0.000  0.001  0.000  0.000  0.000  0.000  0.000  0.000  0.000  0.000  0.000  0.002
   13  0.000  0.001  0.000  0.001  0.003  0.002  0.004  0.004  0.004  0.000  0.000  0.000  0.000  0.001  0.000  0.000  0.022
   14  0.000  0.001  0.000  0.002  0.001  0.005  0.001  0.008  0.005  0.001  0.000  0.000  0.001  0.001  0.000  0.000  0.026
   15  0.000  0.001  0.000  0.002  0.001  0.005  0.001  0.008  0.005  0.001  0.000  0.000  0.001  0.001  0.000  0.000  0.026
   16  0.000  0.001  0.000  0.001  0.003  0.002  0.004  0.004  0.004  0.000  0.000  0.000  0.000  0.001  0.000  0.000  0.022
   17  0.000  0.005  0.005  0.030  0.000  0.000  0.000  0.000  0.000  0.000  0.000  0.000  0.000  0.000  0.000  0.000  0.040
   18  0.000  0.005  0.002  0.033  0.000  0.000  0.000  0.000  0.000  0.000  0.000  0.000  0.000  0.000  0.000  0.000  0.042
   19  0.000  0.000  0.005  0.006  0.000  0.000  0.000  0.000  0.000  0.000  0.000  0.000  0.000  0.000  0.000  0.000  0.011
   20  0.000  0.001  0.000  0.001  0.000  0.000  0.000  0.000  0.000  0.000  0.000  0.000  0.000  0.000  0.000  0.000  0.002
   21  0.000  0.003  0.002  0.025  0.000  0.000  0.000  0.000  0.000  0.000  0.000  0.000  0.000  0.000  0.000  0.000  0.031
   22  0.000  0.000  0.002  0.000  0.000  0.000  0.000  0.000  0.000  0.000  0.000  0.000  0.000  0.000  0.000  0.000  0.002
   23  0.000  0.000  0.000  0.000  0.000  0.000  0.000  0.000  0.000  0.000  0.000  0.000  0.000  0.000  0.000  0.000  0.001
   24  0.000  0.000  0.000  0.000  0.000  0.000  0.000  0.000  0.000  0.000  0.000  0.000  0.000  0.000  0.000  0.000  0.001
   25  0.000  0.000  0.002  0.004  0.000  0.000  0.000  0.000  0.000  0.000  0.000  0.000  0.000  0.000  0.000  0.000  0.007
   26  0.000  0.000  0.003  0.000  0.000  0.000  0.000  0.000  0.000  0.000  0.000  0.000  0.000  0.000  0.000  0.000  0.003
   27  0.000  0.000  0.007  0.025  0.000  0.000  0.000  0.000  0.000  0.000  0.000  0.000  0.000  0.000  0.000  0.000  0.032
   28  0.000  0.000  0.003  0.000  0.000  0.000  0.000  0.000  0.000  0.000  0.000  0.000  0.000  0.000  0.000  0.000  0.003
   29  0.000  0.002  0.003  0.000  0.000  0.000  0.000  0.000  0.000  0.000  0.000  0.000  0.000  0.000  0.000  0.000  0.005
   30  0.000  0.005  0.018  0.010  0.000  0.000  0.000  0.000  0.000  0.000  0.000  0.000  0.000  0.000  0.000  0.000  0.033
   31  0.000  0.001  0.014  0.007  0.000  0.000  0.000  0.000  0.000  0.000  0.000  0.000  0.000  0.000  0.000  0.000  0.023
   32  0.000  0.000  0.000  0.000  0.000  0.000  0.000  0.000  0.000  0.000  0.000  0.000  0.000  0.000  0.000  0.000  0.000
   33  0.000  0.003  0.010  0.002  0.000  0.000  0.000  0.000  0.000  0.000  0.000  0.000  0.000  0.000  0.000  0.000  0.015
   34  0.000  0.001  0.001  0.000  0.000  0.000  0.000  0.000  0.000  0.000  0.000  0.000  0.000  0.000  0.000  0.000  0.001
   35  0.000  0.005  0.002  0.033  0.000  0.000  0.000  0.000  0.000  0.000  0.000  0.000  0.000  0.000  0.000  0.000  0.042
   36  0.000  0.005  0.005  0.030  0.000  0.000  0.000  0.000  0.000  0.000  0.000  0.000  0.000  0.000  0.000  0.000  0.040
   37  0.000  0.000  0.002  0.004  0.000  0.000  0.000  0.000  0.000  0.000  0.000  0.000  0.000  0.000  0.000  0.000  0.007
   38  0.000  0.000  0.000  0.000  0.000  0.000  0.000  0.000  0.000  0.000  0.000  0.000  0.000  0.000  0.000  0.000  0.001
   39  0.000  0.000  0.007  0.025  0.000  0.000  0.000  0.000  0.000  0.000  0.000  0.000  0.000  0.000  0.000  0.000  0.032
   40  0.000  0.001  0.001  0.000  0.000  0.000  0.000  0.000  0.000  0.000  0.000  0.000  0.000  0.000  0.000  0.000  0.001
   41  0.000  0.001  0.000  0.001  0.000  0.000  0.000  0.000  0.000  0.000  0.000  0.000  0.000  0.000  0.000  0.000  0.002
   42  0.000  0.000  0.000  0.000  0.000  0.000  0.000  0.000  0.000  0.000  0.000  0.000  0.000  0.000  0.000  0.000  0.000
   43  0.000  0.000  0.005  0.006  0.000  0.000  0.000  0.000  0.000  0.000  0.000  0.000  0.000  0.000  0.000  0.000  0.011
   44  0.000  0.000  0.003  0.000  0.000  0.000  0.000  0.000  0.000  0.000  0.000  0.000  0.000  0.000  0.000  0.000  0.003
   45  0.000  0.003  0.002  0.025  0.000  0.000  0.000  0.000  0.000  0.000  0.000  0.000  0.000  0.000  0.000  0.000  0.031
   46  0.000  0.000  0.003  0.000  0.000  0.000  0.000  0.000  0.000  0.000  0.000  0.000  0.000  0.000  0.000  0.000  0.003
   47  0.000  0.003  0.010  0.002  0.000  0.000  0.000  0.000  0.000  0.000  0.000  0.000  0.000  0.000  0.000  0.000  0.015
   48  0.000  0.001  0.014  0.007  0.000  0.000  0.000  0.000  0.000  0.000  0.000  0.000  0.000  0.000  0.000  0.000  0.023
   49  0.000  0.005  0.018  0.010  0.000  0.000  0.000  0.000  0.000  0.000  0.000  0.000  0.000  0.000  0.000  0.000  0.033
   50  0.000  0.000  0.000  0.000  0.000  0.000  0.000  0.000  0.000  0.000  0.000  0.000  0.000  0.000  0.000  0.000  0.001
   51  0.000  0.002  0.003  0.000  0.000  0.000  0.000  0.000  0.000  0.000  0.000  0.000  0.000  0.000  0.000  0.000  0.005
   52  0.000  0.000  0.002  0.000  0.000  0.000  0.000  0.000  0.000  0.000  0.000  0.000  0.000  0.000  0.000  0.000  0.002
   53  0.001  0.002  0.002  0.002  0.000  0.000  0.000  0.000  0.000  0.000  0.000  0.000  0.000  0.000  0.000  0.000  0.008
   54  0.001  0.000  0.001  0.001  0.000  0.000  0.000  0.000  0.000  0.000  0.000  0.000  0.000  0.000  0.000  0.000  0.004
   55  0.001  0.000  0.001  0.001  0.000  0.000  0.000  0.000  0.000  0.000  0.000  0.000  0.000  0.000  0.000  0.000  0.004
   56  0.001  0.002  0.002  0.002  0.000  0.000  0.000  0.000  0.000  0.000  0.000  0.000  0.000  0.000  0.000  0.000  0.008
tot    0.009  0.067  0.161  0.299  0.009  0.015  0.015  0.028  0.020  0.002  0.001  0.000  0.002  0.005  0.000  0.000  0.634
```

The filled states of r²SCAN, per eV and atom, summed from VASP's projections with a Gaussian of standard deviation 0.15 eV, and the two spectra in barns per eV and atom, are below. Rows with next to no filled states are left out.

| Binding energy (eV) | Si s | Si p | Si d | Ti s | Ti p | Ti d | Se s | Se p | Pb s | Pb p | Pb d | At 1.5 keV | At 6 keV |
| --- | --- | --- | --- | --- | --- | --- | --- | --- | --- | --- | --- | --- | --- |
| -0.2 | 0.000 | 0.000 | 0.000 | 0.000 | 0.000 | 0.001 | 0.000 | 0.006 | 0.000 | 0.000 | 0.000 | 37.3 | 1.01 |
| 0.0 | 0.000 | 0.000 | 0.001 | 0.000 | 0.001 | 0.005 | 0.000 | 0.055 | 0.001 | 0.001 | 0.000 | 121 | 3.28 |
| 0.2 | 0.001 | 0.002 | 0.004 | 0.000 | 0.002 | 0.013 | 0.002 | 0.214 | 0.003 | 0.003 | 0.001 | 262 | 7.11 |
| 0.4 | 0.001 | 0.004 | 0.007 | 0.000 | 0.003 | 0.020 | 0.003 | 0.381 | 0.005 | 0.005 | 0.001 | 399 | 10.9 |
| 0.6 | 0.002 | 0.005 | 0.008 | 0.000 | 0.004 | 0.024 | 0.004 | 0.410 | 0.007 | 0.007 | 0.001 | 468 | 12.8 |
| 0.8 | 0.002 | 0.006 | 0.008 | 0.000 | 0.005 | 0.027 | 0.005 | 0.387 | 0.007 | 0.009 | 0.001 | 473 | 13.1 |
| 1.0 | 0.001 | 0.008 | 0.008 | 0.001 | 0.005 | 0.029 | 0.005 | 0.359 | 0.007 | 0.010 | 0.001 | 451 | 12.5 |
| 1.2 | 0.001 | 0.008 | 0.008 | 0.001 | 0.005 | 0.030 | 0.005 | 0.330 | 0.005 | 0.010 | 0.001 | 431 | 12 |
| 1.4 | 0.001 | 0.011 | 0.008 | 0.001 | 0.006 | 0.033 | 0.006 | 0.332 | 0.005 | 0.010 | 0.001 | 426 | 11.9 |
| 1.6 | 0.002 | 0.014 | 0.008 | 0.001 | 0.007 | 0.039 | 0.007 | 0.343 | 0.004 | 0.011 | 0.001 | 428 | 11.9 |
| 1.8 | 0.002 | 0.018 | 0.007 | 0.001 | 0.007 | 0.046 | 0.009 | 0.331 | 0.004 | 0.011 | 0.001 | 426 | 11.9 |
| 2.0 | 0.002 | 0.022 | 0.006 | 0.001 | 0.006 | 0.055 | 0.010 | 0.323 | 0.003 | 0.010 | 0.001 | 421 | 11.7 |
| 2.2 | 0.002 | 0.029 | 0.006 | 0.001 | 0.006 | 0.055 | 0.011 | 0.319 | 0.003 | 0.009 | 0.001 | 422 | 11.7 |
| 2.4 | 0.003 | 0.037 | 0.006 | 0.002 | 0.007 | 0.057 | 0.012 | 0.334 | 0.003 | 0.009 | 0.001 | 420 | 11.6 |
| 2.6 | 0.003 | 0.038 | 0.005 | 0.002 | 0.007 | 0.052 | 0.012 | 0.314 | 0.003 | 0.008 | 0.001 | 401 | 11.1 |
| 2.8 | 0.003 | 0.035 | 0.004 | 0.002 | 0.007 | 0.042 | 0.011 | 0.270 | 0.002 | 0.008 | 0.001 | 368 | 10.2 |
| 3.0 | 0.003 | 0.036 | 0.004 | 0.002 | 0.007 | 0.033 | 0.010 | 0.254 | 0.002 | 0.007 | 0.001 | 339 | 9.44 |
| 3.2 | 0.002 | 0.037 | 0.004 | 0.003 | 0.006 | 0.024 | 0.010 | 0.231 | 0.002 | 0.006 | 0.000 | 319 | 8.91 |
| 3.4 | 0.002 | 0.041 | 0.004 | 0.007 | 0.005 | 0.018 | 0.011 | 0.228 | 0.002 | 0.005 | 0.000 | 308 | 8.63 |
| 3.6 | 0.002 | 0.043 | 0.003 | 0.009 | 0.004 | 0.015 | 0.011 | 0.222 | 0.002 | 0.005 | 0.000 | 298 | 8.4 |
| 3.8 | 0.003 | 0.043 | 0.003 | 0.009 | 0.004 | 0.014 | 0.012 | 0.206 | 0.003 | 0.004 | 0.000 | 282 | 7.99 |
| 4.0 | 0.003 | 0.042 | 0.002 | 0.007 | 0.004 | 0.013 | 0.011 | 0.187 | 0.002 | 0.004 | 0.000 | 266 | 7.5 |
| 4.2 | 0.003 | 0.045 | 0.002 | 0.006 | 0.003 | 0.011 | 0.009 | 0.182 | 0.002 | 0.003 | 0.000 | 258 | 7.22 |
| 4.4 | 0.003 | 0.054 | 0.002 | 0.005 | 0.003 | 0.008 | 0.010 | 0.190 | 0.002 | 0.003 | 0.000 | 260 | 7.22 |
| 4.6 | 0.003 | 0.060 | 0.002 | 0.004 | 0.002 | 0.006 | 0.012 | 0.200 | 0.002 | 0.003 | 0.000 | 255 | 7.07 |
| 4.8 | 0.003 | 0.057 | 0.001 | 0.005 | 0.002 | 0.005 | 0.012 | 0.181 | 0.001 | 0.003 | 0.000 | 218 | 6.05 |
| 5.0 | 0.001 | 0.034 | 0.001 | 0.003 | 0.001 | 0.003 | 0.007 | 0.104 | 0.001 | 0.001 | 0.000 | 144 | 4 |
| 5.2 | 0.000 | 0.008 | 0.000 | 0.001 | 0.000 | 0.001 | 0.002 | 0.026 | 0.000 | 0.000 | 0.000 | 66.4 | 1.86 |
| 5.4 | 0.000 | 0.001 | 0.000 | 0.000 | 0.000 | 0.000 | 0.000 | 0.002 | 0.000 | 0.000 | 0.000 | 21.6 | 0.626 |
| 5.6 | 0.000 | 0.000 | 0.000 | 0.000 | 0.000 | 0.000 | 0.000 | 0.000 | 0.000 | 0.000 | 0.000 | 13.2 | 0.493 |
| 5.8 | 0.005 | 0.000 | 0.000 | 0.000 | 0.000 | 0.000 | 0.004 | 0.005 | 0.001 | 0.000 | 0.000 | 32.2 | 1.32 |
| 6.0 | 0.020 | 0.002 | 0.000 | 0.000 | 0.000 | 0.000 | 0.018 | 0.021 | 0.005 | 0.000 | 0.000 | 68 | 2.79 |
| 6.2 | 0.032 | 0.003 | 0.000 | 0.000 | 0.000 | 0.000 | 0.029 | 0.035 | 0.008 | 0.000 | 0.000 | 99.3 | 4.08 |
| 6.4 | 0.032 | 0.003 | 0.000 | 0.000 | 0.000 | 0.000 | 0.029 | 0.034 | 0.007 | 0.000 | 0.000 | 113 | 4.62 |
| 6.6 | 0.033 | 0.002 | 0.000 | 0.000 | 0.000 | 0.000 | 0.028 | 0.033 | 0.007 | 0.000 | 0.000 | 115 | 4.71 |
| 6.8 | 0.034 | 0.002 | 0.000 | 0.000 | 0.000 | 0.000 | 0.028 | 0.033 | 0.007 | 0.000 | 0.000 | 116 | 4.76 |
| 7.0 | 0.037 | 0.002 | 0.000 | 0.000 | 0.000 | 0.001 | 0.028 | 0.035 | 0.010 | 0.000 | 0.000 | 117 | 4.78 |
| 7.2 | 0.035 | 0.002 | 0.000 | 0.000 | 0.000 | 0.001 | 0.021 | 0.030 | 0.009 | 0.000 | 0.000 | 123 | 4.96 |
| 7.4 | 0.051 | 0.002 | 0.000 | 0.000 | 0.000 | 0.001 | 0.026 | 0.041 | 0.011 | 0.000 | 0.000 | 143 | 5.78 |
| 7.6 | 0.064 | 0.003 | 0.000 | 0.000 | 0.000 | 0.001 | 0.030 | 0.050 | 0.019 | 0.000 | 0.000 | 168 | 7.27 |
| 7.8 | 0.050 | 0.003 | 0.000 | 0.000 | 0.000 | 0.001 | 0.023 | 0.043 | 0.060 | 0.000 | 0.000 | 190 | 9.2 |
| 8.0 | 0.042 | 0.003 | 0.000 | 0.000 | 0.000 | 0.001 | 0.019 | 0.044 | 0.137 | 0.000 | 0.000 | 192 | 10.2 |
| 8.2 | 0.039 | 0.003 | 0.000 | 0.000 | 0.000 | 0.000 | 0.012 | 0.036 | 0.096 | 0.000 | 0.000 | 151 | 8.12 |
| 8.4 | 0.017 | 0.001 | 0.000 | 0.000 | 0.000 | 0.000 | 0.003 | 0.014 | 0.020 | 0.000 | 0.000 | 80.7 | 4.21 |
| 8.6 | 0.003 | 0.000 | 0.000 | 0.000 | 0.000 | 0.000 | 0.000 | 0.002 | 0.002 | 0.000 | 0.000 | 27.7 | 1.37 |
| 11.8 | 0.000 | 0.000 | 0.000 | 0.000 | 0.000 | 0.000 | 0.001 | 0.000 | 0.000 | 0.000 | 0.000 | 27.5 | 1.6 |
| 12.0 | 0.000 | 0.000 | 0.000 | 0.000 | 0.000 | 0.001 | 0.022 | 0.000 | 0.000 | 0.000 | 0.000 | 119 | 6.92 |
| 12.2 | 0.002 | 0.004 | 0.001 | 0.000 | 0.002 | 0.004 | 0.197 | 0.002 | 0.001 | 0.000 | 0.001 | 307 | 17.9 |
| 12.4 | 0.004 | 0.009 | 0.002 | 0.001 | 0.004 | 0.007 | 0.443 | 0.004 | 0.003 | 0.001 | 0.003 | 515 | 30 |
| 12.6 | 0.004 | 0.011 | 0.002 | 0.002 | 0.004 | 0.005 | 0.464 | 0.004 | 0.002 | 0.001 | 0.002 | 657 | 38.3 |
| 12.8 | 0.003 | 0.018 | 0.004 | 0.002 | 0.004 | 0.003 | 0.567 | 0.005 | 0.002 | 0.001 | 0.002 | 735 | 42.9 |
| 13.0 | 0.003 | 0.021 | 0.004 | 0.002 | 0.003 | 0.002 | 0.606 | 0.005 | 0.004 | 0.001 | 0.001 | 717 | 41.9 |
| 13.2 | 0.004 | 0.015 | 0.003 | 0.003 | 0.002 | 0.001 | 0.440 | 0.004 | 0.004 | 0.000 | 0.001 | 567 | 33.1 |
| 13.4 | 0.006 | 0.007 | 0.001 | 0.001 | 0.001 | 0.000 | 0.199 | 0.003 | 0.001 | 0.000 | 0.000 | 373 | 21.6 |
| 13.6 | 0.014 | 0.004 | 0.001 | 0.001 | 0.000 | 0.000 | 0.139 | 0.004 | 0.000 | 0.000 | 0.000 | 256 | 14.6 |
| 13.8 | 0.019 | 0.004 | 0.000 | 0.001 | 0.000 | 0.000 | 0.153 | 0.005 | 0.000 | 0.000 | 0.001 | 221 | 12.4 |
| 14.0 | 0.018 | 0.002 | 0.000 | 0.001 | 0.000 | 0.000 | 0.123 | 0.004 | 0.000 | 0.000 | 0.001 | 219 | 12.2 |
| 14.2 | 0.028 | 0.001 | 0.000 | 0.001 | 0.001 | 0.000 | 0.157 | 0.005 | 0.000 | 0.000 | 0.001 | 231 | 12.8 |
| 14.4 | 0.031 | 0.001 | 0.000 | 0.001 | 0.000 | 0.000 | 0.167 | 0.006 | 0.001 | 0.000 | 0.000 | 228 | 12.5 |
| 14.6 | 0.025 | 0.001 | 0.000 | 0.001 | 0.000 | 0.000 | 0.121 | 0.005 | 0.001 | 0.000 | 0.000 | 188 | 10.3 |
| 14.8 | 0.019 | 0.001 | 0.000 | 0.000 | 0.000 | 0.000 | 0.080 | 0.003 | 0.000 | 0.000 | 0.000 | 126 | 6.88 |
| 15.0 | 0.008 | 0.000 | 0.000 | 0.000 | 0.000 | 0.000 | 0.032 | 0.001 | 0.000 | 0.000 | 0.000 | 65.4 | 3.55 |
| 15.2 | 0.001 | 0.000 | 0.000 | 0.000 | 0.000 | 0.000 | 0.004 | 0.000 | 0.000 | 0.000 | 0.000 | 23.4 | 1.27 |
| 16.6 | 0.000 | 0.000 | 0.000 | 0.000 | 0.000 | 0.000 | 0.000 | 0.000 | 0.000 | 0.000 | 0.013 | 695 | 27.7 |
| 16.8 | 0.000 | 0.000 | 0.000 | 0.000 | 0.000 | 0.000 | 0.001 | 0.000 | 0.000 | 0.000 | 0.323 | 2220 | 88.4 |
| 17.0 | 0.000 | 0.000 | 0.000 | 0.000 | 0.000 | 0.000 | 0.003 | 0.000 | 0.000 | 0.000 | 1.510 | 3890 | 155 |
| 17.2 | 0.000 | 0.000 | 0.000 | 0.000 | 0.000 | 0.000 | 0.003 | 0.000 | 0.000 | 0.000 | 1.358 | 3750 | 149 |
| 17.4 | 0.000 | 0.000 | 0.000 | 0.000 | 0.000 | 0.000 | 0.001 | 0.000 | 0.000 | 0.000 | 0.235 | 1980 | 78.7 |
| 17.6 | 0.000 | 0.000 | 0.000 | 0.000 | 0.000 | 0.000 | 0.000 | 0.000 | 0.000 | 0.000 | 0.008 | 574 | 22.8 |

The peaks at 1.5 keV are below. A peak's place in LAK is the energy that has the same share of the electrons above it.

| Phase | Binding energy (eV) | In LAK (eV) | Height (b/eV per atom) | Made of |
| --- | --- | --- | --- | --- |
| F2-1 | 0.7 ± <0.1 | 0.7 | 476 | Se p 94% |
| F2-1 | 7.9 ± <0.1 | 7.9 | 195 | Pb s 37%, Se p 25%, Si s 23%, Se s 14% |
| F2-1 | 12.9 ± <0.1 | 12.9 | 742 | Se s 97% |
| F2-1 | 17.1 ± 0.2 | 17.3 | 4120 | Pb d 100% |

### SiSe2, a competing phase

In r²SCAN, on a 5×5×4 mesh, the highest filled level is at 1.7391 eV. The settings and the last cycles are below, and then, as a sample of VASP's projections, those of the highest filled band at the first k-point. The atoms are 4 Si, 8 Se, in that order.

```
ENCUT = 500
ISMEAR = 0
SIGMA = 0.03
METAGGA = R2SCAN
LORBIT = 1
RWIGS = 1.11 1.2

       N       E                     dE             d eps       ncg     rms          rms(c)
DAV:   6    -0.155808510390E+03   -0.36598E-04   -0.25362E-04  4289   0.622E-02    0.304E-02
DAV:   7    -0.155808502977E+03    0.74129E-05   -0.98061E-06  2777   0.147E-02
   1 F= -.15580850E+03 E0= -.15580850E+03  d E =-.369568E-12

band    32 # energy    1.65509444 # occ.  2.00000000
ion      s     py     pz     px    dxy    dyz    dz2    dxz  x2-y2    tot
    1  0.000  0.000  0.000  0.000  0.000  0.000  0.004  0.002  0.003  0.010
    2  0.000  0.000  0.000  0.000  0.000  0.000  0.004  0.002  0.003  0.010
    3  0.000  0.000  0.000  0.000  0.000  0.000  0.004  0.002  0.003  0.010
    4  0.000  0.000  0.000  0.000  0.000  0.000  0.004  0.002  0.003  0.010
    5  0.000  0.000  0.042  0.029  0.000  0.000  0.000  0.000  0.000  0.072
    6  0.000  0.000  0.042  0.029  0.000  0.000  0.000  0.000  0.000  0.072
    7  0.000  0.000  0.042  0.029  0.000  0.000  0.000  0.000  0.000  0.072
    8  0.000  0.000  0.042  0.029  0.000  0.000  0.000  0.000  0.000  0.072
    9  0.000  0.000  0.039  0.027  0.000  0.000  0.000  0.000  0.000  0.068
   10  0.000  0.000  0.039  0.027  0.000  0.000  0.000  0.000  0.000  0.068
   11  0.000  0.000  0.039  0.027  0.000  0.000  0.000  0.000  0.000  0.068
   12  0.000  0.000  0.039  0.027  0.000  0.000  0.000  0.000  0.000  0.068
tot    0.001  0.001  0.327  0.226  0.000  0.002  0.019  0.008  0.012  0.596
```

In LAK, on a 5×5×4 mesh, the highest filled level is at 1.8244 eV. The settings and the last cycles are below, and then, as a sample of VASP's projections, those of the highest filled band at the first k-point. The atoms are 4 Si, 8 Se, in that order.

```
ENCUT = 500
ISMEAR = 0
SIGMA = 0.03
METAGGA = LAK
LORBIT = 1
RWIGS = 1.11 1.2

       N       E                     dE             d eps       ncg     rms          rms(c)
DAV:   7     0.969170989366E+02   -0.39088E-04   -0.91481E-05  3707   0.547E-02    0.668E-03
DAV:   8     0.969171009673E+02    0.20307E-05   -0.37267E-06  2156   0.924E-03
   1 F= 0.96917101E+02 E0= 0.96917101E+02  d E =-.448276E-16

band    32 # energy    1.76326743 # occ.  2.00000000
ion      s     py     pz     px    dxy    dyz    dz2    dxz  x2-y2    tot
    1  0.000  0.000  0.000  0.000  0.000  0.000  0.004  0.002  0.003  0.010
    2  0.000  0.000  0.000  0.000  0.000  0.000  0.004  0.002  0.003  0.010
    3  0.000  0.000  0.000  0.000  0.000  0.000  0.004  0.002  0.003  0.010
    4  0.000  0.000  0.000  0.000  0.000  0.000  0.004  0.002  0.003  0.010
    5  0.000  0.000  0.041  0.030  0.000  0.000  0.000  0.000  0.000  0.072
    6  0.000  0.000  0.041  0.030  0.000  0.000  0.000  0.000  0.000  0.072
    7  0.000  0.000  0.041  0.030  0.000  0.000  0.000  0.000  0.000  0.072
    8  0.000  0.000  0.041  0.030  0.000  0.000  0.000  0.000  0.000  0.072
    9  0.000  0.000  0.038  0.028  0.000  0.000  0.000  0.000  0.000  0.067
   10  0.000  0.000  0.038  0.028  0.000  0.000  0.000  0.000  0.000  0.067
   11  0.000  0.000  0.038  0.028  0.000  0.000  0.000  0.000  0.000  0.067
   12  0.000  0.000  0.038  0.028  0.000  0.000  0.000  0.000  0.000  0.067
tot    0.002  0.002  0.317  0.233  0.000  0.002  0.019  0.008  0.012  0.594
```

The filled states of r²SCAN, per eV and atom, summed from VASP's projections with a Gaussian of standard deviation 0.15 eV, and the two spectra in barns per eV and atom, are below. Rows with next to no filled states are left out.

| Binding energy (eV) | Si s | Si p | Si d | Se s | Se p | Se d | At 1.5 keV | At 6 keV |
| --- | --- | --- | --- | --- | --- | --- | --- | --- |
| -0.4 | 0.000 | 0.000 | 0.000 | 0.000 | 0.002 | 0.000 | 30.8 | 0.804 |
| -0.2 | 0.000 | 0.000 | 0.001 | 0.000 | 0.037 | 0.000 | 122 | 3.19 |
| 0.0 | 0.001 | 0.003 | 0.007 | 0.001 | 0.234 | 0.001 | 303 | 7.9 |
| 0.2 | 0.002 | 0.007 | 0.016 | 0.003 | 0.504 | 0.003 | 500 | 13.1 |
| 0.4 | 0.002 | 0.010 | 0.019 | 0.004 | 0.576 | 0.004 | 604 | 15.8 |
| 0.6 | 0.003 | 0.012 | 0.017 | 0.006 | 0.530 | 0.004 | 584 | 15.4 |
| 0.8 | 0.003 | 0.012 | 0.014 | 0.007 | 0.421 | 0.003 | 485 | 12.8 |
| 1.0 | 0.002 | 0.010 | 0.010 | 0.006 | 0.272 | 0.002 | 373 | 9.89 |
| 1.2 | 0.002 | 0.012 | 0.009 | 0.005 | 0.223 | 0.002 | 312 | 8.32 |
| 1.4 | 0.002 | 0.020 | 0.010 | 0.007 | 0.247 | 0.002 | 315 | 8.42 |
| 1.6 | 0.002 | 0.032 | 0.010 | 0.010 | 0.284 | 0.003 | 352 | 9.42 |
| 1.8 | 0.002 | 0.046 | 0.010 | 0.012 | 0.309 | 0.003 | 402 | 10.8 |
| 2.0 | 0.003 | 0.069 | 0.012 | 0.016 | 0.382 | 0.005 | 447 | 12 |
| 2.2 | 0.003 | 0.077 | 0.012 | 0.017 | 0.389 | 0.005 | 446 | 11.9 |
| 2.4 | 0.002 | 0.064 | 0.008 | 0.014 | 0.295 | 0.005 | 393 | 10.6 |
| 2.6 | 0.004 | 0.061 | 0.006 | 0.015 | 0.252 | 0.004 | 326 | 8.82 |
| 2.8 | 0.004 | 0.049 | 0.005 | 0.014 | 0.193 | 0.004 | 265 | 7.23 |
| 3.0 | 0.004 | 0.040 | 0.003 | 0.011 | 0.141 | 0.003 | 229 | 6.22 |
| 3.2 | 0.003 | 0.053 | 0.004 | 0.008 | 0.165 | 0.004 | 236 | 6.29 |
| 3.4 | 0.004 | 0.077 | 0.006 | 0.008 | 0.228 | 0.006 | 262 | 6.88 |
| 3.6 | 0.004 | 0.070 | 0.004 | 0.008 | 0.198 | 0.005 | 273 | 7.2 |
| 3.8 | 0.005 | 0.077 | 0.004 | 0.013 | 0.206 | 0.006 | 275 | 7.32 |
| 4.0 | 0.006 | 0.081 | 0.003 | 0.014 | 0.213 | 0.006 | 268 | 7.17 |
| 4.2 | 0.003 | 0.065 | 0.002 | 0.010 | 0.166 | 0.004 | 256 | 6.84 |
| 4.4 | 0.003 | 0.077 | 0.002 | 0.013 | 0.190 | 0.005 | 252 | 6.78 |
| 4.6 | 0.002 | 0.088 | 0.002 | 0.017 | 0.214 | 0.005 | 223 | 6.04 |
| 4.8 | 0.001 | 0.038 | 0.001 | 0.008 | 0.092 | 0.002 | 141 | 3.83 |
| 5.0 | 0.000 | 0.004 | 0.000 | 0.001 | 0.010 | 0.000 | 55.5 | 1.52 |
| 5.4 | 0.001 | 0.000 | 0.000 | 0.001 | 0.001 | 0.000 | 17 | 0.659 |
| 5.6 | 0.007 | 0.001 | 0.000 | 0.008 | 0.008 | 0.000 | 52.5 | 2.09 |
| 5.8 | 0.030 | 0.003 | 0.001 | 0.031 | 0.032 | 0.001 | 123 | 4.86 |
| 6.0 | 0.066 | 0.005 | 0.001 | 0.062 | 0.068 | 0.003 | 208 | 8.15 |
| 6.2 | 0.096 | 0.007 | 0.002 | 0.085 | 0.097 | 0.004 | 255 | 10 |
| 6.4 | 0.082 | 0.006 | 0.002 | 0.072 | 0.081 | 0.003 | 227 | 8.88 |
| 6.6 | 0.037 | 0.002 | 0.001 | 0.031 | 0.035 | 0.001 | 157 | 6.07 |
| 6.8 | 0.027 | 0.002 | 0.000 | 0.016 | 0.022 | 0.001 | 122 | 4.55 |
| 7.0 | 0.060 | 0.004 | 0.001 | 0.027 | 0.045 | 0.003 | 142 | 5.1 |
| 7.2 | 0.087 | 0.005 | 0.001 | 0.033 | 0.062 | 0.004 | 170 | 5.96 |
| 7.4 | 0.084 | 0.004 | 0.001 | 0.026 | 0.057 | 0.004 | 168 | 5.76 |
| 7.6 | 0.068 | 0.003 | 0.001 | 0.017 | 0.044 | 0.003 | 142 | 4.74 |
| 7.8 | 0.056 | 0.002 | 0.000 | 0.009 | 0.035 | 0.003 | 113 | 3.65 |
| 8.0 | 0.055 | 0.002 | 0.000 | 0.006 | 0.032 | 0.003 | 85.2 | 2.67 |
| 8.2 | 0.030 | 0.001 | 0.000 | 0.002 | 0.017 | 0.001 | 52.7 | 1.62 |
| 8.4 | 0.007 | 0.000 | 0.000 | 0.000 | 0.004 | 0.000 | 22.9 | 0.691 |
| 8.6 | 0.000 | 0.000 | 0.000 | 0.000 | 0.000 | 0.000 | 6.42 | 0.191 |
| 12.0 | 0.000 | 0.000 | 0.000 | 0.011 | 0.000 | 0.000 | 98.9 | 5.79 |
| 12.2 | 0.000 | 0.006 | 0.002 | 0.133 | 0.002 | 0.000 | 326 | 19.1 |
| 12.4 | 0.001 | 0.024 | 0.006 | 0.530 | 0.006 | 0.000 | 681 | 39.9 |
| 12.6 | 0.003 | 0.044 | 0.010 | 0.921 | 0.011 | 0.001 | 915 | 53.5 |
| 12.8 | 0.005 | 0.034 | 0.006 | 0.660 | 0.009 | 0.001 | 820 | 47.8 |
| 13.0 | 0.012 | 0.014 | 0.002 | 0.295 | 0.006 | 0.001 | 566 | 32.7 |
| 13.2 | 0.022 | 0.011 | 0.002 | 0.258 | 0.006 | 0.001 | 390 | 22.2 |
| 13.4 | 0.023 | 0.008 | 0.001 | 0.209 | 0.006 | 0.001 | 284 | 16 |
| 13.6 | 0.013 | 0.003 | 0.001 | 0.102 | 0.003 | 0.000 | 197 | 11 |
| 13.8 | 0.012 | 0.002 | 0.000 | 0.064 | 0.003 | 0.000 | 170 | 9.36 |
| 14.0 | 0.030 | 0.003 | 0.000 | 0.130 | 0.007 | 0.000 | 228 | 12.4 |
| 14.2 | 0.056 | 0.004 | 0.001 | 0.229 | 0.012 | 0.001 | 301 | 16.2 |
| 14.4 | 0.055 | 0.003 | 0.000 | 0.218 | 0.011 | 0.001 | 298 | 16.1 |
| 14.6 | 0.036 | 0.001 | 0.000 | 0.135 | 0.006 | 0.000 | 212 | 11.4 |
| 14.8 | 0.011 | 0.000 | 0.000 | 0.043 | 0.002 | 0.000 | 106 | 5.68 |
| 15.0 | 0.001 | 0.000 | 0.000 | 0.004 | 0.000 | 0.000 | 34.8 | 1.87 |

The peaks at 1.5 keV are below. A peak's place in LAK is the energy that has the same share of the electrons above it.

| Phase | Binding energy (eV) | In LAK (eV) | Height (b/eV per atom) | Made of |
| --- | --- | --- | --- | --- |
| SiSe2 | 0.5 ± <0.1 | 0.5 | 608 | Se p 98% |
| SiSe2 | 2.1 ± <0.1 | 2.1 | 454 | Se p 91% |
| SiSe2 | 3.8 ± <0.1 | 3.8 | 275 | Se p 86% |
| SiSe2 | 6.2 ± <0.1 | 6.2 | 255 | Se s 36%, Se p 35%, Si s 28% |
| SiSe2 | 7.3 ± <0.1 | 7.3 | 173 | Si s 42%, Se p 36%, Se s 21% |
| SiSe2 | 12.6 ± 0.1 | 12.5 | 915 | Se s 98% |
| SiSe2 | 14.3 ± <0.1 | 14.3 | 312 | Se s 82%, Si s 14% |

### SiPb2Se4, a competing phase

In r²SCAN, on a 4×4×2 mesh, the highest filled level is at 1.8367 eV. The settings and the last cycles are below, and then, as a sample of VASP's projections, those of the highest filled band at the first k-point. The atoms are 4 Si, 16 Se, 8 Pb, in that order.

```
ENCUT = 500
ISMEAR = 0
SIGMA = 0.03
METAGGA = R2SCAN
LORBIT = 1
RWIGS = 1.11 1.2 1.45

       N       E                     dE             d eps       ncg     rms          rms(c)
DAV:   6    -0.730055867545E+03   -0.14691E-03   -0.19308E-03  7296   0.155E-01    0.761E-02
DAV:   7    -0.730055868588E+03   -0.10434E-05   -0.85068E-05  4432   0.323E-02
   1 F= -.73005587E+03 E0= -.73005587E+03  d E =-.195720-104

band   120 # energy    1.83669293 # occ.  2.00000000
ion      s     py     pz     px    dxy    dyz    dz2    dxz  x2-y2  fy3x2   fxyz   fyz2    fz3   fxz2   fzx2    fx3    tot
    1  0.000  0.000  0.000  0.000  0.000  0.000  0.000  0.000  0.003  0.000  0.000  0.000  0.000  0.000  0.000  0.000  0.003
    2  0.000  0.000  0.000  0.000  0.000  0.000  0.000  0.000  0.003  0.000  0.000  0.000  0.000  0.000  0.000  0.000  0.003
    3  0.000  0.000  0.000  0.000  0.000  0.000  0.000  0.000  0.003  0.000  0.000  0.000  0.000  0.000  0.000  0.000  0.003
    4  0.000  0.000  0.000  0.000  0.000  0.000  0.000  0.000  0.003  0.000  0.000  0.000  0.000  0.000  0.000  0.000  0.003
    5  0.000  0.003  0.012  0.000  0.000  0.000  0.000  0.000  0.000  0.000  0.000  0.000  0.000  0.000  0.000  0.000  0.015
    6  0.000  0.003  0.012  0.000  0.000  0.000  0.000  0.000  0.000  0.000  0.000  0.000  0.000  0.000  0.000  0.000  0.015
    7  0.000  0.003  0.012  0.000  0.000  0.000  0.000  0.000  0.000  0.000  0.000  0.000  0.000  0.000  0.000  0.000  0.015
    8  0.000  0.003  0.012  0.000  0.000  0.000  0.000  0.000  0.000  0.000  0.000  0.000  0.000  0.000  0.000  0.000  0.015
    9  0.000  0.015  0.026  0.000  0.000  0.000  0.000  0.000  0.000  0.000  0.000  0.000  0.000  0.000  0.000  0.000  0.041
   10  0.000  0.015  0.026  0.000  0.000  0.000  0.000  0.000  0.000  0.000  0.000  0.000  0.000  0.000  0.000  0.000  0.041
   11  0.000  0.015  0.026  0.000  0.000  0.000  0.000  0.000  0.000  0.000  0.000  0.000  0.000  0.000  0.000  0.000  0.041
   12  0.000  0.015  0.026  0.000  0.000  0.000  0.000  0.000  0.000  0.000  0.000  0.000  0.000  0.000  0.000  0.000  0.041
   13  0.000  0.000  0.033  0.000  0.000  0.000  0.000  0.000  0.000  0.000  0.000  0.000  0.000  0.000  0.000  0.000  0.033
   14  0.000  0.000  0.033  0.000  0.000  0.000  0.000  0.000  0.000  0.000  0.000  0.000  0.000  0.000  0.000  0.000  0.033
   15  0.000  0.000  0.033  0.000  0.000  0.000  0.000  0.000  0.000  0.000  0.000  0.000  0.000  0.000  0.000  0.000  0.033
   16  0.000  0.000  0.033  0.000  0.000  0.000  0.000  0.000  0.000  0.000  0.000  0.000  0.000  0.000  0.000  0.000  0.033
   17  0.000  0.010  0.011  0.000  0.000  0.000  0.000  0.000  0.000  0.000  0.000  0.000  0.000  0.000  0.000  0.000  0.021
   18  0.000  0.010  0.011  0.000  0.000  0.000  0.000  0.000  0.000  0.000  0.000  0.000  0.000  0.000  0.000  0.000  0.021
   19  0.000  0.010  0.011  0.000  0.000  0.000  0.000  0.000  0.000  0.000  0.000  0.000  0.000  0.000  0.000  0.000  0.021
   20  0.000  0.010  0.011  0.000  0.000  0.000  0.000  0.000  0.000  0.000  0.000  0.000  0.000  0.000  0.000  0.000  0.021
   21  0.019  0.001  0.000  0.000  0.000  0.000  0.000  0.000  0.000  0.000  0.000  0.000  0.000  0.000  0.000  0.000  0.021
   22  0.019  0.001  0.000  0.000  0.000  0.000  0.000  0.000  0.000  0.000  0.000  0.000  0.000  0.000  0.000  0.000  0.021
   23  0.019  0.001  0.000  0.000  0.000  0.000  0.000  0.000  0.000  0.000  0.000  0.000  0.000  0.000  0.000  0.000  0.021
   24  0.019  0.001  0.000  0.000  0.000  0.000  0.000  0.000  0.000  0.000  0.000  0.000  0.000  0.000  0.000  0.000  0.021
   25  0.018  0.000  0.000  0.000  0.000  0.000  0.000  0.000  0.001  0.000  0.000  0.000  0.000  0.000  0.000  0.000  0.020
   26  0.018  0.000  0.000  0.000  0.000  0.000  0.000  0.000  0.001  0.000  0.000  0.000  0.000  0.000  0.000  0.000  0.020
   27  0.018  0.000  0.000  0.000  0.000  0.000  0.000  0.000  0.001  0.000  0.000  0.000  0.000  0.000  0.000  0.000  0.020
   28  0.018  0.000  0.000  0.000  0.000  0.000  0.000  0.000  0.001  0.000  0.000  0.000  0.000  0.000  0.000  0.000  0.020
tot    0.149  0.119  0.326  0.001  0.000  0.001  0.003  0.000  0.015  0.000  0.000  0.000  0.001  0.000  0.000  0.000  0.615
```

In LAK, on a 4×4×2 mesh, the highest filled level is at 2.0050 eV. The settings and the last cycles are below, and then, as a sample of VASP's projections, those of the highest filled band at the first k-point. The atoms are 4 Si, 16 Se, 8 Pb, in that order.

```
ENCUT = 500
ISMEAR = 0
SIGMA = 0.03
METAGGA = LAK
LORBIT = 1
RWIGS = 1.11 1.2 1.45

       N       E                     dE             d eps       ncg     rms          rms(c)
DAV:   7     0.640166842797E+03   -0.23922E-04   -0.48926E-04  5768   0.766E-02    0.226E-02
DAV:   8     0.640166840569E+03   -0.22273E-05   -0.27632E-05  3824   0.396E-02
   1 F= 0.64016684E+03 E0= 0.64016684E+03  d E =-.123300E-14

band   120 # energy    2.00498994 # occ.  2.00000000
ion      s     py     pz     px    dxy    dyz    dz2    dxz  x2-y2  fy3x2   fxyz   fyz2    fz3   fxz2   fzx2    fx3    tot
    1  0.000  0.000  0.000  0.000  0.000  0.000  0.000  0.000  0.003  0.000  0.000  0.000  0.000  0.000  0.000  0.000  0.003
    2  0.000  0.000  0.000  0.000  0.000  0.000  0.000  0.000  0.003  0.000  0.000  0.000  0.000  0.000  0.000  0.000  0.003
    3  0.000  0.000  0.000  0.000  0.000  0.000  0.000  0.000  0.003  0.000  0.000  0.000  0.000  0.000  0.000  0.000  0.003
    4  0.000  0.000  0.000  0.000  0.000  0.000  0.000  0.000  0.003  0.000  0.000  0.000  0.000  0.000  0.000  0.000  0.003
    5  0.000  0.003  0.012  0.000  0.000  0.000  0.000  0.000  0.000  0.000  0.000  0.000  0.000  0.000  0.000  0.000  0.015
    6  0.000  0.003  0.012  0.000  0.000  0.000  0.000  0.000  0.000  0.000  0.000  0.000  0.000  0.000  0.000  0.000  0.015
    7  0.000  0.003  0.012  0.000  0.000  0.000  0.000  0.000  0.000  0.000  0.000  0.000  0.000  0.000  0.000  0.000  0.015
    8  0.000  0.003  0.012  0.000  0.000  0.000  0.000  0.000  0.000  0.000  0.000  0.000  0.000  0.000  0.000  0.000  0.015
    9  0.000  0.014  0.026  0.000  0.000  0.000  0.000  0.000  0.000  0.000  0.000  0.000  0.000  0.000  0.000  0.000  0.040
   10  0.000  0.014  0.026  0.000  0.000  0.000  0.000  0.000  0.000  0.000  0.000  0.000  0.000  0.000  0.000  0.000  0.040
   11  0.000  0.014  0.026  0.000  0.000  0.000  0.000  0.000  0.000  0.000  0.000  0.000  0.000  0.000  0.000  0.000  0.040
   12  0.000  0.014  0.026  0.000  0.000  0.000  0.000  0.000  0.000  0.000  0.000  0.000  0.000  0.000  0.000  0.000  0.040
   13  0.000  0.000  0.034  0.000  0.000  0.000  0.000  0.000  0.000  0.000  0.000  0.000  0.000  0.000  0.000  0.000  0.034
   14  0.000  0.000  0.034  0.000  0.000  0.000  0.000  0.000  0.000  0.000  0.000  0.000  0.000  0.000  0.000  0.000  0.034
   15  0.000  0.000  0.034  0.000  0.000  0.000  0.000  0.000  0.000  0.000  0.000  0.000  0.000  0.000  0.000  0.000  0.034
   16  0.000  0.000  0.034  0.000  0.000  0.000  0.000  0.000  0.000  0.000  0.000  0.000  0.000  0.000  0.000  0.000  0.034
   17  0.000  0.010  0.011  0.000  0.000  0.000  0.000  0.000  0.000  0.000  0.000  0.000  0.000  0.000  0.000  0.000  0.021
   18  0.000  0.010  0.011  0.000  0.000  0.000  0.000  0.000  0.000  0.000  0.000  0.000  0.000  0.000  0.000  0.000  0.021
   19  0.000  0.010  0.011  0.000  0.000  0.000  0.000  0.000  0.000  0.000  0.000  0.000  0.000  0.000  0.000  0.000  0.021
   20  0.000  0.010  0.011  0.000  0.000  0.000  0.000  0.000  0.000  0.000  0.000  0.000  0.000  0.000  0.000  0.000  0.021
   21  0.018  0.001  0.000  0.000  0.000  0.000  0.000  0.000  0.000  0.000  0.000  0.000  0.000  0.000  0.000  0.000  0.020
   22  0.018  0.001  0.000  0.000  0.000  0.000  0.000  0.000  0.000  0.000  0.000  0.000  0.000  0.000  0.000  0.000  0.020
   23  0.018  0.001  0.000  0.000  0.000  0.000  0.000  0.000  0.000  0.000  0.000  0.000  0.000  0.000  0.000  0.000  0.020
   24  0.018  0.001  0.000  0.000  0.000  0.000  0.000  0.000  0.000  0.000  0.000  0.000  0.000  0.000  0.000  0.000  0.020
   25  0.018  0.001  0.000  0.000  0.000  0.000  0.000  0.000  0.001  0.000  0.000  0.000  0.000  0.000  0.000  0.000  0.019
   26  0.018  0.001  0.000  0.000  0.000  0.000  0.000  0.000  0.001  0.000  0.000  0.000  0.000  0.000  0.000  0.000  0.019
   27  0.018  0.001  0.000  0.000  0.000  0.000  0.000  0.000  0.001  0.000  0.000  0.000  0.000  0.000  0.000  0.000  0.019
   28  0.018  0.001  0.000  0.000  0.000  0.000  0.000  0.000  0.001  0.000  0.000  0.000  0.000  0.000  0.000  0.000  0.019
tot    0.145  0.117  0.329  0.001  0.000  0.001  0.002  0.000  0.014  0.000  0.000  0.000  0.001  0.000  0.000  0.000  0.612
```

The filled states of r²SCAN, per eV and atom, summed from VASP's projections with a Gaussian of standard deviation 0.15 eV, and the two spectra in barns per eV and atom, are below. Rows with next to no filled states are left out.

| Binding energy (eV) | Si s | Si p | Si d | Se s | Se p | Se d | Pb s | Pb p | Pb d | At 1.5 keV | At 6 keV |
| --- | --- | --- | --- | --- | --- | --- | --- | --- | --- | --- | --- |
| -0.4 | 0.000 | 0.000 | 0.000 | 0.000 | 0.000 | 0.000 | 0.000 | 0.000 | 0.000 | 16 | 0.523 |
| -0.2 | 0.000 | 0.000 | 0.000 | 0.000 | 0.014 | 0.000 | 0.002 | 0.000 | 0.000 | 71.3 | 2.32 |
| 0.0 | 0.000 | 0.000 | 0.002 | 0.000 | 0.107 | 0.000 | 0.018 | 0.003 | 0.002 | 202 | 6.51 |
| 0.2 | 0.000 | 0.001 | 0.005 | 0.001 | 0.303 | 0.001 | 0.045 | 0.009 | 0.005 | 384 | 12.2 |
| 0.4 | 0.000 | 0.003 | 0.006 | 0.002 | 0.438 | 0.001 | 0.046 | 0.016 | 0.007 | 536 | 16.8 |
| 0.6 | 0.001 | 0.004 | 0.007 | 0.003 | 0.485 | 0.001 | 0.031 | 0.025 | 0.008 | 610 | 18.9 |
| 0.8 | 0.001 | 0.005 | 0.007 | 0.004 | 0.458 | 0.001 | 0.024 | 0.034 | 0.008 | 627 | 19.4 |
| 1.0 | 0.001 | 0.007 | 0.007 | 0.005 | 0.468 | 0.002 | 0.023 | 0.047 | 0.007 | 622 | 19.6 |
| 1.2 | 0.001 | 0.008 | 0.008 | 0.005 | 0.440 | 0.002 | 0.022 | 0.053 | 0.006 | 601 | 19.2 |
| 1.4 | 0.001 | 0.010 | 0.008 | 0.006 | 0.409 | 0.002 | 0.019 | 0.057 | 0.005 | 558 | 18 |
| 1.6 | 0.001 | 0.012 | 0.007 | 0.006 | 0.361 | 0.002 | 0.016 | 0.054 | 0.004 | 495 | 16.1 |
| 1.8 | 0.001 | 0.011 | 0.006 | 0.005 | 0.287 | 0.002 | 0.012 | 0.047 | 0.003 | 428 | 14 |
| 2.0 | 0.001 | 0.012 | 0.005 | 0.005 | 0.263 | 0.002 | 0.011 | 0.045 | 0.003 | 375 | 12.3 |
| 2.2 | 0.001 | 0.013 | 0.005 | 0.004 | 0.232 | 0.002 | 0.008 | 0.041 | 0.002 | 333 | 11 |
| 2.4 | 0.001 | 0.011 | 0.004 | 0.004 | 0.207 | 0.002 | 0.006 | 0.039 | 0.002 | 293 | 9.69 |
| 2.6 | 0.000 | 0.010 | 0.004 | 0.004 | 0.183 | 0.001 | 0.005 | 0.036 | 0.002 | 248 | 8.18 |
| 2.8 | 0.000 | 0.012 | 0.002 | 0.003 | 0.120 | 0.001 | 0.004 | 0.022 | 0.001 | 208 | 6.75 |
| 3.0 | 0.000 | 0.031 | 0.001 | 0.006 | 0.116 | 0.002 | 0.006 | 0.009 | 0.001 | 211 | 6.6 |
| 3.2 | 0.000 | 0.056 | 0.001 | 0.011 | 0.187 | 0.004 | 0.010 | 0.011 | 0.002 | 256 | 7.87 |
| 3.4 | 0.001 | 0.064 | 0.001 | 0.013 | 0.218 | 0.004 | 0.010 | 0.016 | 0.003 | 299 | 9.17 |
| 3.6 | 0.001 | 0.065 | 0.001 | 0.012 | 0.228 | 0.004 | 0.010 | 0.020 | 0.003 | 307 | 9.46 |
| 3.8 | 0.001 | 0.053 | 0.001 | 0.010 | 0.190 | 0.003 | 0.007 | 0.020 | 0.002 | 284 | 8.84 |
| 4.0 | 0.001 | 0.045 | 0.001 | 0.008 | 0.170 | 0.003 | 0.005 | 0.023 | 0.002 | 252 | 7.92 |
| 4.2 | 0.000 | 0.044 | 0.001 | 0.008 | 0.169 | 0.003 | 0.004 | 0.026 | 0.001 | 204 | 6.44 |
| 4.4 | 0.000 | 0.020 | 0.000 | 0.003 | 0.077 | 0.001 | 0.002 | 0.013 | 0.001 | 125 | 3.98 |
| 4.6 | 0.000 | 0.003 | 0.000 | 0.001 | 0.013 | 0.000 | 0.000 | 0.002 | 0.000 | 51 | 1.63 |
| 4.8 | 0.000 | 0.000 | 0.000 | 0.000 | 0.001 | 0.000 | 0.000 | 0.000 | 0.000 | 13 | 0.416 |
| 5.8 | 0.002 | 0.000 | 0.000 | 0.004 | 0.003 | 0.000 | 0.004 | 0.000 | 0.000 | 46.5 | 2.29 |
| 6.0 | 0.021 | 0.000 | 0.000 | 0.029 | 0.021 | 0.001 | 0.024 | 0.000 | 0.000 | 120 | 5.78 |
| 6.2 | 0.054 | 0.000 | 0.000 | 0.067 | 0.052 | 0.002 | 0.046 | 0.001 | 0.000 | 202 | 9.42 |
| 6.4 | 0.077 | 0.000 | 0.000 | 0.075 | 0.067 | 0.003 | 0.033 | 0.001 | 0.001 | 237 | 10.6 |
| 6.6 | 0.075 | 0.000 | 0.000 | 0.062 | 0.063 | 0.003 | 0.015 | 0.001 | 0.001 | 197 | 8.54 |
| 6.8 | 0.025 | 0.000 | 0.000 | 0.020 | 0.021 | 0.001 | 0.004 | 0.000 | 0.000 | 118 | 5.24 |
| 7.0 | 0.002 | 0.000 | 0.000 | 0.002 | 0.002 | 0.000 | 0.006 | 0.000 | 0.000 | 88.7 | 5.08 |
| 7.2 | 0.004 | 0.000 | 0.000 | 0.007 | 0.008 | 0.001 | 0.087 | 0.000 | 0.000 | 171 | 11.5 |
| 7.4 | 0.016 | 0.001 | 0.001 | 0.025 | 0.034 | 0.002 | 0.330 | 0.000 | 0.000 | 323 | 22.1 |
| 7.6 | 0.025 | 0.001 | 0.001 | 0.031 | 0.051 | 0.003 | 0.466 | 0.001 | 0.000 | 417 | 28.5 |
| 7.8 | 0.022 | 0.001 | 0.001 | 0.024 | 0.046 | 0.002 | 0.382 | 0.000 | 0.000 | 369 | 25.1 |
| 8.0 | 0.013 | 0.000 | 0.000 | 0.010 | 0.024 | 0.001 | 0.171 | 0.000 | 0.000 | 226 | 15.2 |
| 8.2 | 0.003 | 0.000 | 0.000 | 0.002 | 0.005 | 0.000 | 0.032 | 0.000 | 0.000 | 93.1 | 6.22 |
| 8.4 | 0.000 | 0.000 | 0.000 | 0.000 | 0.000 | 0.000 | 0.002 | 0.000 | 0.000 | 24.8 | 1.64 |
| 11.8 | 0.000 | 0.000 | 0.000 | 0.006 | 0.000 | 0.000 | 0.000 | 0.000 | 0.000 | 115 | 6.65 |
| 12.0 | 0.000 | 0.004 | 0.001 | 0.131 | 0.001 | 0.000 | 0.001 | 0.001 | 0.003 | 402 | 23.2 |
| 12.2 | 0.001 | 0.019 | 0.004 | 0.682 | 0.005 | 0.000 | 0.005 | 0.003 | 0.016 | 825 | 47.8 |
| 12.4 | 0.002 | 0.027 | 0.005 | 0.977 | 0.008 | 0.000 | 0.012 | 0.006 | 0.020 | 1040 | 60.1 |
| 12.6 | 0.002 | 0.017 | 0.003 | 0.626 | 0.005 | 0.000 | 0.016 | 0.004 | 0.009 | 842 | 49 |
| 12.8 | 0.001 | 0.007 | 0.001 | 0.260 | 0.002 | 0.000 | 0.010 | 0.002 | 0.003 | 465 | 27.2 |
| 13.0 | 0.000 | 0.001 | 0.000 | 0.040 | 0.000 | 0.000 | 0.002 | 0.000 | 0.000 | 179 | 10.5 |
| 13.2 | 0.000 | 0.000 | 0.000 | 0.003 | 0.000 | 0.000 | 0.000 | 0.000 | 0.000 | 76.1 | 4.33 |
| 13.4 | 0.006 | 0.000 | 0.000 | 0.033 | 0.001 | 0.000 | 0.001 | 0.000 | 0.001 | 127 | 6.97 |
| 13.6 | 0.033 | 0.000 | 0.000 | 0.175 | 0.007 | 0.001 | 0.004 | 0.002 | 0.005 | 253 | 13.9 |
| 13.8 | 0.049 | 0.000 | 0.000 | 0.269 | 0.010 | 0.001 | 0.010 | 0.002 | 0.005 | 320 | 17.6 |
| 14.0 | 0.030 | 0.000 | 0.000 | 0.169 | 0.006 | 0.000 | 0.009 | 0.001 | 0.002 | 252 | 13.9 |
| 14.2 | 0.008 | 0.000 | 0.000 | 0.046 | 0.001 | 0.000 | 0.003 | 0.000 | 0.000 | 126 | 7 |
| 14.4 | 0.001 | 0.000 | 0.000 | 0.004 | 0.000 | 0.000 | 0.000 | 0.000 | 0.000 | 39.7 | 2.22 |
| 16.2 | 0.000 | 0.000 | 0.000 | 0.000 | 0.000 | 0.000 | 0.000 | 0.000 | 0.032 | 1940 | 77.3 |
| 16.4 | 0.000 | 0.000 | 0.000 | 0.001 | 0.000 | 0.000 | 0.000 | 0.000 | 0.835 | 6710 | 267 |
| 16.6 | 0.000 | 0.000 | 0.000 | 0.006 | 0.001 | 0.000 | 0.000 | 0.000 | 4.322 | 13300 | 530 |
| 16.8 | 0.000 | 0.000 | 0.000 | 0.012 | 0.001 | 0.000 | 0.000 | 0.000 | 5.880 | 15400 | 613 |
| 17.0 | 0.000 | 0.000 | 0.000 | 0.007 | 0.001 | 0.000 | 0.000 | 0.000 | 2.452 | 10400 | 415 |
| 17.2 | 0.000 | 0.000 | 0.000 | 0.001 | 0.000 | 0.000 | 0.000 | 0.000 | 0.251 | 4110 | 163 |
| 17.4 | 0.000 | 0.000 | 0.000 | 0.000 | 0.000 | 0.000 | 0.000 | 0.000 | 0.005 | 931 | 37 |

The peaks at 1.5 keV are below. A peak's place in LAK is the energy that has the same share of the electrons above it.

| Phase | Binding energy (eV) | In LAK (eV) | Height (b/eV per atom) | Made of |
| --- | --- | --- | --- | --- |
| SiPb2Se4 | 0.8 ± <0.1 | 0.8 | 627 | Se p 86% |
| SiPb2Se4 | 3.5 ± <0.1 | 3.5 | 307 | Se p 79% |
| SiPb2Se4 | 6.4 ± <0.1 | 6.4 | 237 | Se s 36%, Se p 27%, Si s 25%, Pb s 11% |
| SiPb2Se4 | 7.6 ± <0.1 | 7.6 | 417 | Pb s 76%, Se p 11% |
| SiPb2Se4 | 12.4 ± <0.1 | 12.4 | 1040 | Se s 92% |
| SiPb2Se4 | 13.8 ± 0.1 | 13.9 | 320 | Se s 80%, Si s 10% |
| SiPb2Se4 | 16.8 ± 0.2 | 17.0 | 15400 | Pb d 100% |

### TiSe2, a competing phase

In r²SCAN, on a 12×12×6 mesh, the Fermi level is at 4.4960 eV. The settings and the last cycles are below, and then, as a sample of VASP's projections, those of the highest filled band at the first k-point. The atoms are 1 Ti, 2 Se, in that order.

```
ENCUT = 500
ISMEAR = 0
SIGMA = 0.1
METAGGA = R2SCAN
LORBIT = 1
RWIGS = 1.45 1.2

       N       E                     dE             d eps       ncg     rms          rms(c)
DAV:   6    -0.476817574350E+02   -0.47862E-05   -0.63117E-05  4954   0.500E-02    0.532E-03
DAV:   7    -0.476817573529E+02    0.82154E-07   -0.55349E-06  3385   0.272E-02
   1 F= -.47681757E+02 E0= -.47680743E+02  d E =-.202771E-02

band    10 # energy    4.36792318 # occ.  1.92987765
ion      s     py     pz     px    dxy    dyz    dz2    dxz  x2-y2  fy3x2   fxyz   fyz2    fz3   fxz2   fzx2    fx3    tot
    1  0.000  0.000  0.024  0.000  0.000  0.000  0.000  0.000  0.000  0.015  0.000  0.000  0.014  0.000  0.000  0.000  0.053
    2  0.001  0.000  0.307  0.000  0.000  0.000  0.001  0.000  0.000  0.000  0.000  0.000  0.000  0.000  0.000  0.000  0.309
    3  0.001  0.000  0.307  0.000  0.000  0.000  0.001  0.000  0.000  0.000  0.000  0.000  0.000  0.000  0.000  0.000  0.309
tot    0.002  0.000  0.639  0.000  0.000  0.000  0.001  0.000  0.000  0.015  0.000  0.000  0.014  0.000  0.000  0.000  0.671
```

In LAK, on a 12×12×6 mesh, the Fermi level is at 4.7711 eV. The settings and the last cycles are below, and then, as a sample of VASP's projections, those of the highest filled band at the first k-point. The atoms are 1 Ti, 2 Se, in that order.

```
ENCUT = 500
ISMEAR = 0
SIGMA = 0.1
METAGGA = LAK
LORBIT = 1
RWIGS = 1.45 1.2

       N       E                     dE             d eps       ncg     rms          rms(c)
DAV:   8     0.229055301436E+02   -0.36997E-05   -0.17501E-05  5680   0.682E-02    0.271E-03
DAV:   9     0.229055286353E+02   -0.15083E-05   -0.26518E-06  2936   0.237E-02
   1 F= 0.22905529E+02 E0= 0.22906472E+02  d E =-.188589E-02

band    10 # energy    4.54985996 # occ.  1.99824749
ion      s     py     pz     px    dxy    dyz    dz2    dxz  x2-y2  fy3x2   fxyz   fyz2    fz3   fxz2   fzx2    fx3    tot
    1  0.000  0.000  0.025  0.000  0.000  0.000  0.000  0.000  0.000  0.015  0.000  0.000  0.014  0.000  0.000  0.000  0.054
    2  0.001  0.000  0.304  0.000  0.000  0.000  0.001  0.000  0.000  0.000  0.000  0.000  0.000  0.000  0.000  0.000  0.306
    3  0.001  0.000  0.304  0.000  0.000  0.000  0.001  0.000  0.000  0.000  0.000  0.000  0.000  0.000  0.000  0.000  0.306
tot    0.003  0.000  0.634  0.000  0.000  0.000  0.001  0.000  0.000  0.015  0.000  0.000  0.014  0.000  0.000  0.000  0.667
```

The filled states of r²SCAN, per eV and atom, summed from VASP's projections with a Gaussian of standard deviation 0.15 eV, and the two spectra in barns per eV and atom, are below. Rows with next to no filled states are left out.

| Binding energy (eV) | Ti s | Ti p | Ti d | Ti f | Se s | Se p | Se d | At 1.5 keV | At 6 keV |
| --- | --- | --- | --- | --- | --- | --- | --- | --- | --- |
| -0.4 | 0.000 | 0.000 | 0.001 | 0.000 | 0.000 | 0.000 | 0.000 | 3.24 | 0.0769 |
| -0.2 | 0.000 | 0.000 | 0.008 | 0.000 | 0.000 | 0.003 | 0.000 | 13.3 | 0.324 |
| 0.0 | 0.000 | 0.001 | 0.025 | 0.001 | 0.000 | 0.023 | 0.001 | 34.9 | 0.866 |
| 0.2 | 0.000 | 0.003 | 0.029 | 0.002 | 0.000 | 0.053 | 0.001 | 65.8 | 1.66 |
| 0.4 | 0.000 | 0.004 | 0.028 | 0.003 | 0.001 | 0.073 | 0.001 | 104 | 2.65 |
| 0.6 | 0.001 | 0.008 | 0.049 | 0.004 | 0.002 | 0.129 | 0.002 | 146 | 3.72 |
| 0.8 | 0.000 | 0.009 | 0.056 | 0.004 | 0.002 | 0.142 | 0.002 | 186 | 4.74 |
| 1.0 | 0.000 | 0.014 | 0.047 | 0.004 | 0.002 | 0.163 | 0.002 | 243 | 6.21 |
| 1.2 | 0.001 | 0.025 | 0.074 | 0.007 | 0.004 | 0.268 | 0.003 | 333 | 8.53 |
| 1.4 | 0.003 | 0.034 | 0.089 | 0.009 | 0.007 | 0.354 | 0.004 | 424 | 10.9 |
| 1.6 | 0.005 | 0.040 | 0.094 | 0.009 | 0.009 | 0.407 | 0.005 | 470 | 12.2 |
| 1.8 | 0.005 | 0.036 | 0.096 | 0.008 | 0.010 | 0.370 | 0.004 | 460 | 12 |
| 2.0 | 0.004 | 0.028 | 0.097 | 0.006 | 0.009 | 0.303 | 0.004 | 443 | 11.5 |
| 2.2 | 0.006 | 0.026 | 0.145 | 0.005 | 0.010 | 0.326 | 0.005 | 495 | 12.8 |
| 2.4 | 0.009 | 0.028 | 0.331 | 0.005 | 0.012 | 0.491 | 0.009 | 620 | 15.8 |
| 2.6 | 0.009 | 0.027 | 0.497 | 0.005 | 0.011 | 0.624 | 0.012 | 722 | 18.3 |
| 2.8 | 0.009 | 0.033 | 0.426 | 0.004 | 0.012 | 0.610 | 0.011 | 711 | 18 |
| 3.0 | 0.009 | 0.036 | 0.259 | 0.003 | 0.009 | 0.466 | 0.008 | 592 | 15.1 |
| 3.2 | 0.009 | 0.028 | 0.147 | 0.002 | 0.007 | 0.309 | 0.005 | 445 | 11.5 |
| 3.4 | 0.011 | 0.020 | 0.101 | 0.002 | 0.008 | 0.226 | 0.004 | 344 | 9.08 |
| 3.6 | 0.020 | 0.018 | 0.084 | 0.002 | 0.011 | 0.216 | 0.004 | 301 | 8.21 |
| 3.8 | 0.022 | 0.015 | 0.063 | 0.002 | 0.014 | 0.192 | 0.003 | 296 | 8.25 |
| 4.0 | 0.019 | 0.021 | 0.058 | 0.001 | 0.013 | 0.208 | 0.002 | 337 | 9.32 |
| 4.2 | 0.023 | 0.035 | 0.085 | 0.002 | 0.014 | 0.316 | 0.003 | 420 | 11.5 |
| 4.4 | 0.033 | 0.043 | 0.109 | 0.002 | 0.016 | 0.415 | 0.004 | 478 | 13 |
| 4.6 | 0.037 | 0.035 | 0.085 | 0.002 | 0.013 | 0.357 | 0.003 | 447 | 12.2 |
| 4.8 | 0.041 | 0.015 | 0.055 | 0.001 | 0.008 | 0.243 | 0.003 | 350 | 9.73 |
| 5.0 | 0.036 | 0.006 | 0.038 | 0.001 | 0.006 | 0.163 | 0.002 | 253 | 7.15 |
| 5.2 | 0.032 | 0.003 | 0.030 | 0.000 | 0.004 | 0.128 | 0.001 | 177 | 5.07 |
| 5.4 | 0.021 | 0.001 | 0.019 | 0.000 | 0.002 | 0.080 | 0.001 | 110 | 3.15 |
| 5.6 | 0.005 | 0.000 | 0.004 | 0.000 | 0.000 | 0.019 | 0.000 | 50.2 | 1.44 |
| 5.8 | 0.000 | 0.000 | 0.000 | 0.000 | 0.000 | 0.001 | 0.000 | 15 | 0.43 |
| 12.4 | 0.000 | 0.001 | 0.001 | 0.000 | 0.022 | 0.000 | 0.000 | 204 | 11.9 |
| 12.6 | 0.001 | 0.009 | 0.013 | 0.002 | 0.311 | 0.002 | 0.000 | 603 | 35.2 |
| 12.8 | 0.004 | 0.029 | 0.043 | 0.005 | 1.022 | 0.006 | 0.000 | 1070 | 62.6 |
| 13.0 | 0.008 | 0.032 | 0.044 | 0.005 | 1.119 | 0.007 | 0.000 | 1220 | 71.4 |
| 13.2 | 0.010 | 0.022 | 0.021 | 0.003 | 0.708 | 0.005 | 0.000 | 986 | 57.6 |
| 13.4 | 0.010 | 0.014 | 0.007 | 0.002 | 0.406 | 0.003 | 0.000 | 649 | 37.8 |
| 13.6 | 0.011 | 0.008 | 0.002 | 0.001 | 0.250 | 0.003 | 0.000 | 410 | 23.8 |
| 13.8 | 0.012 | 0.004 | 0.001 | 0.001 | 0.176 | 0.002 | 0.000 | 282 | 16.4 |
| 14.0 | 0.013 | 0.003 | 0.000 | 0.000 | 0.151 | 0.002 | 0.000 | 216 | 12.5 |
| 14.2 | 0.012 | 0.001 | 0.000 | 0.000 | 0.123 | 0.002 | 0.000 | 164 | 9.54 |
| 14.4 | 0.008 | 0.001 | 0.000 | 0.000 | 0.075 | 0.001 | 0.000 | 106 | 6.18 |
| 14.6 | 0.003 | 0.000 | 0.000 | 0.000 | 0.024 | 0.000 | 0.000 | 51.4 | 2.99 |
| 14.8 | 0.000 | 0.000 | 0.000 | 0.000 | 0.003 | 0.000 | 0.000 | 17 | 0.986 |

The peaks at 1.5 keV are below. A peak's place in LAK is the energy that has the same share of the electrons above it.

| Phase | Binding energy (eV) | In LAK (eV) | Height (b/eV per atom) | Made of |
| --- | --- | --- | --- | --- |
| TiSe2 | 2.7 ± 0.1 | 2.8 | 733 | Se p 89% |
| TiSe2 | 4.4 ± 0.1 | 4.5 | 478 | Se p 85% |
| TiSe2 | 13.0 ± 0.1 | 13.1 | 1220 | Se s 98% |

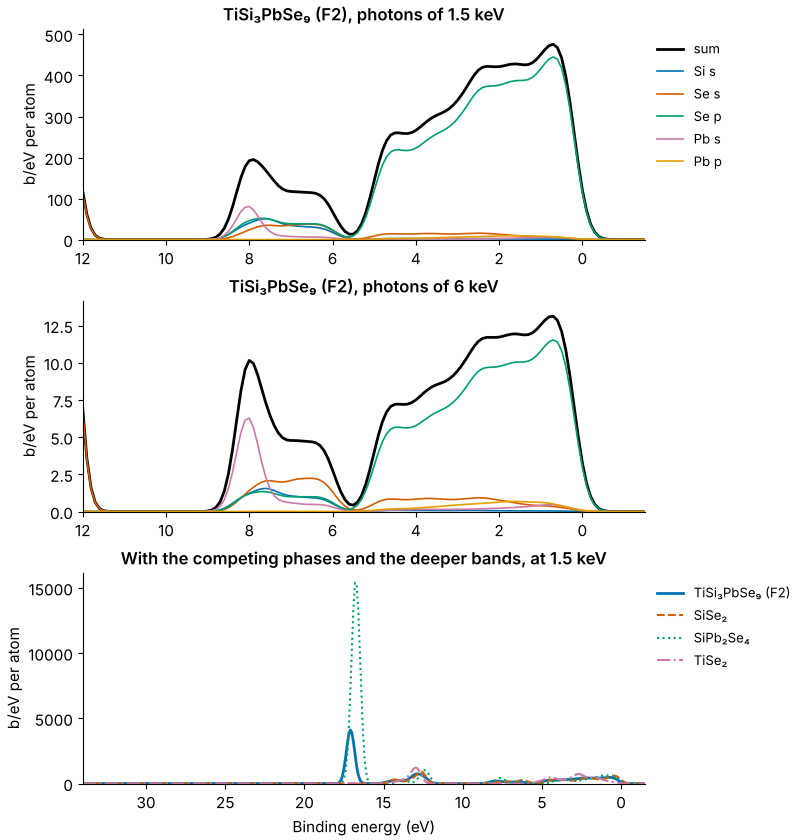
The valence photoemission of TiSi3PbSe9 (F2) in r²SCAN without spin–orbit coupling, by orbital at two photon energies, and beside its competing phases. Each crystal's energies are counted from its own valence top, or Fermi level if it has no gap, and lines are drawn 0.6 eV wide. The first two panels are scaled to the upper band, so a deeper peak may run off them.

### Wall times

Each is the whole time from the start to the converged result. Like runs can differ several times over from one machine to another.

```
VASP, r²SCAN, valence states, TiSi3PbSe9 (F2-1), 56 atoms, 500 eV, 5×2×2 k-points: 26.0 min on 16 virtual CPU cores (AMD EPYC)
VASP, LAK, valence states, TiSi3PbSe9 (F2-1), 56 atoms, 500 eV, 5×2×2 k-points: 40.4 min on 16 virtual CPU cores (Intel(R) Xeon(R) Processor @ 2.80GHz)
VASP, r²SCAN, valence states, SiSe2, 12 atoms, 500 eV, 5×5×4 k-points: 1.0 min on 16 virtual CPU cores (AMD EPYC)
VASP, LAK, valence states, SiSe2, 12 atoms, 500 eV, 5×5×4 k-points: 1.8 min on 16 virtual CPU cores (Intel(R) Xeon(R) Processor @ 2.80GHz)
VASP, r²SCAN, valence states, SiPb2Se4, 28 atoms, 500 eV, 4×4×2 k-points: 9.1 min on 16 virtual CPU cores (AMD EPYC)
VASP, LAK, valence states, SiPb2Se4, 28 atoms, 500 eV, 4×4×2 k-points: 8.3 min on 16 virtual CPU cores (AMD EPYC)
VASP, r²SCAN, valence states, TiSe2, 3 atoms, 500 eV, 12×12×6 k-points: 0.48 min on 16 virtual CPU cores (AMD EPYC)
VASP, LAK, valence states, TiSe2, 3 atoms, 500 eV, 12×12×6 k-points: 0.73 min on 16 virtual CPU cores (AMD EPYC)
```

## Surface energies, cleavage and equilibrium shape of TiSi₃PbSe₉, polymorph F2

### Set-up

The slabs are cut from polymorph F2, in its state F2-1, as DFT relaxed it. Miller indices refer to the conventional P-1 cell with a = 6.136, b = 14.655 and c = 16.666 Å, α = 84.2°, β = 88.1° and γ = 87.7°.

A face's energy γ is what it costs to make a unit of its area, found from a slab with two faces: γ = (E_slab − N e_crystal)/2A, where the slab has N atoms and A is the area of one side. It sets which faces a crystal shows, where it cleaves, and how much small particles or thin films pay for their surface.

The many faces and cuts are ranked first in PET-MAD, an open machine-learned potential trained on r²SCAN, with the D3 dispersion correction added. The faces tried are the lattice's densest planes and those whose planes of atoms lie furthest apart. Each is cut between every two planes of atoms, through a plane whose atoms can be shared between the two sides, and along the path that breaks the weakest bonds, which needn't be flat. Every slab has the crystal's own composition. The lowest cuts are relaxed with their middle held, first in their own symmetry and then after a random shake of 0.1 Å.

### The ranking in PET-MAD

| Face | Spacing of lattice planes (Å) | Widest empty space between planes of atoms (Å) | Faces of its kind, with their opposites |
| --- | --- | --- | --- |
| (001) | 16.57 | 0.97 | 2 |
| (010) | 14.57 | 0.77 | 2 |
| (011) | 11.53 | 0.62 | 2 |
| (0 1 −1) | 10.44 | 0.61 | 2 |
| (012) | 7.53 | 0.49 | 2 |
| (021) | 6.93 | 0.73 | 2 |
| (0 1 −2) | 6.91 | 0.61 | 2 |
| (0 2 −1) | 6.44 | 0.62 | 2 |
| (100) | 6.13 | 0.43 | 2 |
| (101) | 5.80 | 0.55 | 2 |
| (1 0 −5) | 2.88 | 1.41 | 2 |
| (1 −3 2) | 3.34 | 0.79 | 2 |

(1 0 −5) gave no usable slab, being too large or rejected as below.

For the cuts that were relaxed the program returned the following, with energies in J/m². Each relaxation has at most 90 steps, and a shake is kept only if it gains over 0.02 J/m² and 4%. A result is rejected if an atom moves over 3 Å, atoms come too close, the slab swells by 2.4 Å or its surface energy falls below −0.03 J/m², which may also drop a real reconstruction. Broken bonds are counted for one surface cell, whose area is given. A bond's cutoff is put in the widest gap among that pair's distances in the crystal, between 1.15 and 1.4 times the shortest, which gives 3.45 Å for Pb–Se, 2.82 Å for Si–Se and 3.10 Å for Ti–Se.

| Face | Atoms | Area (Å²) | Like sides | Broken bonds | Largest move (Å) | As cut | Relaxed | Shaken |
| --- | --- | --- | --- | --- | --- | --- | --- | --- |
| (010) | 56 | 102.2 | yes | 2 Pb–Se | 0.14 | 0.192 | 0.181 | 0.181 |
| (010) | 56 | 102.2 | yes | 2 Pb–Se | 0.20 | 0.202 | 0.187 | 0.187 |
| (011) | 56 | 129.2 | yes | 2 Si–Se, 4 Pb–Se | 1.45 | 0.610 | 0.239 | 0.239 |
| (011) | 56 | 129.2 | yes | 4 Pb–Se, 2 Si–Se | 1.33 | 0.586 | 0.242 | 0.242 |
| (021) | 112 | 214.9 | yes | 6 Pb–Se, 2 Si–Se | 1.28 | 0.456 | 0.244 | 0.244 |
| (011) | 56 | 129.2 | no | 2 Si–Se, 2 Ti–Se, 2 Pb–Se | 1.44 | 0.695 | 0.323 | 0.323 |
| (011) | 56 | 129.2 | no | 2 Si–Se, 2 Pb–Se, 2 Ti–Se | 1.21 | 0.656 | 0.334 | 0.334 |
| (012) | 112 | 197.7 | yes | 4 Si–Se, 8 Pb–Se | 1.37 | 0.770 | 0.345 | 0.345 |
| (0 2 −1) | 112 | 231.4 | yes | 4 Si–Se, 4 Pb–Se | 2.34 | 0.483 | 0.345 | 0.345 |
| (0 2 −1) | 112 | 231.4 | no | 4 Si–Se, 4 Pb–Se | 2.38 | 0.492 | 0.369 | 0.369 |
| (010) | 56 | 102.2 | no | 4 Pb–Se, 1 Si–Se | 1.68 | 0.528 | 0.413 | 0.413 |
| (0 2 −1) | 112 | 231.4 | yes | 8 Pb–Se, 2 Si–Se | 2.88 | 0.583 | 0.413 | 0.413 |
| (010) | 56 | 102.2 | no | 1 Si–Se, 4 Pb–Se | 1.15 | 0.546 | 0.431 | 0.431 |
| (012) | 112 | 197.7 | yes | 4 Si–Se, 4 Pb–Se, 4 Ti–Se | 1.29 | 0.848 | 0.433 | 0.433 |
| (021) | 112 | 214.9 | no | 8 Ti–Se, 1 Pb–Se, 2 Si–Se | 1.21 | 0.753 | 0.452 (cut to 15 steps, as more were rejected) | rejected |
| (1 −3 2) | 168 | 446.4 | yes | 8 Pb–Se, 8 Si–Se, 4 Ti–Se | 1.89 | 0.652 | 0.457 | 0.457 |
| (0 1 −1) | 56 | 142.7 | no | 3 Pb–Se, 4 Si–Se | 1.40 | 0.750 | 0.466 | 0.466 |
| (011) | 56 | 129.2 | yes | 2 Pb–Se, 2 Ti–Se, 4 Si–Se | 1.77 | 0.956 | 0.467 | 0.467 |
| (021) | 112 | 214.9 | no | 8 Ti–Se, 1 Pb–Se, 2 Si–Se | 2.83 | 0.825 | 0.480 (cut to 40 steps, as more were rejected) | rejected |
| (001) | 56 | 89.9 | no | 5 Pb–Se, 2 Si–Se | 1.91 | 1.010 | 0.491 | 0.490 |
| (0 1 −1) | 112 | 285.3 | no | 5 Pb–Se, 10 Si–Se | 2.07 | 0.865 | 0.492 | 0.492 |
| (0 1 −1) | 112 | 285.3 | no | 5 Pb–Se, 10 Si–Se | 1.42 | 0.863 | 0.495 | 0.495 |
| (0 1 −1) | 112 | 285.3 | no | 2 Ti–Se, 9 Si–Se, 6 Pb–Se | 1.56 | 0.892 | 0.517 | 0.517 |
| (1 −3 2) | 168 | 446.4 | yes | 12 Pb–Se, 4 Si–Se, 8 Ti–Se | 1.42 | 0.642 | 0.525 | 0.525 |
| (010) | 56 | 102.2 | no | 3 Si–Se, 3 Pb–Se | 1.77 | 0.760 | 0.540 | 0.540 |
| (001) | 56 | 89.9 | no | 4 Si–Se | 0.88 | 0.939 | 0.546 | 0.546 |
| (001) | 56 | 89.9 | yes | 4 Si–Se | 0.71 | 0.919 | 0.591 | 0.591 |
| (0 1 −2) | 112 | 215.4 | no | 5 Pb–Se, 3 Ti–Se, 7 Si–Se | 1.40 | 1.016 | 0.618 | 0.618 |
| (001) | 56 | 89.9 | no | 4 Si–Se, 1 Pb–Se | 1.66 | 0.959 | 0.622 | 0.622 |
| (0 1 −2) | 112 | 215.4 | no | 3 Ti–Se, 7 Si–Se, 6 Pb–Se | 2.55 | 1.036 | 0.634 | 0.634 |
| (001) | 56 | 89.9 | yes | 8 Ti–Se | 1.44 | 1.094 | 0.643 (cut to 15 steps, as more were rejected) | rejected |
| (010) | 56 | 102.2 | yes | 6 Pb–Se, 2 Si–Se | 1.62 | 0.847 | 0.646 | 0.646 |
| (0 1 −2) | 112 | 215.4 | yes | 6 Ti–Se, 6 Si–Se, 8 Pb–Se | 2.33 | 1.124 | 0.655 | 0.655 |
| (101) | 112 | 256.6 | yes | 4 Ti–Se, 12 Si–Se | 1.64 | 1.269 | 0.660 | 0.653 |
| (100) | 112 | 243.0 | no | 4 Pb–Se, 8 Si–Se, 5 Ti–Se | 2.87 | 1.145 | 0.677 (cut to 40 steps, as more were rejected) | rejected |
| (101) | 112 | 256.6 | yes | 8 Ti–Se, 6 Pb–Se, 4 Si–Se | 0.80 | 0.917 | 0.697 | 0.697 |
| (1 −3 2) | 168 | 446.4 | yes | 4 Pb–Se, 8 Ti–Se, 12 Si–Se | 2.55 | 1.058 | 0.699 (cut to 40 steps, as more were rejected) | rejected |
| (101) | 112 | 256.6 | yes | 4 Pb–Se, 8 Ti–Se, 4 Si–Se | 1.19 | 0.936 | 0.704 | 0.704 |
| (001) | 56 | 89.9 | no | 4 Pb–Se, 2 Si–Se | 2.63 | 1.137 | 0.712 | 0.712 |
| (101) | 112 | 256.6 | yes | 8 Si–Se, 4 Ti–Se, 2 Pb–Se | 1.77 | 0.964 | 0.717 | 0.717 |
| (100) | 112 | 243.0 | no | 6 Pb–Se, 8 Ti–Se, 4 Si–Se | 2.30 | 1.097 | 0.721 | 0.721 |
| (101) | 112 | 256.6 | yes | 8 Si–Se, 4 Ti–Se, 6 Pb–Se | 1.51 | 1.027 | 0.732 | 0.732 |
| (021) | 112 | 214.9 | yes | 8 Si–Se, 8 Pb–Se | 2.26 | 1.139 | 0.735 | 0.729 |
| (0 1 −1) | 56 | 142.7 | yes | 8 Si–Se, 2 Pb–Se | 1.07 | 1.226 | 0.748 (cut to 15 steps, as more were rejected) | rejected |
| (100) | 112 | 243.0 | yes | 8 Si–Se, 4 Ti–Se | 1.14 | 0.948 | 0.752 | 0.752 |
| (100) | 112 | 243.0 | yes | 4 Pb–Se, 6 Si–Se, 6 Ti–Se | 1.46 | 1.230 | 0.784 | 0.784 |
| (001) | 56 | 89.9 | yes | 8 Ti–Se | 1.70 | 1.300 | 0.805 | 0.805 |
| (0 2 −1) | 112 | 231.4 | yes | 12 Si–Se, 6 Pb–Se, 12 Ti–Se | 2.30 | 1.772 | 1.025 (cut to 40 steps, as more were rejected) | rejected |
| (1 −3 2) | 168 | 446.4 | yes | 12 Pb–Se, 24 Si–Se, 10 Ti–Se | 1.33 | 1.582 | 1.060 (cut to 15 steps, as more were rejected) | rejected |

A face's best cut is its lowest, though a tie within 5% goes to one with like sides, and then to the one with fewest atoms. The whole ranking took 13 minutes on a machine with 16 CPU cores.

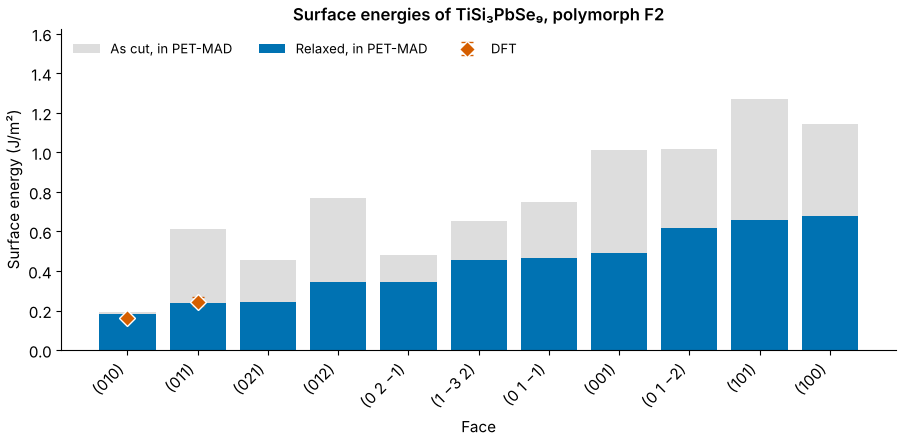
The energy of each face's best cut, before and after relaxing in PET-MAD, and in DFT for the faces that were run there, with their numerical errors where those are larger than the markers.

### The equilibrium shape

By Wulff's construction, the shape of least surface energy for its volume has each face at a distance from the centre in proportion to its γ. A face whose plane lies outside the others' doesn't appear. Where a slab's sides differ, both get their mean energy.

| Face | γ (J/m²) | Share of the area |
| --- | --- | --- |
| (010) | 0.181 | 45% |
| (011) | 0.239 | 28% |
| (021) | 0.244 | none |
| (012) | 0.345 | 8% |
| (0 2 −1) | 0.345 | under 1% |
| (1 −3 2) | 0.457 | 7% |
| (0 1 −1) | 0.466 | none |
| (001) | 0.491 | none |
| (0 1 −2) | 0.618 | none |
| (101) | 0.660 | 3% |
| (100) | 0.677 | 8% |

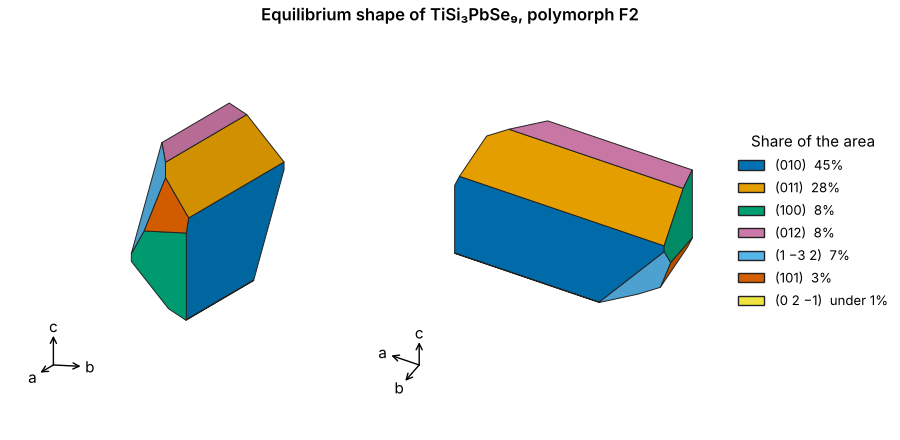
The equilibrium shape by Wulff's construction from PET-MAD's surface energies, seen from two directions. Faces that symmetry makes equal share a colour with their opposites, and the arrows are the cell's edges. It lacks (1 0 −5), which gave no usable slab.

The mean over the area is Σ share × γ = 0.287 J/m², and the faces' spread about it is 55% of that. With the distances in units of γ, the shape has an area of 3.187 and a volume of 0.3052, so its shape factor A/V^(2/3) is 7.03, against (36π)^(1/3) = 4.84 for a sphere. The crystal has 26.59 Å³ an atom, so a particle whose volume is that of a cube of side L has a surface energy per atom of 17.93 meV/Å² × 7.03 × 26.59 Å³/L, which is 67 meV for 5 nm, 17 meV for 20 nm and 3 meV for 100 nm.

### Slabs in DFT

The faces (010) and (011) are calculated in r²SCAN+rVV10, in VASP with a 600 eV cutoff. Each run starts from PET-MAD's slab. After each DFT point, the next geometry is the least of PET-MAD's energy with its slope corrected to DFT's forces, within 0.2 Å.

#### The (010) face

The slab has 56 atoms in 1 repeat of the crystal, and as cut is 15.9 Å thick between its outermost atoms, with 14.7 Å of vacuum. Its surface cell is 6.136 by 16.666 Å at 91.9°, with an area of 102.20 Å², and its k-mesh is 4×2×1. The cut breaks 2 Pb–Se bonds in each surface cell. For speed the projectors are applied in real space, here and in the crystal's run. A symmetry turns one side into the other, so the slab has no dipole. The 22 atoms nearest the middle are held.

The crystal itself is calculated first, in a cell with the same surface vectors and a 4×2×2 mesh, so that errors of the mesh cancel. VASP printed:

```
  FREE ENERGIE OF THE ION-ELECTRON SYSTEM (eV)
  ---------------------------------------------------
  free  energy   TOTEN  =      -932.21097592 eV

  energy  without entropy=     -932.21097592  energy(sigma->0) =     -932.21097592

 POSITION                                       TOTAL-FORCE (eV/Angst)
 -----------------------------------------------------------------------------------
      3.41705     -0.31934      8.65982         0.000358     -0.000203      0.003659
      1.66832     15.13274      6.27733         0.002539     -0.000955      0.001016
      6.36829      1.37641      9.77053        -0.002449      0.002262      0.002790
      4.85155     13.45834      5.06783         0.001392     -0.008013     -0.010620
      4.67363     10.14221      6.42936        -0.002236      0.006394     -0.000670
      0.53022      4.50348      8.04043         0.002920     -0.007118     -0.005012
      4.49452      0.06177      1.05127        -0.002539      0.000955     -0.001016
      3.33535     14.05143     13.23921        -0.000358      0.000203     -0.003659
      1.31129      1.73617      2.26078        -0.001392      0.008013      0.010620
      0.38411     12.35568     12.12850         0.002449     -0.002262     -0.002790
      6.22217      9.22861     13.85860        -0.002920      0.007118      0.005012
      1.48921      5.05230      0.89924         0.002236     -0.006394      0.000670
      1.27285      8.14082      6.61352         0.011855     -0.009856      0.014652
      3.97181      6.51402      7.71216        -0.005363      0.002799     -0.010781
      2.78059      7.21807     14.18687         0.005363     -0.002799      0.010781
      4.88999      7.05369      0.71509        -0.011855      0.009856     -0.014652
      3.02299      6.93447      5.48230         0.000326     -0.018019     -0.003910
      2.18266      7.67586      8.85456        -0.000259      0.010656      0.000216
      2.79560      4.23145      8.03585         0.010459      0.000270     -0.003773
      1.99890     14.24266      8.35499         0.002118     -0.003672     -0.004439
      6.00478      5.72312      6.22862         0.014408      0.000096      0.021633
      5.51296     -0.72388      9.45389         0.001774      0.009018      0.013943
      3.10047      0.56703      6.58298        -0.024704      0.000493      0.001448
      2.44221      0.93084     10.32810        -0.001448     -0.002930      0.007952
      2.40868     10.41910      6.39117         0.016629     -0.000210      0.007653
      5.91035      2.36383      7.75380        -0.007228     -0.012565      0.015672
      5.33613      8.82756      8.15896         0.005042     -0.015466      0.001106
      5.39696     12.25983      6.94505         0.008262      0.014515      0.002619
      0.87787      2.71440      4.20825        -0.004990     -0.024277     -0.014742
      5.58175      5.68796      9.67137        -0.009049      0.002225     -0.024392
      5.78198      9.05566      4.73231        -0.007692     -0.006404     -0.003244
      2.63314     13.95078      4.56382         0.000844     -0.011874      0.021909
      0.88403     11.23631     10.28464        -0.011577      0.020503     -0.018709
      5.68365     15.53553      5.56480         0.000883     -0.003365      0.013910
      4.56974      6.05623     13.04447         0.000259     -0.010656     -0.000216
      3.13986      8.26004      1.84631        -0.000326      0.018019      0.003910
      3.75417      4.77541      0.93743        -0.016629      0.000210     -0.007653
      3.06237     14.62747      0.74563         0.024704     -0.000493     -0.001448
      1.41627      4.90453     13.74007        -0.005042      0.015466     -0.001106
     -0.08331     16.31590      1.76381        -0.000883      0.003365     -0.013910
      4.75349     -0.51057     13.54404        -0.002118      0.003672      0.004439
      3.52970      1.24372      2.76478        -0.000844      0.011874     -0.021909
      3.95680      9.50064     13.86318        -0.010459     -0.000270      0.003773
      0.76588      2.93468      0.38355        -0.008262     -0.014515     -0.002619
      0.15806      9.47139      1.09998        -0.014408     -0.000096     -0.021633
      0.84205     11.36826     14.14523         0.007228      0.012565     -0.015672
      5.86837      2.49578     11.61439         0.011577     -0.020503      0.018709
      0.38086      6.13885      2.59629         0.007692      0.006404      0.003244
      1.17064      8.04413     12.22766         0.009049     -0.002225      0.024392
      4.31019     12.80125     11.57093         0.001448      0.002930     -0.007952
      5.28498     12.48011      3.12036         0.004990      0.024277      0.014742
      1.23944     14.45597     12.44514        -0.001774     -0.009018     -0.013943
      3.53417      3.90717     10.95046         0.003725     -0.000733      0.004277
      1.54555     11.03019      3.55285        -0.000840      0.000743      0.002299
      4.61729      4.16432      3.77575         0.000840     -0.000743     -0.002299
      3.21823      9.82493     10.94857        -0.003725      0.000733     -0.004277
 -----------------------------------------------------------------------------------
    total drift:                               -0.000680      0.000791      0.000227
```

Its 56 atoms have −932.2110 eV, or −16.64662 eV each, and its largest force is 0.030 eV/Å. Those leftover forces are taken off the slab's, and the work that they do is added back to its energy, so that only the face moves the atoms.

The slab's point 1:

```
       N       E                     dE             d eps       ncg     rms          rms(c)
DAV:   1    -0.961050308370E+03   -0.96105E+03   -0.89187E+01  5224   0.379E+01    0.621E+01
DAV:   2    -0.951024116527E+03    0.10026E+02   -0.17112E+02  4800   0.201E+02    0.240E+01
DAV:   3    -0.942733654139E+03    0.82905E+01   -0.63451E+01  5248   0.247E+01    0.197E+01
DAV:   4    -0.934742079482E+03    0.79916E+01   -0.49004E+00  5424   0.951E+00    0.138E+01
DAV:   5    -0.930797199235E+03    0.39449E+01   -0.39026E+00  5448   0.955E+00    0.684E+00
DAV:   6    -0.931713294541E+03   -0.91610E+00   -0.11562E+00  5088   0.575E+00    0.825E+00
DAV:   7    -0.930084817692E+03    0.16285E+01   -0.25749E+00  5056   0.160E+01    0.272E+00
DAV:   8    -0.930112612750E+03   -0.27795E-01   -0.11329E+00  5056   0.652E+00    0.908E-01
DAV:   9    -0.930139753143E+03   -0.27140E-01   -0.96918E-02  5680   0.205E+00    0.144E+00
DAV:  10    -0.930092572794E+03    0.47180E-01   -0.38017E-02  5192   0.184E+00    0.285E-01
DAV:  11    -0.930095344384E+03   -0.27716E-02   -0.26372E-02  5328   0.421E-01    0.157E-01
DAV:  12    -0.930095447116E+03   -0.10273E-03   -0.22346E-03  5328   0.299E-01    0.128E-01
DAV:  13    -0.930095049129E+03    0.39799E-03   -0.41312E-04  4696   0.166E-01    0.101E-01
DAV:  14    -0.930094820415E+03    0.22871E-03   -0.16794E-03  4680   0.149E-01    0.596E-02
DAV:  15    -0.930095040213E+03   -0.21980E-03   -0.69788E-04  5192   0.132E-01    0.106E-01
DAV:  16    -0.930095085748E+03   -0.45536E-04   -0.11973E-04  3916   0.532E-02    0.889E-02
DAV:  17    -0.930095212809E+03   -0.12706E-03   -0.16222E-04  3648   0.111E-01    0.306E-02
DAV:  18    -0.930095414886E+03   -0.20208E-03   -0.24534E-04  4572   0.455E-02    0.114E-02
DAV:  19    -0.930095500441E+03   -0.85555E-04   -0.13877E-05  2528   0.283E-02    0.115E-02
DAV:  20    -0.930095897009E+03   -0.39657E-03   -0.42303E-05  3008   0.371E-02    0.492E-03
DAV:  21    -0.930096095938E+03   -0.19893E-03   -0.28184E-05  2800   0.344E-02    0.861E-03
DAV:  22    -0.930096322744E+03   -0.22681E-03   -0.44762E-05  2944   0.303E-02    0.548E-03
DAV:  23    -0.930096599349E+03   -0.27660E-03   -0.68844E-05  3272   0.298E-02    0.639E-03
DAV:  24    -0.930096654384E+03   -0.55035E-04   -0.94679E-06  2460   0.316E-02    0.447E-03
DAV:  25    -0.930096747788E+03   -0.93404E-04   -0.11575E-05  2608   0.285E-02    0.581E-03
DAV:  26    -0.930096782208E+03   -0.34420E-04   -0.11110E-05  2500   0.281E-02    0.275E-03
DAV:  27    -0.930096805685E+03   -0.23476E-04   -0.10055E-05  2392   0.182E-02    0.163E-03
DAV:  28    -0.930096818229E+03   -0.12544E-04   -0.65070E-06  2232   0.277E-02
   1 F= -.93009682E+03 E0= -.93009682E+03  d E =-.108070E-13

  FREE ENERGIE OF THE ION-ELECTRON SYSTEM (eV)
  ---------------------------------------------------
  free  energy   TOTEN  =      -930.09681823 eV

  energy  without entropy=     -930.09681823  energy(sigma->0) =     -930.09681823

 POSITION                                       TOTAL-FORCE (eV/Angst)
 -----------------------------------------------------------------------------------
     -0.19859     13.81428      9.19523        -0.028524      0.003971      0.008144
      2.73849     15.50860     10.30940         0.002071      0.026516     -0.014296
      5.64094     10.65651     10.90251         0.004306      0.011288     -0.012533
      1.48921      5.05230     12.53503        -0.011911      0.004541      0.008386
      4.49452      0.06177     12.68706         0.052700      0.042266      0.080939
      1.31129      1.73617     13.89657        -0.028665      0.009754      0.070541
      4.85155     13.45834     16.70362         0.028665     -0.009754     -0.070541
      1.66832     15.13274     17.91312        -0.052700     -0.042266     -0.080939
      4.67363     10.14221     18.06515         0.011911     -0.004541     -0.008386
      0.52190      4.53800     19.69767        -0.004306     -0.011288      0.012533
      2.86184     16.34283     20.29079        -0.002071     -0.026516      0.014296
      0.22564      1.38023     21.40495         0.028524     -0.003971     -0.008144
      2.19801      8.58892     11.25583         0.029627      0.057818     -0.066608
      4.89397      7.04348     12.33327         0.003149      0.046093     -0.079435
      1.26887      8.15103     18.26691        -0.003149     -0.046093      0.079435
      3.96483      6.60559     19.34435        -0.029627     -0.057818      0.066608
      0.35320     12.70593      7.36186         0.030900     -0.003141      0.032060
      3.72481     14.26715      8.63033         0.001429     -0.018375      0.003465
      0.59882      9.47553      9.26275        -0.049343     -0.022999      0.053657
      0.63694     15.91774      9.54159         0.048578     -0.026885     -0.026806
      3.97842      7.47659     10.10936        -0.016645      0.020555      0.037747
      4.15326      0.95130     10.60997        -0.016981     -0.048280      0.001888
      0.81054      6.32690     10.78749        -0.018758      0.014212     -0.029944
      3.36254     10.94611     10.94552        -0.010507      0.024853     -0.032106
      0.24424     12.80761     11.20027         0.024706     -0.001161      0.002732
      0.76065      2.93166     12.03119         0.007670      0.018745     -0.007078
      3.06713     14.62669     12.38062         0.003183     -0.025333      0.007532
      3.75417      4.77541     12.57322        -0.016812     -0.067989      0.098315
      0.15806      9.47139     12.73577        -0.003392     -0.004669     -0.173364
     -0.08331     16.31590     13.39960        -0.021559     -0.026410      0.002974
      3.13986      8.26004     13.48209        -0.013858     -0.024438     -0.023499
      0.38086      6.13885     14.23208         0.028420     -0.022545      0.042121
      3.52970      1.24372     14.40057        -0.002430     -0.021894     -0.053144
      5.28498     12.48011     14.75615        -0.014562      0.052871      0.019202
      0.87787      2.71440     15.84403         0.014562     -0.052871     -0.019202
      2.63314     13.95078     16.19961         0.002430      0.021894      0.053144
      5.78198      9.05566     16.36810        -0.028420      0.022545     -0.042121
      3.02299      6.93447     17.11809         0.013858      0.024438      0.023499
     -0.45214     15.53553     17.20058         0.021559      0.026410     -0.002974
     -0.13101      5.72312     17.86441         0.003392      0.004669      0.173364
      2.40868     10.41910     18.02696         0.016812      0.067989     -0.098315
      3.09571      0.56782     18.21957        -0.003183      0.025333     -0.007532
      5.40219     12.26285     18.56899        -0.007670     -0.018745      0.007078
      5.91861      2.38689     19.39991        -0.024706      0.001161     -0.002732
      2.80030      4.24840     19.65466         0.010507     -0.024853      0.032106
      5.35230      8.86760     19.81269         0.018758     -0.014212      0.029944
      2.00958     14.24321     19.99021         0.016981      0.048280     -0.001888
      2.18442      7.71792     20.49082         0.016645     -0.020555     -0.037747
      4.96340     15.93370     21.05859        -0.048578      0.026885      0.026806
      5.56402      5.71898     21.33743         0.049343      0.022999     -0.053657
      2.43803      0.92736     21.96985        -0.001429      0.018375     -0.003465
      5.80964      2.48858     23.23832        -0.030900      0.003141     -0.032060
      2.66882     11.27964      8.14627        -0.018154      0.033339      0.055405
      1.54555     11.03019     15.18864         0.000876     -0.049733      0.042819
      4.61729      4.16432     15.41154        -0.000876      0.049733     -0.042819
      3.49402      3.91487     22.45391         0.018154     -0.033339     -0.055405
 -----------------------------------------------------------------------------------
    total drift:                                0.000024     -0.000035     -0.000015
```

The slab's point 2, which is its lowest:

```
       N       E                     dE             d eps       ncg     rms          rms(c)
DAV:   1    -0.929760536368E+03   -0.92976E+03   -0.59265E+01  4368   0.298E+01    0.100E+00
DAV:   2    -0.930081948741E+03   -0.32141E+00   -0.23752E+00  4452   0.517E+00    0.447E-01
DAV:   3    -0.930100750759E+03   -0.18802E-01   -0.18030E-01  5168   0.186E+00    0.384E-01
DAV:   4    -0.930102306155E+03   -0.15554E-02   -0.17236E-02  5160   0.528E-01    0.266E-01
DAV:   5    -0.930103322282E+03   -0.10161E-02   -0.51685E-03  4832   0.226E-01    0.698E-02
DAV:   6    -0.930103610412E+03   -0.28813E-03   -0.13169E-03  4960   0.113E-01    0.552E-02
DAV:   7    -0.930103600579E+03    0.98328E-05   -0.12647E-04  4280   0.452E-02
   1 F= -.93010360E+03 E0= -.93010360E+03  d E =-.789597E-15

  FREE ENERGIE OF THE ION-ELECTRON SYSTEM (eV)
  ---------------------------------------------------
  free  energy   TOTEN  =      -930.10360058 eV

  energy  without entropy=     -930.10360058  energy(sigma->0) =     -930.10360058

 POSITION                                       TOTAL-FORCE (eV/Angst)
 -----------------------------------------------------------------------------------
     -0.19109     13.80964      9.21792         0.006874     -0.005903     -0.002190
      2.74665     15.49918     10.31460         0.003983     -0.003637     -0.004002
      5.63788     10.66324     10.91122        -0.004291      0.013833      0.003386
      1.48921      5.05230     12.53503        -0.015792      0.049503     -0.007589
      4.49452      0.06177     12.68706         0.052878      0.016003      0.107539
      1.31129      1.73617     13.89657        -0.029800      0.020825      0.059863
      4.85155     13.45834     16.70362         0.029800     -0.020825     -0.059863
      1.66832     15.13274     17.91312        -0.052878     -0.016003     -0.107539
      4.67363     10.14221     18.06515         0.015792     -0.049503      0.007589
      0.52496      4.53127     19.68897         0.004291     -0.013833     -0.003386
      2.85369     16.35225     20.28559        -0.003983      0.003637      0.004002
      0.21814      1.38486     21.38226        -0.006874      0.005903      0.002190
      2.19872      8.60631     11.25099         0.005768     -0.026663      0.011296
      4.89488      7.05001     12.32475        -0.002098     -0.000209      0.008122
      1.26796      8.14450     18.27543         0.002098      0.000209     -0.008122
      3.96412      6.58820     19.34920        -0.005768      0.026663     -0.011296
      0.37009     12.68925      7.39567        -0.005340      0.022478     -0.005885
      3.73638     14.25182      8.64366         0.002972     -0.007185      0.000271
      0.58227      9.47360      9.27212         0.006846      0.003852     -0.003435
      0.65472     15.91187      9.53348        -0.001610     -0.014358     -0.002884
      3.97689      7.49687     10.10617        -0.004777     -0.005087     -0.000569
      4.16202      0.93849     10.60487        -0.012341      0.023092     -0.003667
      0.81130      6.32913     10.78517        -0.007658      0.010556      0.007198
      3.35940     10.96723     10.96335        -0.004521      0.003765      0.016954
      0.25182     12.80728     11.22486         0.017037     -0.007632     -0.025990
      0.76494      2.93287     12.02937        -0.005862     -0.019356      0.002824
      3.06058     14.62543     12.39120         0.016461      0.011248     -0.010682
      3.75417      4.77541     12.57322        -0.001074     -0.020657      0.079099
      0.15806      9.47139     12.73577        -0.005329     -0.016659     -0.123777
     -0.08331     16.31590     13.39960        -0.023767     -0.027052      0.003632
      3.13986      8.26004     13.48209        -0.023753     -0.018503     -0.068832
      0.38086      6.13885     14.23208         0.015996     -0.014913      0.021404
      3.52970      1.24372     14.40057         0.000971     -0.018175     -0.063001
      5.28498     12.48011     14.75615        -0.017530      0.057312      0.028527
      0.87787      2.71440     15.84403         0.017530     -0.057312     -0.028527
      2.63314     13.95078     16.19961        -0.000971      0.018175      0.063001
      5.78198      9.05566     16.36810        -0.015996      0.014913     -0.021404
      3.02299      6.93447     17.11809         0.023753      0.018503      0.068832
     -0.45214     15.53553     17.20058         0.023767      0.027052     -0.003632
     -0.13101      5.72312     17.86441         0.005329      0.016659      0.123777
      2.40868     10.41910     18.02696         0.001074      0.020657     -0.079099
      3.10226      0.56908     18.20898        -0.016461     -0.011248      0.010682
      5.39790     12.26164     18.57082         0.005862      0.019356     -0.002824
      5.91102      2.38723     19.37532        -0.017037      0.007632      0.025990
      2.80344      4.22728     19.63683         0.004521     -0.003765     -0.016954
      5.35154      8.86538     19.81501         0.007658     -0.010556     -0.007198
      2.00082     14.25601     19.99531         0.012341     -0.023092      0.003667
      2.18595      7.69764     20.49402         0.004777      0.005087      0.000569
      4.94562     15.93956     21.06671         0.001610      0.014358      0.002884
      5.58057      5.72090     21.32806        -0.006846     -0.003852      0.003435
      2.42646      0.94269     21.95652        -0.002972      0.007185     -0.000271
      5.79275      2.50526     23.20451         0.005340     -0.022478      0.005885
      2.67944     11.27183      8.17425        -0.006285      0.006516      0.005917
      1.54555     11.03019     15.18864         0.001521     -0.061419      0.046112
      4.61729      4.16432     15.41154        -0.001521      0.061419     -0.046112
      3.48341      3.92268     22.42593         0.006285     -0.006516     -0.005917
 -----------------------------------------------------------------------------------
    total drift:                                0.001106      0.004494      0.000356
```

The whole job in r²SCAN+rVV10, with the crystal's run, took 80 minutes on a machine with 16 CPU cores. For each point the relaxation's driver returned the following. Its force is the largest on a free atom, after the crystal's are taken off.

| Point | Energy (eV) | Work added back (eV) | Largest force (eV/Å) | Surface energy (J/m²) | Expected further fall (J/m²) | Electronic cycles |
| --- | --- | --- | --- | --- | --- | --- |
| 1 | −930.0968 | −0.0043 | 0.101 | 0.1654 | 0.0008 | 28 |
| 2 | −930.1036 | −0.0080 | 0.028 | 0.1646 | 0.0001 | 7 |

At the lowest point, γ = (E_slab + W − N e_crystal)/2A = (−930.1036 + (−0.0080) − 56 × (−16.64662))/(2 × 102.20) = 0.01027 eV/Å², or 0.165 J/m². PET-MAD gave 0.181. The largest force on a held atom is 0.13 eV/Å. The relaxation ends here, since the forces on free atoms are under 0.04 eV/Å.

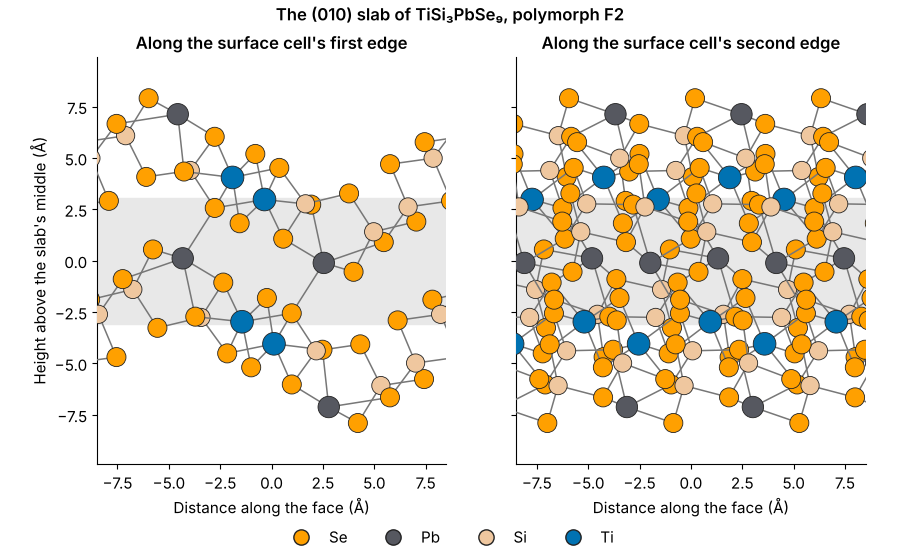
The (010) slab at its lowest point in DFT, seen edge on from two directions, with vacuum above and below. The grey band spans the atoms that were held where the crystal has them.

To test the thickness, the same cut is relaxed in PET-MAD with more repeats and a deeper skin of free atoms, in the cut's own symmetry. It returned:

| Atoms | Thickness (Å) | Energy (eV) | Crystal's energy per atom (eV) | γ (J/m²) |
| --- | --- | --- | --- | --- |
| 56 | 15.90 | −294.6718 | −5.303224 | 0.1810 |
| 112 | 30.47 | −591.6900 | −5.303224 | 0.1780 |
| 168 | 45.04 | −888.6761 | −5.303224 | 0.1776 |

To test the mesh, the first point is run again on 5×3×1, with the crystal on 5×3×2. The crystal's energy and then the slab's:

```
  FREE ENERGIE OF THE ION-ELECTRON SYSTEM (eV)
  ---------------------------------------------------
  free  energy   TOTEN  =      -932.21714588 eV

  energy  without entropy=     -932.21714588  energy(sigma->0) =     -932.21714588

  FREE ENERGIE OF THE ION-ELECTRON SYSTEM (eV)
  ---------------------------------------------------
  free  energy   TOTEN  =      -930.10185591 eV

  energy  without entropy=     -930.10185591  energy(sigma->0) =     -930.10185591
```

With −0.0052 eV of work added back, they give 0.1654 J/m² against 0.1654, a change of 0.0000.

Once relaxed it has Se outermost. The atom that moved most is Pb 53, by 0.17 Å. The atoms are numbered in the order of VASP's output. In the table x and y lie in the face and z is the height above the slab's middle, all in Å. The move is from the atom's place in the crystal, and a positive outward move is away from the middle. Neighbours are counted out to the bonds' cutoffs.

| Atom | x | y | z | Move | Outward | Neighbours in the crystal, as cut and relaxed |
| --- | --- | --- | --- | --- | --- | --- |
| Si 1 | −0.191 | 13.810 | −6.082 | 0.029 | −0.024 | 4, 4, 4 |
| Si 2 | 2.747 | 15.499 | −4.985 | 0.018 | −0.010 | 4, 4, 4 |
| Si 3 | 5.638 | 10.663 | −4.389 | 0.031 | +0.013 | 4, 4, 4 |
| Si 4 | 1.489 | 5.052 | −2.765 | held |  | 4, 4, 4 |
| Si 5 | 4.495 | 0.062 | −2.613 | held |  | 4, 4, 4 |
| Si 6 | 1.311 | 1.736 | −1.404 | held |  | 4, 4, 4 |
| Si 7 | 4.852 | 13.458 | 1.404 | held |  | 4, 4, 4 |
| Si 8 | 1.668 | 15.133 | 2.613 | held |  | 4, 4, 4 |
| Si 9 | 4.674 | 10.142 | 2.765 | held |  | 4, 4, 4 |
| Si 10 | 0.525 | 4.531 | 4.389 | 0.031 | +0.013 | 4, 4, 4 |
| Si 11 | 2.854 | 16.352 | 4.985 | 0.018 | −0.010 | 4, 4, 4 |
| Si 12 | 0.218 | 1.385 | 6.082 | 0.029 | −0.024 | 4, 4, 4 |
| Ti 13 | 2.199 | 8.606 | −4.049 | 0.075 | +0.001 | 6, 6, 6 |
| Ti 14 | 4.895 | 7.050 | −2.975 | 0.027 | +0.026 | 6, 6, 6 |
| Ti 15 | 1.268 | 8.145 | 2.975 | 0.027 | +0.026 | 6, 6, 6 |
| Ti 16 | 3.964 | 6.588 | 4.049 | 0.075 | +0.001 | 6, 6, 6 |
| Se 17 | 0.370 | 12.689 | −7.904 | 0.089 | −0.046 | 2, 2, 2 |
| Se 18 | 3.736 | 14.252 | −6.656 | 0.021 | −0.007 | 3, 3, 3 |
| Se 19 | 0.582 | 9.474 | −6.028 | 0.039 | +0.021 | 3, 3, 3 |
| Se 20 | 0.655 | 15.912 | −5.767 | 0.024 | −0.023 | 2, 2, 2 |
| Se 21 | 3.977 | 7.497 | −5.194 | 0.022 | +0.004 | 3, 2, 2 |
| Se 22 | 4.162 | 0.938 | −4.695 | 0.014 | +0.005 | 2, 2, 2 |
| Se 23 | 0.811 | 6.329 | −4.515 | 0.046 | +0.020 | 3, 3, 3 |
| Se 24 | 3.359 | 10.967 | −4.337 | 0.036 | −0.035 | 3, 3, 3 |
| Se 25 | 0.252 | 12.807 | −4.075 | 0.027 | −0.014 | 2, 2, 2 |
| Se 26 | 0.765 | 2.933 | −3.271 | 0.010 | −0.010 | 2, 2, 2 |
| Se 27 | 3.061 | 14.625 | −2.909 | 0.010 | −0.010 | 2, 2, 2 |
| Se 28 | 3.754 | 4.775 | −2.727 | held |  | 3, 3, 3 |
| Se 29 | 0.158 | 9.471 | −2.564 | held |  | 4, 4, 4 |
| Se 30 | −0.083 | 16.316 | −1.900 | held |  | 2, 2, 2 |
| Se 31 | 3.140 | 8.260 | −1.818 | held |  | 2, 2, 2 |
| Se 32 | 0.381 | 6.139 | −1.068 | held |  | 3, 3, 3 |
| Se 33 | 3.530 | 1.244 | −0.900 | held |  | 3, 3, 3 |
| Se 34 | 5.285 | 12.480 | −0.544 | held |  | 2, 2, 2 |
| Se 35 | 0.878 | 2.714 | 0.544 | held |  | 2, 2, 2 |
| Se 36 | 2.633 | 13.951 | 0.900 | held |  | 3, 3, 3 |
| Se 37 | 5.782 | 9.056 | 1.068 | held |  | 3, 3, 3 |
| Se 38 | 3.023 | 6.934 | 1.818 | held |  | 2, 2, 2 |
| Se 39 | −0.452 | 15.536 | 1.900 | held |  | 2, 2, 2 |
| Se 40 | −0.131 | 5.723 | 2.564 | held |  | 4, 4, 4 |
| Se 41 | 2.409 | 10.419 | 2.727 | held |  | 3, 3, 3 |
| Se 42 | 3.102 | 0.569 | 2.909 | 0.010 | −0.010 | 2, 2, 2 |
| Se 43 | 5.398 | 12.262 | 3.271 | 0.010 | −0.010 | 2, 2, 2 |
| Se 44 | 5.911 | 2.387 | 4.075 | 0.027 | −0.014 | 2, 2, 2 |
| Se 45 | 2.803 | 4.227 | 4.337 | 0.036 | −0.035 | 3, 3, 3 |
| Se 46 | 5.352 | 8.865 | 4.515 | 0.046 | +0.020 | 3, 3, 3 |
| Se 47 | 2.001 | 14.256 | 4.695 | 0.014 | +0.005 | 2, 2, 2 |
| Se 48 | 2.186 | 7.698 | 5.194 | 0.022 | +0.004 | 3, 2, 2 |
| Se 49 | 4.946 | 15.940 | 5.767 | 0.024 | −0.023 | 2, 2, 2 |
| Se 50 | 5.581 | 5.721 | 6.028 | 0.039 | +0.021 | 3, 3, 3 |
| Se 51 | 2.426 | 0.943 | 6.656 | 0.021 | −0.007 | 3, 3, 3 |
| Se 52 | 5.793 | 2.505 | 7.904 | 0.089 | −0.046 | 2, 2, 2 |
| Pb 53 | 2.679 | 11.272 | −7.126 | 0.169 | −0.160 | 5, 4, 4 |
| Pb 54 | 1.546 | 11.030 | −0.111 | held |  | 5, 5, 5 |
| Pb 55 | 4.617 | 4.164 | 0.111 | held |  | 5, 5, 5 |
| Pb 56 | 3.483 | 3.923 | 7.126 | 0.169 | −0.160 | 5, 4, 4 |

These are the cut slab's bonds that have an atom within 2 Å of the outermost ones, with the same pairs of atoms after relaxing.

| Bond | Count | Mean and range as cut (Å) | Relaxed (Å) |
| --- | --- | --- | --- |
| Pb–Se | 8 | 3.016 (2.81 to 3.23) | 2.969 (2.82 to 3.20) |
| Si–Se | 12 | 2.285 (2.21 to 2.32) | 2.286 (2.21 to 2.32) |
| Ti–Se | 2 | 2.667 (2.67) | 2.698 (2.70) |

The surface stress f is the face's pull on the crystal along it. VASP printed these stresses for the slab's lowest point and then for the crystal, where a negative one is tension. x and y are those of the coordinates above, in which the surface cell's edges are (6.136, 0.000) and (−0.563, 16.657) Å.

```
  Direction    XX          YY          ZZ          XY          YZ          ZX
  in kB      -1.13347    -1.54244    -0.57121    -0.16103    -0.23250     0.11672

  Direction    XX          YY          ZZ          XY          YZ          ZX
  in kB      -1.23355    -0.96001    -1.04829    -0.05185     0.00381     0.02754
```

With the slab's cell of 3127.4 Å³, and the 1489.1 Å³ that its atoms fill in the crystal, f = −0.01 (σ_slab V_slab − σ_crystal V_crystal)/2A in N/m. So f_xx = −0.01 × (−1.133 × 3127.4 − (−1.234) × 1489.1)/(2 × 102.20) = 0.08 N/m, and likewise f_yy = 0.17 and f_xy = 0.02. Its principal values are 0.08 and 0.17 N/m. A positive value means that the face would shrink, and each is the mean of the slab's two sides.

At point 1, one step from the lowest, the slab's stress was:

```
  Direction    XX          YY          ZZ          XY          YZ          ZX
  in kB      -1.23269    -1.72115    -0.80661    -0.12079    -0.30331     0.21111
```

That step changes a principal value by at most 0.02 N/m.

At the starting geometry the slab's stress and the crystal's on the finer mesh were:

```
  Direction    XX          YY          ZZ          XY          YZ          ZX
  in kB      -1.23282    -1.72343    -0.79540    -0.13130    -0.29652     0.20951

  Direction    XX          YY          ZZ          XY          YZ          ZX
  in kB      -1.24879    -0.98125    -1.03085    -0.07995     0.01279     0.02219
```

There f_xx, f_yy and f_xy are 0.10, 0.19 and 0.01 N/m on the usual mesh, and 0.10, 0.19 and 0.01 on the finer. The largest change of a principal value is 0.00 N/m.

The error bar of this face's principal stresses, in N/m, is 0.025 for the last step and 0.001 for the mesh, which combine as √(0.025² + 0.001²) = 0.025. It leaves out the thickness and the held atoms.

By Tersoff and Hamann's rule, an STM's current follows the density of the states between the Fermi level and the bias, at the tip. The tip is set to follow the density that those states have on average 2.5 Å above the outermost atom, or 8 times their largest near 5 Å if that is more. From VASP's partial densities the program returned:

| States | Window on the slab's zero (eV) | Levels in it | Density followed (e/Å³) | Lowest and highest tip (Å) | Corrugation (Å) |
| --- | --- | --- | --- | --- | --- |
| filled | −2.23 to −1.72 | 34 | 1.13e−05 | −1.84 and 3.41 | at least 5.25 |
| empty | −0.83 to −0.32 | 36 | 9.91e−06 | −1.84 and 3.17 | at least 5.01 |

The tip is kept between −2.0 and 5 Å. An image that rests on few levels depends on the k-mesh. A crystal with a gap would have to be doped, or be a thin film on a conductor, to be imaged.

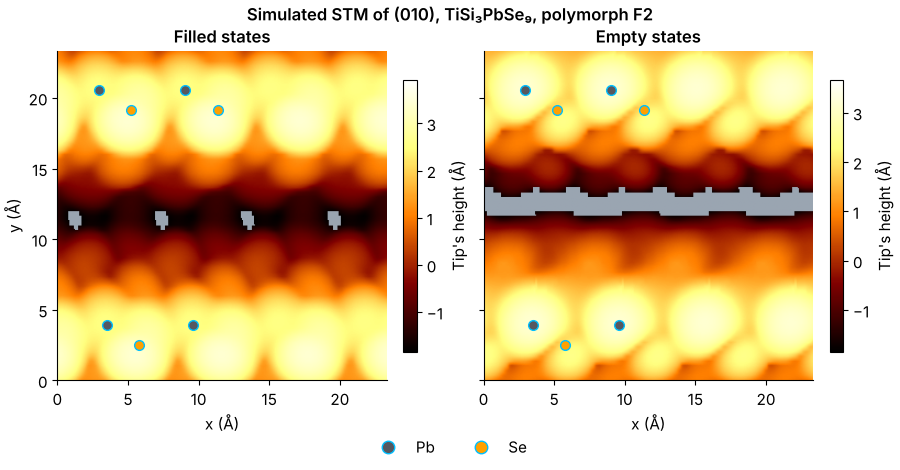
The (010) slab's upper side in a simulated constant-current STM, from its filled and empty states within 0.5 eV of the gap. Heights are from the outermost atom, and the atoms within 1.2 Å of that are marked in the left half. In the grey areas the tip came within 1.5 Å of an atom, or within 0.15 Å of its lowest allowed height, before it reached that current, and gaps of under about 1 Å between such areas are grey too.

#### The (011) face

The slab has 56 atoms in 1 repeat of the crystal, and as cut is 12.0 Å thick between its outermost atoms, with 14.7 Å of vacuum. Its surface cell is 6.136 by 21.052 Å at 89.9°, with an area of 129.17 Å², and its k-mesh is 4×1×1. The cut breaks 2 Si–Se bonds and 4 Pb–Se bonds in each surface cell. For speed the projectors are applied in real space, here and in the crystal's run. A symmetry turns one side into the other, so the slab has no dipole. The 22 atoms nearest the middle are held.

The crystal itself is calculated first, in a cell with the same surface vectors and a 4×1×2 mesh, so that errors of the mesh cancel. VASP printed:

```
  FREE ENERGIE OF THE ION-ELECTRON SYSTEM (eV)
  ---------------------------------------------------
  free  energy   TOTEN  =      -932.20874087 eV

  energy  without entropy=     -932.20874087  energy(sigma->0) =     -932.20874087

 POSITION                                       TOTAL-FORCE (eV/Angst)
 -----------------------------------------------------------------------------------
      3.41705      8.26936      8.53609        -0.000859      0.000774      0.003036
      2.25788     26.80236      7.65038         0.001286     -0.000655      0.001708
      6.36829     10.26206      8.16410        -0.002781      0.003621      0.000048
      5.44111     24.75668      7.93629         0.002321     -0.010456     -0.000341
      5.26318     23.30554     11.21420        -0.002513      0.002360     -0.006001
      0.53022     11.32164      4.75102         0.004989     -0.008577      0.002730
      4.49452      3.27833      2.78067        -0.001286      0.000655     -0.001708
      3.33535     21.81133      1.89496         0.000859     -0.000774     -0.003036
      1.31129      5.32401      2.49475        -0.002321      0.010456      0.000341
      0.38411     19.81863      2.26695         0.002781     -0.003621     -0.000048
      6.22217     18.75905      5.68003        -0.004989      0.008577     -0.002730
      2.07877     15.80422     10.74558         0.002513     -0.002360      0.006001
      1.27285     12.95937      1.20361         0.012522      0.003351      0.013937
      3.97181     12.54559      3.12253        -0.003044     -0.005573     -0.008538
      2.78059     17.53510      7.30852         0.003044      0.005573      0.008538
      5.47954     17.12132      9.22744        -0.012522     -0.003351     -0.013937
      3.02299     11.30571      1.22207        -0.007440     -0.015270     -0.010729
      2.18266     14.17487      3.14295        -0.008709     -0.011994     -0.007553
      2.79560     11.12213      4.93600        -0.002687     -0.015937      0.001219
      2.58845     27.59792      9.76603         0.010981      0.007733      0.007094
      6.00478     10.94795      2.59916         0.007051      0.010296     -0.005172
      5.51296      8.52697      9.38923        -0.014036      0.014975     -0.002259
      3.10047      7.47167      6.42360        -0.007237      0.001983     -0.013620
      2.44221     10.32637      8.87493         0.010906     -0.001797      0.001989
      2.99823     23.47896     10.99500         0.004083     -0.005716     -0.002924
      5.91035      9.57892      6.02505        -0.006094     -0.000145      0.010986
      5.33613     14.52469      1.84375        -0.010266     -0.002356      0.004360
      5.98652     25.19091     10.12075         0.002324     -0.008599     -0.007894
      0.87787      7.37797      3.22332        -0.000638     -0.034742     -0.006510
      5.58175     13.30539      5.10838         0.005083     -0.006598     -0.003900
      6.37153     21.34673     10.74135         0.000734     -0.001001     -0.001895
      3.22269     24.76328      7.23168         0.001687      0.003925      0.000737
      0.88403     17.73451      1.71085        -0.006193     -0.005639     -0.001368
      6.24615      5.54830      6.85731         0.006596      0.005358     -0.014342
      4.56974     15.90582      7.28810         0.008709      0.011994      0.007553
      3.72941     18.77498      9.20898         0.007440      0.015270      0.010729
      4.34372     15.63080     10.96479        -0.004083      0.005716      0.002924
      3.65193     22.60902      4.00745         0.007237     -0.001983      0.013620
      1.41627     15.55600      8.58730         0.010266      0.002356     -0.004360
      0.47919      3.48078      3.57374        -0.006596     -0.005358      0.014342
      4.16394      2.48277      0.66502        -0.010981     -0.007733     -0.007094
      3.52970      5.31741      3.19937        -0.001687     -0.003925     -0.000737
      3.95680     18.95856      5.49505         0.002687      0.015937     -0.001219
      0.76588      4.88978      0.31030        -0.002324      0.008599      0.007894
      0.74762     19.13274      7.83189        -0.007051     -0.010296      0.005172
      0.84205     20.50177      4.40600         0.006094      0.000145     -0.010986
      5.86837     12.34618      8.72020         0.006193      0.005639      0.001368
      0.97042     17.76304     11.21843        -0.000734      0.001001      0.001895
      1.17064     16.77530      5.32267        -0.005083      0.006598      0.003900
      4.31019     19.75432      1.55612        -0.010906      0.001797     -0.001989
      5.87453     22.70272      7.20773         0.000638      0.034742      0.006510
      1.23944     21.55372      1.04182         0.014036     -0.014975      0.002259
      3.53417     12.90536      7.26414         0.003483      0.002018      0.003608
      2.13510     21.95555      8.52342        -0.001126      0.002850      0.001525
      4.61729      8.12514      1.90763         0.001126     -0.002850     -0.001525
      3.21823     17.17533      3.16691        -0.003483     -0.002018     -0.003608
 -----------------------------------------------------------------------------------
    total drift:                                0.000871      0.000143     -0.001083
```

Its 56 atoms have −932.2087 eV, or −16.64658 eV each, and its largest force is 0.035 eV/Å. Those leftover forces are taken off the slab's, and the work that they do is added back to its energy, so that only the face moves the atoms.

The slab's point 1:

```
       N       E                     dE             d eps       ncg     rms          rms(c)
DAV:   1    -0.928370165838E+03   -0.92837E+03   -0.79989E+00  1996   0.975E+00    0.429E+00
DAV:   2    -0.928341742582E+03    0.28423E-01   -0.12698E+00  2600   0.403E+00    0.488E+00
DAV:   3    -0.928374163909E+03   -0.32421E-01   -0.11565E-01  2824   0.127E+00    0.545E+00
DAV:   4    -0.928242587218E+03    0.13158E+00   -0.21635E-01  2320   0.145E+00    0.352E+00
DAV:   5    -0.928250894699E+03   -0.83075E-02   -0.26329E-01  2472   0.114E+00    0.206E+00
DAV:   6    -0.928248015279E+03    0.28794E-02   -0.49243E-02  2388   0.576E-01    0.175E+00
DAV:   7    -0.928243988893E+03    0.40264E-02   -0.91449E-03  2728   0.366E-01    0.124E+00
DAV:   8    -0.928242000822E+03    0.19881E-02   -0.31436E-03  2436   0.211E-01    0.654E-01
DAV:   9    -0.928242169772E+03   -0.16895E-03   -0.44381E-03  2600   0.191E-01    0.428E-01
DAV:  10    -0.928241808806E+03    0.36097E-03   -0.12255E-03  2420   0.131E-01    0.236E-01
DAV:  11    -0.928242060352E+03   -0.25155E-03   -0.75178E-04  2576   0.106E-01    0.441E-02
DAV:  12    -0.928242463606E+03   -0.40325E-03   -0.49566E-04  2192   0.523E-02    0.340E-02
DAV:  13    -0.928242818374E+03   -0.35477E-03   -0.11558E-04  1856   0.490E-02    0.351E-02
DAV:  14    -0.928243176313E+03   -0.35794E-03   -0.14938E-04  1928   0.355E-02    0.443E-02
DAV:  15    -0.928243423674E+03   -0.24736E-03   -0.35708E-05  1392   0.320E-02    0.501E-02
DAV:  16    -0.928243702335E+03   -0.27866E-03   -0.85019E-05  1636   0.352E-02    0.223E-02
DAV:  17    -0.928243810671E+03   -0.10834E-03   -0.15857E-05  1248   0.273E-02    0.153E-02
DAV:  18    -0.928243963675E+03   -0.15300E-03   -0.46632E-05  1504   0.291E-02    0.534E-03
DAV:  19    -0.928244026254E+03   -0.62580E-04   -0.20440E-05  1304   0.297E-02    0.459E-03
DAV:  20    -0.928244083357E+03   -0.57102E-04   -0.33225E-05  1416   0.259E-02    0.132E-02
DAV:  21    -0.928244095735E+03   -0.12378E-04   -0.80126E-06  1152   0.256E-02
   1 F= -.92824410E+03 E0= -.92824410E+03  d E =-.185759E-24

  FREE ENERGIE OF THE ION-ELECTRON SYSTEM (eV)
  ---------------------------------------------------
  free  energy   TOTEN  =      -928.24409573 eV

  energy  without entropy=     -928.24409573  energy(sigma->0) =     -928.24409573

 POSITION                                       TOTAL-FORCE (eV/Angst)
 -----------------------------------------------------------------------------------
      4.20117     12.97770      8.27404         0.016881      0.033893     -0.152512
      3.29974      0.76234     10.03059         0.002265      0.081512      0.006005
      0.38636     19.81433     10.40398        -0.021685      0.078703     -0.006671
      1.29569      5.31912     10.57704         0.002584      0.009708      0.077054
      4.51571      3.26926     10.91510         0.039055      0.027542      0.047440
      0.53022     11.32164     12.88840        -0.072216     -0.082802     -0.228141
      0.08638     18.75905     13.81741         0.072216      0.082802      0.228141
      2.20964      5.75982     15.79072        -0.039055     -0.027542     -0.047440
      5.42965      3.70996     16.12878        -0.002584     -0.009708     -0.077054
      0.23025     10.26636     16.30183         0.021685     -0.078703      0.006671
      3.42561      8.26674     16.67522        -0.002265     -0.081512     -0.006005
      2.55122     17.10299     18.43178        -0.016881     -0.033893      0.152512
      1.17047     12.98080      9.13534         0.020221     -0.063722      0.075003
      3.97181     12.54559     11.25991        -0.008199      0.151856      0.933635
      2.78059     17.53510     15.44590         0.008199     -0.151856     -0.933635
      5.58193     17.09989     17.57048        -0.020221      0.063722     -0.075003
      5.91129     12.00258      7.22287        -0.060753      0.191530      0.025124
      2.50645     14.17476      7.40449         0.159378     -0.138279      0.016205
      0.63880      5.24576      8.44733        -0.026623     -0.028864     -0.048918
      4.16048      2.49192      8.80164        -0.009504     -0.018407      0.016062
      1.19923      0.51602      9.19382         0.065539     -0.054978      0.005159
      3.02244     11.23381      9.31134        -0.028348      0.036487     -0.019249
      4.31496     19.76453      9.67525        -0.007780     -0.043559     -0.004213
      0.89042     17.72862      9.83218         0.035062     -0.049736     -0.035029
      5.27395     14.33391      9.79063        -0.073581      0.017517      0.027381
      6.02669     10.89156     10.73803         0.012824      0.135029      0.026494
      2.18266     14.17487     11.28033        -0.030683     -0.266221     -0.482115
      3.52970      5.31741     11.33675         0.064773     -0.139029     -0.229915
      0.87787      7.37797     11.36071        -0.264230      0.102571      0.157587
      0.47919      3.48078     11.71112         0.206298      0.031835      0.132863
      3.62487      1.55740     12.14484         0.036437      0.039985     -0.074644
      0.84205     20.50177     12.54338        -0.029436     -0.082187     -0.079903
      2.79560     11.12213     13.07338         0.071155     -0.002490     -0.138015
      5.58175     13.30539     13.24576        -0.100251     -0.000701     -0.153833
      1.17064     16.77530     13.46006         0.100251      0.000701      0.153833
      3.95680     18.95856     13.63243        -0.071155      0.002490      0.138015
      5.91035      9.57892     14.16243         0.029436      0.082187      0.079903
      3.10047      7.47167     14.56098        -0.036437     -0.039985      0.074644
      0.11036      5.54830     14.99469        -0.206298     -0.031835     -0.132863
      5.84748      1.65111     15.34511         0.264230     -0.102571     -0.157587
      3.19564      3.71167     15.36907        -0.064773      0.139029      0.229915
      4.56974     15.90582     15.42549         0.030683      0.266221      0.482115
      0.72570     19.18913     15.96779        -0.012824     -0.135029     -0.026494
      1.47844     15.74678     16.91519         0.073581     -0.017517     -0.027381
      5.86197     12.35207     16.87364        -0.035062      0.049736      0.035029
      2.43743     10.31616     17.03057         0.007780      0.043559      0.004213
      3.72995     18.84688     17.39447         0.028348     -0.036487      0.019249
      5.52611      8.51305     17.51200        -0.065539      0.054978     -0.005159
      2.56486      6.53716     17.90418         0.009504      0.018407     -0.016062
      6.08654      3.78332     18.25848         0.026623      0.028864      0.048918
      4.24595     15.90593     19.30133        -0.159378      0.138279     -0.016205
      0.84110     18.07811     19.48295         0.060753     -0.191530     -0.025124
      5.04570      7.21747      9.45471         0.024819     -0.053702      0.011799
      3.21823     17.17533     11.30430        -0.092389     -0.020764     -0.019989
      3.53417     12.90536     15.40152         0.092389      0.020764      0.019989
      1.67964      1.81161     17.25110        -0.024819      0.053702     -0.011799
 -----------------------------------------------------------------------------------
    total drift:                               -0.002053      0.000100      0.000474
```

The slab's point 2, which is its lowest:

```
       N       E                     dE             d eps       ncg     rms          rms(c)
DAV:   1    -0.925774123323E+03   -0.92577E+03   -0.20863E+02  2116   0.602E+01    0.303E+00
DAV:   2    -0.928124467296E+03   -0.23503E+01   -0.19786E+01  2192   0.128E+01    0.133E+00
DAV:   3    -0.928270966284E+03   -0.14650E+00   -0.14323E+00  2752   0.489E+00    0.110E+00
DAV:   4    -0.928276966917E+03   -0.60006E-02   -0.75388E-02  2512   0.105E+00    0.844E-01
DAV:   5    -0.928286469817E+03   -0.95029E-02   -0.48649E-02  2464   0.721E-01    0.192E-01
DAV:   6    -0.928288856823E+03   -0.23870E-02   -0.18633E-02  2504   0.317E-01    0.177E-01
DAV:   7    -0.928288666000E+03    0.19082E-03   -0.15199E-03  2516   0.140E-01    0.136E-01
DAV:   8    -0.928288509372E+03    0.15663E-03   -0.12142E-03  2488   0.113E-01    0.526E-02
DAV:   9    -0.928288614087E+03   -0.10472E-03   -0.73512E-04  2176   0.587E-02    0.274E-02
DAV:  10    -0.928288648001E+03   -0.33914E-04   -0.88404E-05  1980   0.376E-02    0.127E-02
DAV:  11    -0.928288688173E+03   -0.40173E-04   -0.42328E-05  1408   0.261E-02    0.937E-03
DAV:  12    -0.928288720127E+03   -0.31954E-04   -0.12218E-05  1196   0.281E-02    0.414E-03
DAV:  13    -0.928288759627E+03   -0.39500E-04   -0.27729E-05  1364   0.238E-02    0.385E-03
DAV:  14    -0.928288784684E+03   -0.25057E-04   -0.97718E-06  1120   0.252E-02    0.267E-03
DAV:  15    -0.928288805833E+03   -0.21149E-04   -0.80137E-06  1136   0.211E-02    0.164E-03
DAV:  16    -0.928288833027E+03   -0.27194E-04   -0.11003E-05  1200   0.223E-02    0.218E-03
DAV:  17    -0.928288848693E+03   -0.15666E-04   -0.93679E-06  1120   0.228E-02
   1 F= -.92828885E+03 E0= -.92828885E+03  d E =-.676924E-36

  FREE ENERGIE OF THE ION-ELECTRON SYSTEM (eV)
  ---------------------------------------------------
  free  energy   TOTEN  =      -928.28884869 eV

  energy  without entropy=     -928.28884869  energy(sigma->0) =     -928.28884869

 POSITION                                       TOTAL-FORCE (eV/Angst)
 -----------------------------------------------------------------------------------
      4.21846     13.06249      8.27261         0.001592      0.002347      0.006125
      3.32117      0.76524     10.02890         0.006533     -0.001425     -0.002061
      0.40264     19.81900     10.39595         0.005945     -0.015332     -0.001868
      1.29668      5.31757     10.58350        -0.003924      0.012380     -0.007612
      4.51910      3.27222     10.92385        -0.005052     -0.000972     -0.005318
      0.53022     11.32164     12.88840        -0.054339     -0.024793     -0.244647
      0.08638     18.75905     13.81741         0.054339      0.024793      0.244647
      2.20625      5.75686     15.78197         0.005052      0.000972      0.005318
      5.42866      3.71151     16.12231         0.003924     -0.012380      0.007612
      0.21397     10.26169     16.30987        -0.005945      0.015332      0.001868
      3.40417      8.26383     16.67692        -0.006533      0.001425      0.002061
      2.53394     17.01820     18.43321        -0.001592     -0.002347     -0.006125
      1.18564     13.03444      9.15468         0.015374      0.012685     -0.014963
      3.97181     12.54559     11.25991         0.055345      0.136062      0.875526
      2.78059     17.53510     15.44590        -0.055345     -0.136062     -0.875526
      5.56675     17.04625     17.55114        -0.015374     -0.012685      0.014963
      5.93285     12.19951      7.16908         0.082112      0.005317      0.003973
      2.52702     14.22007      7.40317        -0.048198      0.033057      0.013454
      0.64504      5.22099      8.44788        -0.001854      0.000490      0.010569
      4.18319      2.49401      8.80726        -0.009583     -0.006044     -0.002341
      1.22786      0.51034      9.18375        -0.003465     -0.016141      0.000351
      3.04254     11.28603      9.27524         0.008336     -0.018803      0.001057
      4.33280     19.76004      9.67550        -0.019624      0.022373     -0.009587
      0.92600     17.73971      9.80140        -0.031318     -0.004259      0.026649
      5.26526     14.37043      9.84458        -0.033049     -0.005837     -0.010189
      6.04038     10.93183     10.72329        -0.008192      0.010806     -0.012570
      2.18266     14.17487     11.28033        -0.084639     -0.161710     -0.416797
      3.52970      5.31741     11.33675         0.081313     -0.127238     -0.194725
      0.87787      7.37797     11.36071        -0.276044      0.084706      0.126453
      0.47919      3.48078     11.71112         0.267871      0.003951      0.216860
      3.62487      1.55740     12.14484         0.043798      0.043074     -0.040258
      0.84205     20.50177     12.54338        -0.004380     -0.064389     -0.067507
      2.79560     11.12213     13.07338         0.078587      0.002829     -0.157152
      5.58175     13.30539     13.24576        -0.088814     -0.018750     -0.061827
      1.17064     16.77530     13.46006         0.088814      0.018750      0.061827
      3.95680     18.95856     13.63243        -0.078587     -0.002829      0.157152
      5.91035      9.57892     14.16243         0.004380      0.064389      0.067507
      3.10047      7.47167     14.56098        -0.043798     -0.043074      0.040258
      0.11036      5.54830     14.99469        -0.267871     -0.003951     -0.216860
      5.84748      1.65111     15.34511         0.276044     -0.084706     -0.126453
      3.19564      3.71167     15.36907        -0.081313      0.127238      0.194725
      4.56974     15.90582     15.42549         0.084639      0.161710      0.416797
      0.71201     19.14886     15.98253         0.008192     -0.010806      0.012570
      1.48714     15.71026     16.86124         0.033049      0.005837      0.010189
      5.82639     12.34098     16.90441         0.031318      0.004259     -0.026649
      2.41959     10.32065     17.03032         0.019624     -0.022373      0.009587
      3.70986     18.79466     17.43057        -0.008336      0.018803     -0.001057
      5.49749      8.51874     17.52207         0.003465      0.016141     -0.000351
      2.54215      6.53507     17.89856         0.009583      0.006044      0.002341
      6.08030      3.80808     18.25794         0.001854     -0.000490     -0.010569
      4.22538     15.86062     19.30265         0.048198     -0.033057     -0.013454
      0.81955     17.88118     19.53674        -0.082112     -0.005317     -0.003973
      5.05429      7.19069      9.44463        -0.002864     -0.002111     -0.004719
      3.21823     17.17533     11.30430        -0.074411     -0.036088     -0.012648
      3.53417     12.90536     15.40152         0.074411      0.036088      0.012648
      1.67105      1.83839     17.26119         0.002864      0.002111      0.004719
 -----------------------------------------------------------------------------------
    total drift:                               -0.002115     -0.000476      0.000375
```

The whole job in r²SCAN+rVV10, with the crystal's run, took 74 minutes on a machine with 16 CPU cores. For each point the relaxation's driver returned the following. Its force is the largest on a free atom, after the crystal's are taken off.

| Point | Energy (eV) | Work added back (eV) | Largest force (eV/Å) | Surface energy (J/m²) | Expected further fall (J/m²) | Electronic cycles |
| --- | --- | --- | --- | --- | --- | --- |
| 1 | −928.2441 | 0.0050 | 0.208 | 0.2462 | 0.0031 | 21 |
| 2 | −928.2888 | 0.0057 | 0.082 | 0.2435 | 0.0003 | 17 |

At the lowest point, γ = (E_slab + W − N e_crystal)/2A = (−928.2888 + (0.0057) − 56 × (−16.64658))/(2 × 129.17) = 0.01520 eV/Å², or 0.243 J/m². PET-MAD gave 0.239. The largest force on a held atom is 0.89 eV/Å. The relaxation ends here, since a further step is expected to gain under 0.004 J/m².

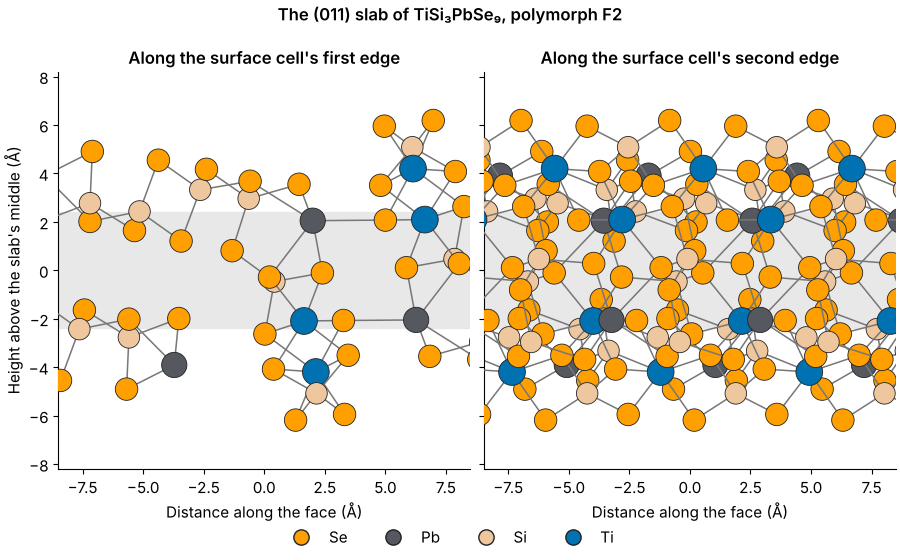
The (011) slab at its lowest point in DFT, seen edge on from two directions, with vacuum above and below. The grey band spans the atoms that were held where the crystal has them.

To test the thickness, the same cut is relaxed in PET-MAD with more repeats and a deeper skin of free atoms, in the cut's own symmetry. It returned:

| Atoms | Thickness (Å) | Energy (eV) | Crystal's energy per atom (eV) | γ (J/m²) |
| --- | --- | --- | --- | --- |
| 56 | 12.01 | −293.1428 | −5.303457 | 0.2388 |
| 112 | 23.53 | −590.4780 | −5.303457 | 0.2176 |
| 168 | 35.06 | −887.5002 | −5.303457 | 0.2159 |

Once relaxed it has Se outermost. The atom that moved most is Si 12, by 1.37 Å. The atoms are numbered in the order of VASP's output. In the table x and y lie in the face and z is the height above the slab's middle, all in Å. The move is from the atom's place in the crystal, and a positive outward move is away from the middle. Neighbours are counted out to the bonds' cutoffs.

| Atom | x | y | z | Move | Outward | Neighbours in the crystal, as cut and relaxed |
| --- | --- | --- | --- | --- | --- | --- |
| Si 1 | 4.218 | 13.062 | −5.080 | 1.372 | −0.450 | 4, 3, 4 |
| Si 2 | 3.321 | 0.765 | −3.324 | 0.014 | +0.003 | 4, 4, 4 |
| Si 3 | 0.403 | 19.819 | −2.957 | 0.020 | +0.008 | 4, 4, 4 |
| Si 4 | 1.297 | 5.318 | −2.769 | 0.051 | +0.049 | 4, 4, 4 |
| Si 5 | 4.519 | 3.272 | −2.429 | 0.026 | −0.006 | 4, 4, 4 |
| Si 6 | 0.530 | 11.322 | −0.465 | held |  | 4, 4, 4 |
| Si 7 | 0.086 | 18.759 | 0.465 | held |  | 4, 4, 4 |
| Si 8 | 2.206 | 5.757 | 2.429 | 0.026 | −0.006 | 4, 4, 4 |
| Si 9 | 5.429 | 3.712 | 2.769 | 0.051 | +0.049 | 4, 4, 4 |
| Si 10 | 0.214 | 10.262 | 2.957 | 0.020 | +0.008 | 4, 4, 4 |
| Si 11 | 3.404 | 8.264 | 3.324 | 0.014 | +0.003 | 4, 4, 4 |
| Si 12 | 2.534 | 17.018 | 5.080 | 1.372 | −0.450 | 4, 3, 4 |
| Ti 13 | 1.186 | 13.034 | −4.198 | 0.219 | +0.186 | 6, 6, 6 |
| Ti 14 | 3.972 | 12.546 | −2.093 | held |  | 6, 6, 6 |
| Ti 15 | 2.781 | 17.535 | 2.093 | held |  | 6, 6, 6 |
| Ti 16 | 5.567 | 17.046 | 4.198 | 0.219 | +0.186 | 6, 6, 6 |
| Se 17 | 5.933 | 12.200 | −6.184 | 0.264 | +0.181 | 3, 2, 2 |
| Se 18 | 2.527 | 14.220 | −5.950 | 0.327 | +0.200 | 3, 2, 2 |
| Se 19 | 0.645 | 5.221 | −4.905 | 0.353 | 0.000 | 2, 1, 2 |
| Se 20 | 4.183 | 2.494 | −4.546 | 0.023 | −0.005 | 2, 2, 2 |
| Se 21 | 1.228 | 0.510 | −4.169 | 0.018 | −0.005 | 2, 2, 2 |
| Se 22 | 3.043 | 11.286 | −4.078 | 0.089 | +0.084 | 2, 2, 3 |
| Se 23 | 4.333 | 19.760 | −3.677 | 0.029 | +0.018 | 3, 3, 3 |
| Se 24 | 0.926 | 17.740 | −3.552 | 0.063 | +0.047 | 2, 2, 2 |
| Se 25 | 5.265 | 14.370 | −3.508 | 0.218 | +0.137 | 3, 3, 3 |
| Se 26 | 6.040 | 10.932 | −2.630 | 0.041 | +0.013 | 4, 4, 3 |
| Se 27 | 2.183 | 14.175 | −2.073 | held |  | 3, 3, 3 |
| Se 28 | 3.530 | 5.317 | −2.016 | held |  | 3, 3, 3 |
| Se 29 | 0.878 | 7.378 | −1.992 | held |  | 2, 2, 2 |
| Se 30 | 0.479 | 3.481 | −1.642 | held |  | 2, 2, 2 |
| Se 31 | 3.625 | 1.557 | −1.208 | held |  | 2, 2, 2 |
| Se 32 | 0.842 | 20.502 | −0.810 | held |  | 2, 2, 2 |
| Se 33 | 2.796 | 11.122 | −0.280 | held |  | 3, 3, 3 |
| Se 34 | 5.582 | 13.305 | −0.107 | held |  | 3, 3, 3 |
| Se 35 | 1.171 | 16.775 | 0.107 | held |  | 3, 3, 3 |
| Se 36 | 3.957 | 18.959 | 0.280 | held |  | 3, 3, 3 |
| Se 37 | 5.910 | 9.579 | 0.810 | held |  | 2, 2, 2 |
| Se 38 | 3.100 | 7.472 | 1.208 | held |  | 2, 2, 2 |
| Se 39 | 0.110 | 5.548 | 1.642 | held |  | 2, 2, 2 |
| Se 40 | 5.847 | 1.651 | 1.992 | held |  | 2, 2, 2 |
| Se 41 | 3.196 | 3.712 | 2.016 | held |  | 3, 3, 3 |
| Se 42 | 4.570 | 15.906 | 2.073 | held |  | 3, 3, 3 |
| Se 43 | 0.712 | 19.149 | 2.630 | 0.041 | +0.013 | 4, 4, 3 |
| Se 44 | 1.487 | 15.710 | 3.508 | 0.218 | +0.137 | 3, 3, 3 |
| Se 45 | 5.826 | 12.341 | 3.552 | 0.063 | +0.047 | 2, 2, 2 |
| Se 46 | 2.420 | 10.321 | 3.677 | 0.029 | +0.018 | 3, 3, 3 |
| Se 47 | 3.710 | 18.795 | 4.078 | 0.089 | +0.084 | 2, 2, 3 |
| Se 48 | 5.497 | 8.519 | 4.169 | 0.018 | −0.005 | 2, 2, 2 |
| Se 49 | 2.542 | 6.535 | 4.546 | 0.023 | −0.005 | 2, 2, 2 |
| Se 50 | 6.080 | 3.808 | 4.905 | 0.353 | 0.000 | 2, 1, 2 |
| Se 51 | 4.225 | 15.861 | 5.950 | 0.327 | +0.200 | 3, 2, 2 |
| Se 52 | 0.820 | 17.881 | 6.184 | 0.264 | +0.181 | 3, 2, 2 |
| Pb 53 | 5.054 | 7.191 | −3.908 | 1.194 | +0.600 | 5, 3, 3 |
| Pb 54 | 3.218 | 17.175 | −2.049 | held |  | 5, 5, 5 |
| Pb 55 | 3.534 | 12.905 | 2.049 | held |  | 5, 5, 5 |
| Pb 56 | 1.671 | 1.838 | 3.908 | 1.194 | +0.600 | 5, 3, 3 |

These are the cut slab's bonds that have an atom within 2 Å of the outermost ones, with the same pairs of atoms after relaxing.

| Bond | Count | Mean and range as cut (Å) | Relaxed (Å) |
| --- | --- | --- | --- |
| Si–Se | 12 | 2.286 (2.27 to 2.30) | 2.256 (2.21 to 2.30) |
| Ti–Se | 12 | 2.596 (2.41 to 2.82) | 2.616 (2.50 to 2.92) |

No surface stress is taken from this slab, since a held atom is under more than 0.5 eV/Å or has lost a neighbour.

By Tersoff and Hamann's rule, an STM's current follows the density of the states between the Fermi level and the bias, at the tip. The tip is set to follow the density that those states have on average 2.5 Å above the outermost atom, or 8 times their largest near 5 Å if that is more. From VASP's partial densities the program returned:

| States | Window on the slab's zero (eV) | Levels in it | Density followed (e/Å³) | Lowest and highest tip (Å) | Corrugation (Å) |
| --- | --- | --- | --- | --- | --- |
| filled | −2.81 to −2.30 | 26 | 8.65e−06 | 0.07 and 3.35 | 3.28 |
| empty | −1.59 to −1.08 | 15 | 3.39e−05 | −1.84 and 2.82 | at least 4.66 |

The tip is kept between −2.0 and 5 Å. An image that rests on few levels depends on the k-mesh. A crystal with a gap would have to be doped, or be a thin film on a conductor, to be imaged.

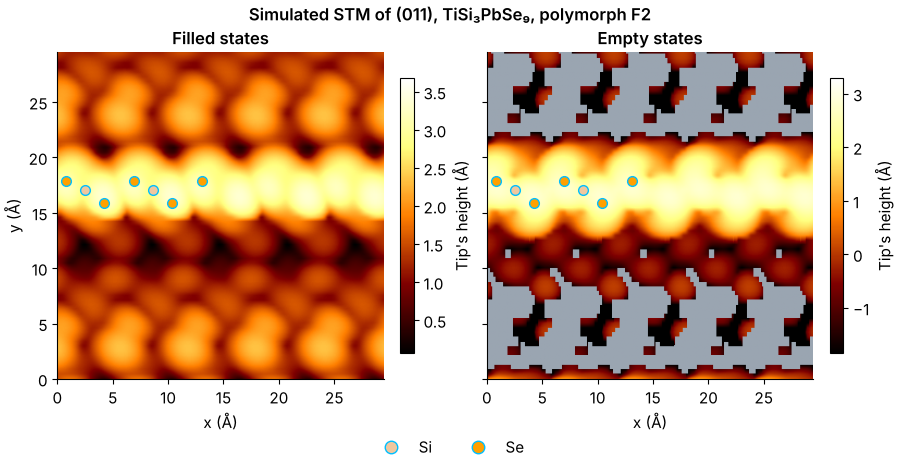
The (011) slab's upper side in a simulated constant-current STM, from its filled and empty states within 0.5 eV of the gap. Heights are from the outermost atom, and the atoms within 1.2 Å of that are marked in the left half. In the grey areas the tip came within 1.5 Å of an atom, or within 0.15 Å of its lowest allowed height, before it reached that current, and gaps of under about 1 Å between such areas are grey too.

### What the slabs give

| Face | DFT (J/m²) | PET-MAD (J/m²) | Ratio | 2γ in DFT (meV/Å²) |
| --- | --- | --- | --- | --- |
| (010) | 0.165 | 0.181 | 0.91 | 20.5 |
| (011) | 0.243 | 0.239 | 1.02 | 30.4 |

The errors of (010) in J/m² are 0.000 for further relaxation, 0.003 for the thickness and 0.000 for the mesh, which combine as √(0.000² + 0.003² + 0.000²) = 0.003 (rounded up to 0.01). The errors of (011) in J/m² are 0.000 for further relaxation, 0.023 for the thickness and 0.000 for the mesh, which combine as √(0.000² + 0.023² + 0.000²) = 0.023. The mesh's was found on (010), and is taken for every face. The error bars cover further relaxation, the thickness and the mesh. They don't cover the functional's own error.

The least work that parts the crystal along (010) is that of making two faces, 2γ = 0.329 J/m². A real crack takes more.

### Result

Of the 2 faces calculated in r²SCAN+rVV10, the lowest is (010) at 0.16 ± 0.01 J/m², with Se outermost. Its cut breaks 2 Pb–Se bonds in each surface cell. Making two such faces takes 2γ = 0.33 J/m², or 21 meV/Å². Next comes (011) at 0.24 ± 0.02 J/m². PET-MAD gives 0.18 and 0.24 for these. The error bars cover further relaxation, the thickness and the mesh. They don't cover the functional's own error. In PET-MAD the 11 faces run from 0.18 to 0.68 J/m².

By PET-MAD's energies the equilibrium crystal has the most area on (010) (45% of its area), (011) (28%) and (100) (8%), with a mean of 0.29 J/m².

### Limits

The faces are clean, in vacuum and at 0 K, and have the crystal's own composition. A rearrangement that one shake missed, a reconstruction in a larger cell, another termination or adsorbed molecules could lower them. The shape lacks (1 0 −5), which gave no usable slab and might take a share of it. In PET-MAD an atom moves over 2 Å on (0 2 −1) and (100), which may be a reaction. DFT didn't check that, and the ranking depends on it. Spin–orbit coupling is left out, though it is strong in Pb.

## Band edges against the vacuum of TiSi₃PbSe₉, polymorph F2

### Set-up

The slabs are cut from polymorph F2, in its state F2-1, as DFT relaxed it. The slabs are those of the surface energies, with the same indices.

A crystal's levels have no zero of their own, so a slab ties them to the vacuum. A thin slab's own levels are moved by its faces and by confinement, so the crystal's edges are carried into it instead, by the potential at the cores of the atoms in its middle. The ionisation energy runs from the valence top to the vacuum, and the electron affinity from the conduction bottom. Both depend on the face, through its dipole.

### The crystal

In r²SCAN+rVV10 on a 4×2×2 mesh, VASP printed the potential at each atom's core, and the levels at the k-points of the two edges:

```
 average (electrostatic) potential at core
       1 -90.5651       2 -90.5352       3 -90.4522       4 -90.4188       5 -90.5925
       6 -90.6201       7 -90.5352       8 -90.5651       9 -90.4188      10 -90.4522
      11 -90.6201      12 -90.5925      13-107.6411      14-107.5990      15-107.5990
      16-107.6411      17 -59.4029      18 -59.4877      19 -59.5612      20 -59.5830
      21 -59.7791      22 -59.5480      23 -59.5974      24 -59.7894      25 -59.5942
      26 -59.6755      27 -59.6574      28 -59.6497      29 -58.9883      30 -59.5418
      31 -59.6078      32 -59.7549      33 -59.0091      34 -59.4855      35 -59.4877
      36 -59.4029      37 -59.5942      38 -59.5974      39 -59.6574      40 -59.4855
      41 -59.5830      42 -59.7549      43 -59.5612      44 -59.6497      45 -59.7791
      46 -59.6755      47 -59.0091      48 -59.6078      49 -59.5418      50 -59.7894
      51 -58.9883      52 -59.5480      53 -58.7961      54 -58.8365      55 -58.8365
      56 -58.7961

 k-point     7 :       0.0000    0.0000    0.5000
  band No.  band energies     occupation 
    186       2.1203      2.00000
    187       2.2361      2.00000
    188       2.3487      2.00000
    189       3.2477      0.00000
    190       3.2740      0.00000
    191       3.5305      0.00000

 k-point    12 :       0.5000    0.5000    0.5000
  band No.  band energies     occupation 
    186       2.0267      2.00000
    187       2.1057      2.00000
    188       2.1611      2.00000
    189       3.1940      0.00000
    190       3.2464      0.00000
    191       3.3984      0.00000
```

The highest filled level is 2.349 eV and the lowest empty one 3.194, on the crystal's own zero. The band structure of this state, which has more k-points and is given with its DFT results, found its top 0.000 eV above the mesh's, so at 2.349 eV, and a gap of 0.845.

### The (010) face

The slab has 56 atoms in 1 repeat of the crystal, and as cut is 15.9 Å thick. No thicker one was run in DFT.

This is VASP's electrostatic energy of an electron, averaged over planes, on the slab's own zero. Each pair is a height above the slab's middle in Å and the energy in eV.

```
−14.80 3.723; −14.30 3.723; −13.80 3.724; −13.30 3.724; −12.80 3.724; −12.30 3.724; −11.80 3.724; −11.30 3.724; −10.80 3.724; −10.30 3.721; −9.80 3.707; −9.30 3.638; −8.80 3.332; −8.30 2.264; −7.80 1.396; −7.30 0.646; −6.80 −0.249; −6.30 −2.349; −5.80 −2.620; −5.30 −3.289; −4.80 −5.531; −4.30 −6.038; −3.80 −4.359; −3.30 −4.928; −2.80 −7.174; −2.30 −5.636; −1.80 −3.153; −1.30 −3.619; −0.80 −2.831; −0.30 −2.087; 0.20 −1.943; 0.70 −2.731; 1.20 −3.457; 1.70 −3.237; 2.20 −4.965; 2.70 −7.118; 3.20 −5.573; 3.70 −4.070; 4.20 −5.818; 4.70 −5.899; 5.20 −3.644; 5.70 −2.667; 6.20 −2.547; 6.70 −0.626; 7.20 0.515; 7.70 1.230; 8.20 2.075; 8.70 3.171; 9.20 3.606; 9.70 3.700; 10.20 3.719; 10.70 3.723; 11.20 3.724; 11.70 3.724; 12.20 3.724; 12.70 3.724; 13.20 3.724; 13.70 3.724; 14.20 3.723; 14.70 3.723
```

The vacuum level, read 1.5 Å from the cell's edge, is 3.724 eV. It changes by 0.000 eV over the next 0.7 Å inward.

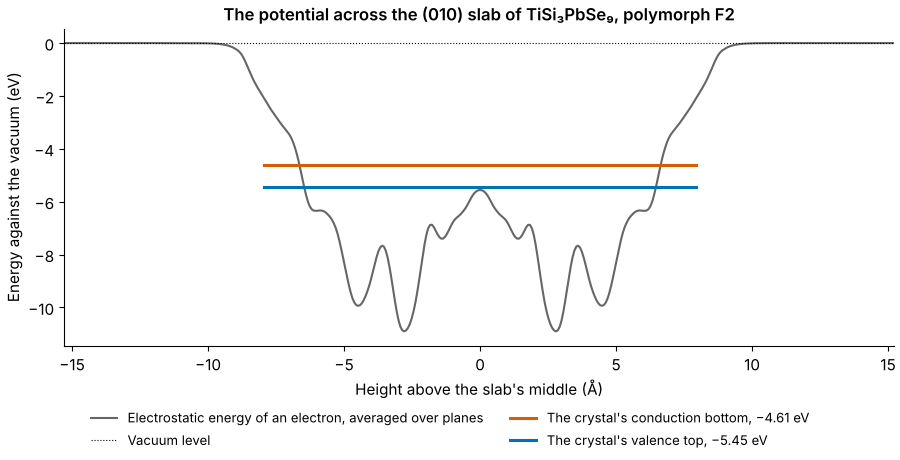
The potential across the (010) slab in r²SCAN+rVV10, with the crystal's band edges placed on it.

VASP printed the potential at each atom's core, and the levels at the k-points of the slab's highest filled one and its lowest empty one:

```
 average (electrostatic) potential at core
       1 -94.6559       2 -94.7774       3 -94.7987       4 -94.6204       5 -94.7201
       6 -94.5252       7 -94.5250       8 -94.7201       9 -94.6202      10 -94.7989
      11 -94.7774      12 -94.6560      13-111.6378      14-111.6592      15-111.6591
      16-111.6378      17 -63.1897      18 -64.0428      19 -63.6940      20 -63.7273
      21 -63.4108      22 -63.8022      23 -63.6415      24 -63.8060      25 -63.8421
      26 -63.7212      27 -63.7828      28 -63.6174      29 -63.8382      30 -63.6122
      31 -63.4472      32 -63.6139      33 -63.8839      34 -63.0690      35 -63.0693
      36 -63.8837      37 -63.6138      38 -63.4472      39 -63.6122      40 -63.8383
      41 -63.6173      42 -63.7829      43 -63.7210      44 -63.8422      45 -63.8062
      46 -63.6414      47 -63.8021      48 -63.4107      49 -63.7273      50 -63.6941
      51 -64.0428      52 -63.1897      53 -63.0600      54 -62.8968      55 -62.8971
      56 -63.0601

 k-point     4 :       0.0000    0.5000    0.0000
  band No.  band energies     occupation 
    186      -2.0059      2.00000
    187      -1.8122      2.00000
    188      -1.7348      2.00000
    189      -0.7745      0.00000
    190      -0.7443      0.00000
    191      -0.4502      0.00000

 k-point     6 :       0.5000    0.5000    0.0000
  band No.  band energies     occupation 
    186      -2.1153      2.00000
    187      -2.0594      2.00000
    188      -2.0185      2.00000
    189      -0.8226      0.00000
    190      -0.8148      0.00000
    191      -0.6844      0.00000
```

The potential at each atom's core, in eV, is compared with that at the same site of the crystal. The atoms marked as inner give the shift between the two zeros, and the others show how far the face's influence reaches.

| Atom | Height (Å) | In the slab | In the crystal | Shift | Inner |
| --- | --- | --- | --- | --- | --- |
| Se 17 | −7.90 | −63.190 | −59.009 | −4.181 |  |
| Pb 53 | −7.13 | −63.060 | −58.796 | −4.264 |  |
| Se 18 | −6.66 | −64.043 | −59.789 | −4.253 |  |
| Si 1 | −6.08 | −94.656 | −90.452 | −4.204 |  |
| Se 19 | −6.03 | −63.694 | −59.542 | −4.152 |  |
| Se 20 | −5.77 | −63.727 | −59.548 | −4.179 |  |
| Se 21 | −5.19 | −63.411 | −59.488 | −3.923 |  |
| Si 2 | −4.99 | −94.777 | −90.565 | −4.212 |  |
| Se 22 | −4.70 | −63.802 | −59.583 | −4.219 |  |
| Se 23 | −4.51 | −63.642 | −59.657 | −3.984 |  |
| Si 3 | −4.39 | −94.799 | −90.620 | −4.179 |  |
| Se 24 | −4.34 | −63.806 | −59.561 | −4.245 |  |
| Se 25 | −4.08 | −63.842 | −59.675 | −4.167 |  |
| Ti 13 | −4.05 | −111.638 | −107.599 | −4.039 |  |
| Se 26 | −3.27 | −63.721 | −59.650 | −4.072 |  |
| Ti 14 | −2.98 | −111.659 | −107.641 | −4.018 |  |
| Se 27 | −2.91 | −63.783 | −59.597 | −4.185 |  |
| Si 4 | −2.77 | −94.620 | −90.593 | −4.028 | yes |
| Se 28 | −2.73 | −63.617 | −59.594 | −4.023 | yes |
| Si 5 | −2.61 | −94.720 | −90.535 | −4.185 | yes |
| Se 29 | −2.56 | −63.838 | −59.779 | −4.059 | yes |
| Se 30 | −1.90 | −63.612 | −59.486 | −4.127 | yes |
| Se 31 | −1.82 | −63.447 | −59.403 | −4.044 | yes |
| Si 6 | −1.40 | −94.525 | −90.419 | −4.106 | yes |
| Se 32 | −1.07 | −63.614 | −59.608 | −4.006 | yes |
| Se 33 | −0.90 | −63.884 | −59.755 | −4.129 | yes |
| Se 34 | −0.54 | −63.069 | −58.988 | −4.081 | yes |
| Pb 54 | −0.11 | −62.897 | −58.837 | −4.060 | yes |
| Pb 55 | 0.11 | −62.897 | −58.837 | −4.061 | yes |
| Se 35 | 0.54 | −63.069 | −58.988 | −4.081 | yes |
| Se 36 | 0.90 | −63.884 | −59.755 | −4.129 | yes |
| Se 37 | 1.07 | −63.614 | −59.608 | −4.006 | yes |
| Si 7 | 1.40 | −94.525 | −90.419 | −4.106 | yes |
| Se 38 | 1.82 | −63.447 | −59.403 | −4.044 | yes |
| Se 39 | 1.90 | −63.612 | −59.486 | −4.127 | yes |
| Se 40 | 2.56 | −63.838 | −59.779 | −4.059 | yes |
| Si 8 | 2.61 | −94.720 | −90.535 | −4.185 | yes |
| Se 41 | 2.73 | −63.617 | −59.594 | −4.023 | yes |
| Si 9 | 2.77 | −94.620 | −90.593 | −4.028 | yes |
| Se 42 | 2.91 | −63.783 | −59.597 | −4.185 |  |
| Ti 15 | 2.98 | −111.659 | −107.641 | −4.018 |  |
| Se 43 | 3.27 | −63.721 | −59.650 | −4.071 |  |
| Ti 16 | 4.05 | −111.638 | −107.599 | −4.039 |  |
| Se 44 | 4.08 | −63.842 | −59.675 | −4.167 |  |
| Se 45 | 4.34 | −63.806 | −59.561 | −4.245 |  |
| Si 10 | 4.39 | −94.799 | −90.620 | −4.179 |  |
| Se 46 | 4.51 | −63.641 | −59.657 | −3.984 |  |
| Se 47 | 4.70 | −63.802 | −59.583 | −4.219 |  |
| Si 11 | 4.99 | −94.777 | −90.565 | −4.212 |  |
| Se 48 | 5.19 | −63.411 | −59.488 | −3.923 |  |
| Se 49 | 5.77 | −63.727 | −59.548 | −4.179 |  |
| Se 50 | 6.03 | −63.694 | −59.542 | −4.152 |  |
| Si 12 | 6.08 | −94.656 | −90.452 | −4.204 |  |
| Se 51 | 6.66 | −64.043 | −59.789 | −4.253 |  |
| Pb 56 | 7.13 | −63.060 | −58.796 | −4.264 |  |
| Se 52 | 7.90 | −63.190 | −59.009 | −4.181 |  |

The 22 inner atoms' mean shift is −4.077 eV, with a scatter of 0.052.

So the crystal's valence top lies at 2.349 + (−4.077) = −1.728 eV on the slab's zero. The ionisation energy is 3.724 − (−1.728) = 5.452 eV. The electron affinity is that less the gap, 5.452 − 0.845 = 4.607 eV.

To test the mesh, the slab's starting geometry is run on 4×2×1 and on 5×3×1. The cores' potentials and the planar averages, on each in turn:

```
 average (electrostatic) potential at core
       1 -94.6577       2 -94.7782       3 -94.7923       4 -94.6334       5 -94.7154
       6 -94.5251       7 -94.5251       8 -94.7154       9 -94.6334      10 -94.7923
      11 -94.7782      12 -94.6577      13-111.6363      14-111.6543      15-111.6543
      16-111.6363      17 -63.1930      18 -64.0327      19 -63.6848      20 -63.7250
      21 -63.3983      22 -63.7922      23 -63.6588      24 -63.7812      25 -63.8309
      26 -63.7272      27 -63.7802      28 -63.6275      29 -63.8362      30 -63.6125
      31 -63.4579      32 -63.6270      33 -63.8815      34 -63.0719      35 -63.0719
      36 -63.8815      37 -63.6270      38 -63.4579      39 -63.6125      40 -63.8362
      41 -63.6275      42 -63.7802      43 -63.7272      44 -63.8309      45 -63.7812
      46 -63.6588      47 -63.7922      48 -63.3983      49 -63.7250      50 -63.6848
      51 -64.0327      52 -63.1930      53 -63.0779      54 -62.9031      55 -62.9031
      56 -63.0779

−13.80 3.723; −12.30 3.723; −10.80 3.722; −9.30 3.626; −7.80 1.357; −6.30 −2.319; −4.80 −5.600; −3.30 −4.874; −1.80 −3.155; −0.30 −2.092; 1.20 −3.462; 2.70 −7.124; 4.20 −5.797; 5.70 −2.589; 7.20 0.537; 8.70 3.102; 10.20 3.717; 11.70 3.723; 13.20 3.723

 average (electrostatic) potential at core
       1 -94.6577       2 -94.7779       3 -94.7916       4 -94.6327       5 -94.7149
       6 -94.5246       7 -94.5246       8 -94.7149       9 -94.6327      10 -94.7916
      11 -94.7779      12 -94.6577      13-111.6354      14-111.6538      15-111.6538
      16-111.6354      17 -63.1932      18 -64.0329      19 -63.6851      20 -63.7248
      21 -63.3971      22 -63.7915      23 -63.6586      24 -63.7814      25 -63.8314
      26 -63.7269      27 -63.7796      28 -63.6275      29 -63.8362      30 -63.6117
      31 -63.4566      32 -63.6270      33 -63.8811      34 -63.0712      35 -63.0712
      36 -63.8811      37 -63.6270      38 -63.4566      39 -63.6117      40 -63.8362
      41 -63.6275      42 -63.7796      43 -63.7269      44 -63.8314      45 -63.7814
      46 -63.6586      47 -63.7915      48 -63.3971      49 -63.7248      50 -63.6851
      51 -64.0329      52 -63.1932      53 -63.0778      54 -62.9028      55 -62.9028
      56 -63.0778

−13.80 3.722; −12.30 3.723; −10.80 3.722; −9.30 3.626; −7.80 1.357; −6.30 −2.319; −4.80 −5.600; −3.30 −4.874; −1.80 −3.155; −0.30 −2.092; 1.20 −3.461; 2.70 −7.123; 4.20 −5.796; 5.70 −2.589; 7.20 0.537; 8.70 3.102; 10.20 3.717; 11.70 3.723; 13.20 3.722
```

The vacuum level less the inner cores' mean is 3.723 − (−71.990) = 75.713 eV on the first, and 3.722 − (−71.990) = 75.712 on the second.

At each point of the relaxation the driver returned the mean vacuum level and the held cores' mean potential, in eV.

| Point | Vacuum | Cores | Difference |
| --- | --- | --- | --- |
| 1 | 3.723 | −71.990 | 75.713 |
| 2 | 3.724 | −71.986 | 75.710 |

For both energies the error in eV is 0.052 for the inner cores' scatter, 0.003 for the last step of the relaxation and 0.001 for the mesh, which combine as √(0.052² + 0.003² + 0.001²) = 0.052. The slab's highest filled level lies 0.01 eV below the crystal's valence top. Within the atoms' spheres it is 80% Se p, 14% Ti d and 3% Pb p, with 12% on the 21% of the atoms that lie within 2.5 Å of the outermost. The slab's lowest empty level lies 0.06 eV above the crystal's conduction bottom. Within the atoms' spheres it is 81% Ti d, 11% Se p and 3% Se d, with 2% on the 21% of the atoms that lie within 2.5 Å of the outermost.

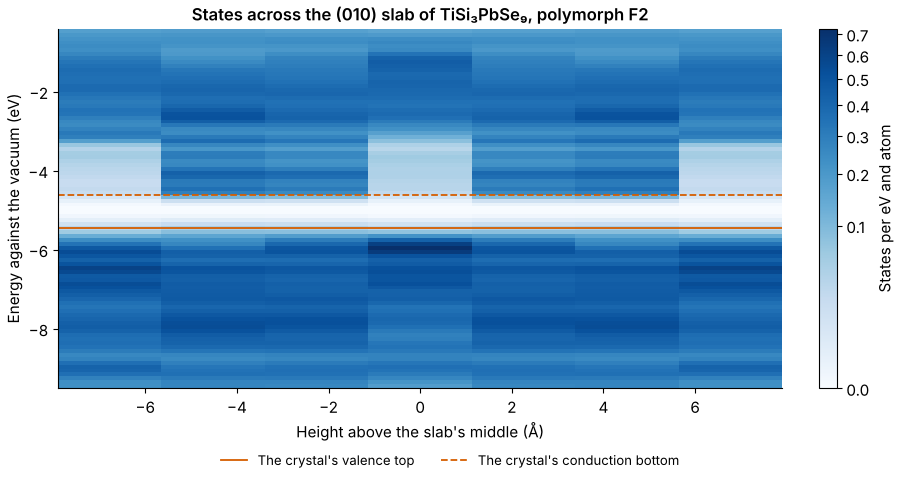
The density of states in slices across the (010) slab in r²SCAN+rVV10, counting only what lies within the atoms' spheres, with each atom shared between its two nearest slices. It comes from a 4×2×1 mesh with each level broadened by a Gaussian of 0.1 eV, so edges are blurred and a wide band can show false dips. The colour scale is stretched at its low end, so that faint states show.

These are the states per eV and atom near the edges, by slices of height in Å, for the upper half of the slab. Energies are in eV from the crystal's valence top.

| Energy | −1.1 to 1.1 | 1.1 to 3.4 | 3.4 to 5.6 | 5.6 to 7.9 |
| --- | --- | --- | --- | --- |
| −2.41 | 0.390 | 0.522 | 0.533 | 0.434 |
| −2.21 | 0.387 | 0.480 | 0.478 | 0.388 |
| −2.01 | 0.342 | 0.415 | 0.404 | 0.331 |
| −1.81 | 0.438 | 0.476 | 0.465 | 0.402 |
| −1.61 | 0.426 | 0.423 | 0.457 | 0.471 |
| −1.41 | 0.523 | 0.434 | 0.454 | 0.542 |
| −1.21 | 0.494 | 0.417 | 0.440 | 0.465 |
| −1.01 | 0.519 | 0.484 | 0.506 | 0.602 |
| −0.81 | 0.432 | 0.369 | 0.367 | 0.425 |
| −0.61 | 0.648 | 0.498 | 0.438 | 0.550 |
| −0.41 | 0.619 | 0.395 | 0.263 | 0.342 |
| −0.21 | 0.218 | 0.183 | 0.157 | 0.131 |
| −0.01 | 0.032 | 0.045 | 0.051 | 0.032 |
| 0.19 | 0.002 | 0.003 | 0.004 | 0.002 |
| 0.39 | 0.000 | 0.000 | 0.000 | 0.000 |
| 0.59 | 0.000 | 0.001 | 0.001 | 0.000 |
| 0.79 | 0.010 | 0.093 | 0.108 | 0.008 |
| 0.99 | 0.034 | 0.310 | 0.358 | 0.024 |
| 1.19 | 0.037 | 0.284 | 0.315 | 0.021 |
| 1.39 | 0.045 | 0.390 | 0.431 | 0.030 |
| 1.59 | 0.047 | 0.225 | 0.261 | 0.037 |
| 1.79 | 0.060 | 0.259 | 0.306 | 0.056 |
| 1.99 | 0.033 | 0.182 | 0.207 | 0.038 |
| 2.19 | 0.083 | 0.329 | 0.373 | 0.176 |
| 2.39 | 0.172 | 0.226 | 0.243 | 0.321 |
| 2.59 | 0.259 | 0.317 | 0.325 | 0.249 |
| 2.79 | 0.361 | 0.418 | 0.513 | 0.294 |
| 2.99 | 0.372 | 0.386 | 0.455 | 0.347 |
| 3.19 | 0.351 | 0.351 | 0.372 | 0.310 |

### The (011) face

The slab has 56 atoms in 1 repeat of the crystal, and as cut is 12.0 Å thick. No thicker one was run in DFT.

This is VASP's electrostatic energy of an electron, averaged over planes, on the slab's own zero. Each pair is a height above the slab's middle in Å and the energy in eV.

```
−12.85 3.500; −12.35 3.500; −11.85 3.500; −11.35 3.500; −10.85 3.500; −10.35 3.500; −9.85 3.500; −9.35 3.500; −8.85 3.499; −8.35 3.492; −7.85 3.462; −7.35 3.318; −6.85 2.639; −6.35 1.310; −5.85 0.644; −5.35 −0.426; −4.85 −2.312; −4.35 −4.743; −3.85 −6.133; −3.35 −6.156; −2.85 −6.324; −2.35 −7.001; −1.85 −5.568; −1.35 −3.221; −0.85 −2.281; −0.35 −3.242; 0.15 −3.317; 0.65 −2.723; 1.15 −2.345; 1.65 −4.699; 2.15 −6.624; 2.65 −6.583; 3.15 −6.375; 3.65 −6.071; 4.15 −5.566; 4.65 −3.398; 5.15 −1.043; 5.65 0.248; 6.15 1.012; 6.65 2.034; 7.15 3.167; 7.65 3.428; 8.15 3.485; 8.65 3.497; 9.15 3.500; 9.65 3.500; 10.15 3.500; 10.65 3.500; 11.15 3.500; 11.65 3.500; 12.15 3.500; 12.65 3.500
```

The vacuum level, read 1.5 Å from the cell's edge, is 3.500 eV. It changes by 0.000 eV over the next 0.7 Å inward.

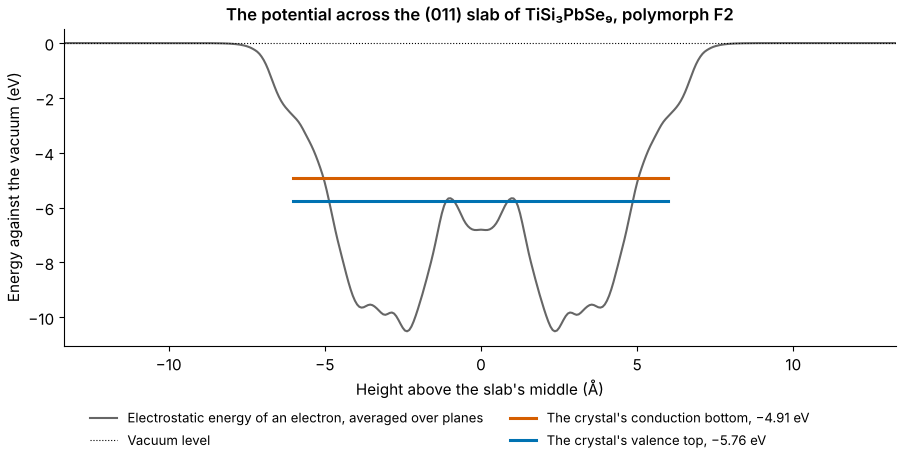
The potential across the (011) slab in r²SCAN+rVV10, with the crystal's band edges placed on it.

VASP printed the potential at each atom's core, and the levels at the k-points of the slab's highest filled one and its lowest empty one:

```
 average (electrostatic) potential at core
       1 -95.3465       2 -95.1128       3 -95.0386       4 -94.7636       5 -95.0625
       6 -95.2022       7 -95.2024       8 -95.0625       9 -94.7636      10 -95.0385
      11 -95.1128      12 -95.3466      13-112.5826      14-112.4543      15-112.4543
      16-112.5826      17 -64.0964      18 -64.1714      19 -63.4679      20 -64.1373
      21 -64.0744      22 -64.7539      23 -64.3486      24 -63.6250      25 -64.5827
      26 -64.2126      27 -64.0851      28 -64.4649      29 -63.4309      30 -63.8911
      31 -64.1364      32 -64.2490      33 -64.2045      34 -64.2242      35 -64.2243
      36 -64.2045      37 -64.2489      38 -64.1363      39 -63.8911      40 -63.4309
      41 -64.4649      42 -64.0851      43 -64.2126      44 -64.5827      45 -63.6250
      46 -64.3486      47 -64.7539      48 -64.0743      49 -64.1372      50 -63.4679
      51 -64.1715      52 -64.0964      53 -63.1718      54 -63.4396      55 -63.4396
      56 -63.1718

 k-point     3 :       0.5000    0.0000    0.0000
  band No.  band energies     occupation 
    186      -2.5706      2.00000
    187      -2.3256      2.00000
    188      -2.3132      2.00000
    189      -1.5037      0.00000
    190      -1.4674      0.00000
    191      -1.2661      0.00000

 k-point     1 :       0.0000    0.0000    0.0000
  band No.  band energies     occupation 
    186      -2.4291      2.00000
    187      -2.4097      2.00000
    188      -2.3612      2.00000
    189      -1.5784      0.00000
    190      -1.5408      0.00000
    191      -1.3049      0.00000
```

The potential at each atom's core, in eV, is compared with that at the same site of the crystal. The atoms marked as inner give the shift between the two zeros, and the others show how far the face's influence reaches.

| Atom | Height (Å) | In the slab | In the crystal | Shift | Inner |
| --- | --- | --- | --- | --- | --- |
| Se 17 | −6.18 | −64.096 | −59.608 | −4.489 |  |
| Se 18 | −5.95 | −64.171 | −59.594 | −4.577 |  |
| Si 1 | −5.08 | −95.347 | −90.593 | −4.754 |  |
| Se 19 | −4.91 | −63.468 | −59.650 | −3.818 |  |
| Se 20 | −4.55 | −64.137 | −59.583 | −4.554 |  |
| Ti 13 | −4.20 | −112.583 | −107.641 | −4.942 |  |
| Se 21 | −4.17 | −64.074 | −59.548 | −4.526 |  |
| Se 22 | −4.08 | −64.754 | −59.403 | −5.351 |  |
| Pb 53 | −3.91 | −63.172 | −58.837 | −4.335 |  |
| Se 23 | −3.68 | −64.349 | −59.789 | −4.559 |  |
| Se 24 | −3.55 | −63.625 | −59.009 | −4.616 |  |
| Se 25 | −3.51 | −64.583 | −59.657 | −4.925 |  |
| Si 2 | −3.32 | −95.113 | −90.565 | −4.548 |  |
| Si 3 | −2.96 | −95.039 | −90.452 | −4.586 |  |
| Si 4 | −2.77 | −94.764 | −90.419 | −4.345 |  |
| Se 26 | −2.63 | −64.213 | −59.779 | −4.433 |  |
| Si 5 | −2.43 | −95.062 | −90.535 | −4.527 |  |
| Ti 14 | −2.09 | −112.454 | −107.599 | −4.855 | yes |
| Se 27 | −2.07 | −64.085 | −59.488 | −4.597 | yes |
| Pb 54 | −2.05 | −63.440 | −58.796 | −4.643 | yes |
| Se 28 | −2.02 | −64.465 | −59.755 | −4.710 | yes |
| Se 29 | −1.99 | −63.431 | −58.988 | −4.443 | yes |
| Se 30 | −1.64 | −63.891 | −59.486 | −4.406 | yes |
| Se 31 | −1.21 | −64.136 | −59.597 | −4.539 | yes |
| Se 32 | −0.81 | −64.249 | −59.675 | −4.573 | yes |
| Si 6 | −0.46 | −95.202 | −90.620 | −4.582 | yes |
| Se 33 | −0.28 | −64.204 | −59.561 | −4.643 | yes |
| Se 34 | −0.11 | −64.224 | −59.542 | −4.682 | yes |
| Se 35 | 0.11 | −64.224 | −59.542 | −4.682 | yes |
| Se 36 | 0.28 | −64.204 | −59.561 | −4.643 | yes |
| Si 7 | 0.46 | −95.202 | −90.620 | −4.582 | yes |
| Se 37 | 0.81 | −64.249 | −59.675 | −4.573 | yes |
| Se 38 | 1.21 | −64.136 | −59.597 | −4.539 | yes |
| Se 39 | 1.64 | −63.891 | −59.486 | −4.406 | yes |
| Se 40 | 1.99 | −63.431 | −58.988 | −4.443 | yes |
| Se 41 | 2.02 | −64.465 | −59.755 | −4.710 | yes |
| Pb 55 | 2.05 | −63.440 | −58.796 | −4.643 | yes |
| Se 42 | 2.07 | −64.085 | −59.488 | −4.597 | yes |
| Ti 15 | 2.09 | −112.454 | −107.599 | −4.855 | yes |
| Si 8 | 2.43 | −95.062 | −90.535 | −4.527 |  |
| Se 43 | 2.63 | −64.213 | −59.779 | −4.433 |  |
| Si 9 | 2.77 | −94.764 | −90.419 | −4.345 |  |
| Si 10 | 2.96 | −95.038 | −90.452 | −4.586 |  |
| Si 11 | 3.32 | −95.113 | −90.565 | −4.548 |  |
| Se 44 | 3.51 | −64.583 | −59.657 | −4.925 |  |
| Se 45 | 3.55 | −63.625 | −59.009 | −4.616 |  |
| Se 46 | 3.68 | −64.349 | −59.789 | −4.559 |  |
| Pb 56 | 3.91 | −63.172 | −58.837 | −4.335 |  |
| Se 47 | 4.08 | −64.754 | −59.403 | −5.351 |  |
| Se 48 | 4.17 | −64.074 | −59.548 | −4.526 |  |
| Ti 16 | 4.20 | −112.583 | −107.641 | −4.942 |  |
| Se 49 | 4.55 | −64.137 | −59.583 | −4.554 |  |
| Se 50 | 4.91 | −63.468 | −59.650 | −3.818 |  |
| Si 12 | 5.08 | −95.347 | −90.593 | −4.754 |  |
| Se 51 | 5.95 | −64.171 | −59.594 | −4.577 |  |
| Se 52 | 6.18 | −64.096 | −59.608 | −4.489 |  |

The 22 inner atoms' mean shift is −4.607 eV, with a scatter of 0.119.

So the crystal's valence top lies at 2.349 + (−4.607) = −2.258 eV on the slab's zero. The ionisation energy is 3.500 − (−2.258) = 5.758 eV. The electron affinity is that less the gap, 5.758 − 0.845 = 4.913 eV.

At each point of the relaxation the driver returned the mean vacuum level and the held cores' mean potential, in eV.

| Point | Vacuum | Cores | Difference |
| --- | --- | --- | --- |
| 1 | 3.495 | −71.236 | 74.731 |
| 2 | 3.500 | −71.253 | 74.753 |

For both energies the error in eV is 0.119 for the inner cores' scatter, 0.022 for the last step of the relaxation and 0.001 for the mesh, which combine as √(0.119² + 0.022² + 0.001²) = 0.121, with the mesh's taken from (010). The slab's highest filled level lies 0.06 eV below the crystal's valence top. Within the atoms' spheres it is 96% Se p, with 38% on the 32% of the atoms that lie within 2.5 Å of the outermost. The slab's lowest empty level lies 0.17 eV below the crystal's conduction bottom. Within the atoms' spheres it is 89% Ti d, 5% Se p and 2% Si s, with 70% on the 32% of the atoms that lie within 2.5 Å of the outermost.

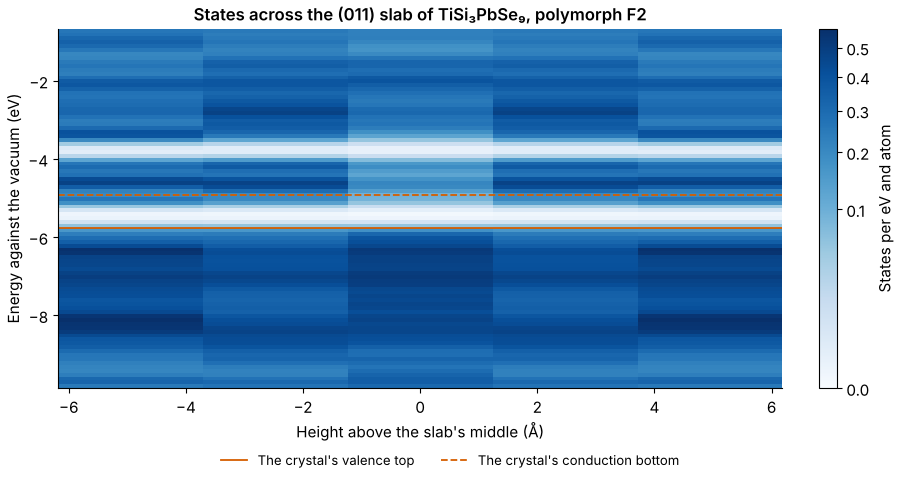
The density of states in slices across the (011) slab in r²SCAN+rVV10, counting only what lies within the atoms' spheres, with each atom shared between its two nearest slices. It comes from a 4×1×1 mesh with each level broadened by a Gaussian of 0.1 eV, so edges are blurred and a wide band can show false dips. The colour scale is stretched at its low end, so that faint states show.

These are the states per eV and atom near the edges, by slices of height in Å, for the upper half of the slab. Energies are in eV from the crystal's valence top.

| Energy | −1.2 to 1.2 | 1.2 to 3.7 | 3.7 to 6.2 |
| --- | --- | --- | --- |
| −2.46 | 0.450 | 0.433 | 0.549 |
| −2.26 | 0.461 | 0.386 | 0.542 |
| −2.06 | 0.457 | 0.346 | 0.413 |
| −1.86 | 0.447 | 0.326 | 0.388 |
| −1.66 | 0.443 | 0.344 | 0.427 |
| −1.46 | 0.493 | 0.424 | 0.461 |
| −1.26 | 0.518 | 0.476 | 0.500 |
| −1.06 | 0.471 | 0.413 | 0.442 |
| −0.86 | 0.484 | 0.403 | 0.467 |
| −0.66 | 0.512 | 0.431 | 0.549 |
| −0.46 | 0.457 | 0.356 | 0.439 |
| −0.26 | 0.392 | 0.282 | 0.291 |
| −0.06 | 0.179 | 0.162 | 0.162 |
| 0.14 | 0.009 | 0.009 | 0.010 |
| 0.34 | 0.000 | 0.000 | 0.000 |
| 0.54 | 0.015 | 0.039 | 0.054 |
| 0.74 | 0.090 | 0.204 | 0.259 |
| 0.94 | 0.142 | 0.295 | 0.222 |
| 1.14 | 0.212 | 0.477 | 0.479 |
| 1.34 | 0.123 | 0.268 | 0.278 |
| 1.54 | 0.189 | 0.369 | 0.301 |
| 1.74 | 0.073 | 0.150 | 0.123 |
| 1.94 | 0.001 | 0.003 | 0.002 |
| 2.14 | 0.013 | 0.028 | 0.046 |
| 2.34 | 0.126 | 0.253 | 0.392 |
| 2.54 | 0.238 | 0.354 | 0.304 |
| 2.74 | 0.255 | 0.361 | 0.239 |
| 2.94 | 0.312 | 0.480 | 0.318 |
| 3.14 | 0.261 | 0.399 | 0.296 |
| 3.34 | 0.261 | 0.336 | 0.266 |

### The hybrid's correction

A semilocal functional usually puts a crystal's filled levels too high and its gap too narrow. The effect of the hybrid HSE06 is found on a thin slab of 56 atoms cut on (010) and relaxed in PET-MAD, and on the crystal. Each is run in both functionals at one geometry, cutoff (500 eV) and mesh, so that those errors cancel. The slab gives the move of the valence top against the vacuum, and the crystal the change of the gap.

The thin slab in r²SCAN+rVV10, with its cycles, its levels at the two edges and its planar average:

```
       N       E                     dE             d eps       ncg     rms          rms(c)
DAV:   1    -0.929994859703E+03   -0.92999E+03   -0.85875E+00  1155   0.909E+00    0.453E+00
DAV:   2    -0.929975082465E+03    0.19777E-01   -0.96432E-01  1635   0.426E+00    0.486E+00
DAV:   3    -0.930043664793E+03   -0.68582E-01   -0.12765E-01  1635   0.113E+00    0.571E+00
DAV:   4    -0.929867300469E+03    0.17636E+00   -0.64342E-01  1470   0.196E+00    0.181E+00
DAV:   5    -0.929895355187E+03   -0.28055E-01   -0.25117E-01  1590   0.121E+00    0.772E-01
DAV:   6    -0.929894916753E+03    0.43843E-03   -0.14563E-02  1665   0.422E-01    0.692E-01
DAV:   7    -0.929893264637E+03    0.16521E-02   -0.12329E-03  1635   0.160E-01    0.588E-01
DAV:   8    -0.929891202155E+03    0.20625E-02   -0.40047E-02  1485   0.440E-01    0.413E-01
DAV:   9    -0.929890113180E+03    0.10890E-02   -0.10396E-02  1530   0.311E-01    0.266E-01
DAV:  10    -0.929889895720E+03    0.21746E-03   -0.99523E-04  1500   0.961E-02    0.225E-01
DAV:  11    -0.929889855966E+03    0.39754E-04   -0.20188E-04  1515   0.501E-02    0.182E-01
DAV:  12    -0.929889803028E+03    0.52939E-04   -0.11844E-03  1530   0.111E-01    0.486E-02
DAV:  13    -0.929890199305E+03   -0.39628E-03   -0.10082E-03  1605   0.805E-02    0.432E-02
DAV:  14    -0.929890351674E+03   -0.15237E-03   -0.12628E-04  1290   0.365E-02    0.379E-02
DAV:  15    -0.929890699325E+03   -0.34765E-03   -0.14632E-04  1170   0.348E-02    0.505E-02
DAV:  16    -0.929891112327E+03   -0.41300E-03   -0.14650E-04  1110   0.335E-02    0.368E-02
DAV:  17    -0.929891330800E+03   -0.21847E-03   -0.12505E-04  1320   0.371E-02    0.199E-02
DAV:  18    -0.929891426815E+03   -0.96015E-04   -0.17250E-05   735   0.228E-02    0.123E-02
DAV:  19    -0.929891658294E+03   -0.23148E-03   -0.16485E-04  1230   0.340E-02    0.101E-02
DAV:  20    -0.929891705864E+03   -0.47570E-04   -0.13814E-05   810   0.271E-02    0.994E-03
DAV:  21    -0.929891779727E+03   -0.73862E-04   -0.49669E-05   975   0.225E-02    0.676E-03
DAV:  22    -0.929891805738E+03   -0.26011E-04   -0.89497E-06   795   0.204E-02    0.699E-03
DAV:  23    -0.929891824019E+03   -0.18281E-04   -0.51923E-06   675   0.159E-02    0.608E-03
DAV:  24    -0.929891853976E+03   -0.29957E-04   -0.97742E-06   765   0.170E-02    0.371E-03
DAV:  25    -0.929891865988E+03   -0.12012E-04   -0.54504E-06   750   0.170E-02
   1 F= -.92989187E+03 E0= -.92989187E+03  d E =-.814652E-72

 k-point     1 :       0.0000    0.0000    0.0000
  band No.  band energies     occupation 
    186      -2.0041      2.00000
    187      -1.8274      2.00000
    188      -1.7554      2.00000
    189      -0.7754      0.00000
    190      -0.7492      0.00000
    191      -0.4450      0.00000

 k-point     2 :       0.5000    0.0000    0.0000
  band No.  band energies     occupation 
    186      -2.1981      2.00000
    187      -2.0421      2.00000
    188      -2.0031      2.00000
    189      -0.8189      0.00000
    190      -0.8110      0.00000
    191      -0.6933      0.00000

−14.80 3.721; −14.30 3.721; −13.80 3.722; −13.30 3.722; −12.80 3.722; −12.30 3.722; −11.80 3.722; −11.30 3.722; −10.80 3.721; −10.30 3.718; −9.80 3.702; −9.30 3.626; −8.80 3.282; −8.30 2.202; −7.80 1.357; −7.30 0.664; −6.80 −0.267; −6.30 −2.320; −5.80 −2.538; −5.30 −3.265; −4.80 −5.598; −4.30 −6.024; −3.80 −4.302; −3.30 −4.873; −2.80 −7.172; −2.30 −5.626; −1.80 −3.153; −1.30 −3.622; −0.80 −2.836; −0.30 −2.092; 0.20 −1.949; 0.70 −2.736; 1.20 −3.461; 1.70 −3.237; 2.20 −4.953; 2.70 −7.121; 3.20 −5.529; 3.70 −4.005; 4.20 −5.796; 4.70 −5.955; 5.20 −3.651; 5.70 −2.589; 6.20 −2.498; 6.70 −0.648; 7.20 0.536; 7.70 1.200; 8.20 2.022; 8.70 3.102; 9.20 3.591; 9.70 3.694; 10.20 3.716; 10.70 3.721; 11.20 3.722; 11.70 3.722; 12.20 3.722; 12.70 3.722; 13.20 3.722; 13.70 3.722; 14.20 3.722; 14.70 3.721
```

The crystal in r²SCAN+rVV10:

```
       N       E                     dE             d eps       ncg     rms          rms(c)
DAV:   1    -0.933552080919E+03   -0.93355E+03   -0.11763E+01  1560   0.181E+01    0.867E+00
DAV:   2    -0.933681815121E+03   -0.12973E+00   -0.76683E+00  1590   0.204E+01    0.114E+01
DAV:   3    -0.931947006437E+03    0.17348E+01   -0.47799E+00  1575   0.191E+01    0.387E+00
DAV:   4    -0.932071460827E+03   -0.12445E+00   -0.92035E-01  1680   0.471E+00    0.234E+00
DAV:   5    -0.932010554786E+03    0.60906E-01   -0.25981E-01  1680   0.333E+00    0.916E-01
DAV:   6    -0.931991044590E+03    0.19510E-01   -0.82109E-02  1635   0.166E+00    0.351E-01
DAV:   7    -0.931992148585E+03   -0.11040E-02   -0.18264E-02  1620   0.429E-01    0.137E-01
DAV:   8    -0.931992098129E+03    0.50456E-04   -0.20273E-03  1590   0.161E-01    0.695E-02
DAV:   9    -0.931992150184E+03   -0.52055E-04   -0.43485E-04  1620   0.709E-02    0.309E-02
DAV:  10    -0.931992139831E+03    0.10353E-04   -0.68105E-05  1110   0.346E-02
   1 F= -.93199214E+03 E0= -.93199214E+03  d E =-.533951E-61

 k-point     1 :       0.0000    0.0000    0.0000
  band No.  band energies     occupation 
    186       2.0762      2.00000
    187       2.2258      2.00000
    188       2.3486      2.00000
    189       3.2440      0.00000
    190       3.2771      0.00000
    191       3.5156      0.00000

 k-point     2 :       0.3333    0.0000    0.0000
  band No.  band energies     occupation 
    186       2.0409      2.00000
    187       2.0821      2.00000
    188       2.0907      2.00000
    189       3.2141      0.00000
    190       3.2500      0.00000
    191       3.4252      0.00000
```

The thin slab in HSE06, with its cycles, its levels at the two edges and its planar average:

```
       N       E                     dE             d eps       ncg     rms          rms(c)
DAV:   1    -0.334617002644E+03   -0.33462E+03   -0.21822E+01  1650   0.315E+01    0.916E+00
DAV:   2    -0.333791443450E+03    0.82556E+00   -0.18877E+00  1665   0.889E+00    0.712E+00
DAV:   3    -0.333860200705E+03   -0.68757E-01   -0.18381E+00  1740   0.860E+00    0.480E+00
DAV:   4    -0.334893141785E+03   -0.10329E+01   -0.33790E+00  1575   0.179E+01    0.714E+00
DAV:   5    -0.334212469898E+03    0.68067E+00   -0.13308E+00  1635   0.627E+00    0.495E+00
DAV:   6    -0.333413109854E+03    0.79936E+00   -0.92915E-01  1635   0.780E+00    0.761E-01
DAV:   7    -0.333780266144E+03   -0.36716E+00   -0.77210E-01  1680   0.298E+00    0.209E+00
DAV:   8    -0.333779116595E+03    0.11495E-02   -0.67397E-02  1635   0.823E-01    0.228E+00
DAV:   9    -0.333748193507E+03    0.30923E-01   -0.56160E-03  1680   0.356E-01    0.215E+00
DAV:  10    -0.333748159412E+03    0.34096E-04   -0.72331E-04  1725   0.947E-02    0.212E+00
DAV:  11    -0.333639938209E+03    0.10822E+00   -0.83324E-02  1680   0.207E+00    0.677E-01
DAV:  12    -0.333695805045E+03   -0.55867E-01   -0.18050E-01  1725   0.219E+00    0.941E-01
DAV:  13    -0.333694240974E+03    0.15641E-02   -0.23989E-02  1515   0.451E-01    0.905E-01
DAV:  14    -0.333669600563E+03    0.24640E-01   -0.24571E-02  1680   0.103E+00    0.196E-01
DAV:  15    -0.333677232819E+03   -0.76323E-02   -0.15440E-02  1710   0.402E-01    0.114E-01
DAV:  16    -0.333677529243E+03   -0.29642E-03   -0.78068E-04  1590   0.107E-01    0.661E-02
DAV:  17    -0.333682787442E+03   -0.52582E-02   -0.10678E-02  1680   0.659E-01    0.422E-01
DAV:  18    -0.333681367282E+03    0.14202E-02   -0.28303E-03  1530   0.144E-01    0.426E-01
DAV:  19    -0.333677621787E+03    0.37455E-02   -0.11059E-03  1620   0.241E-01    0.262E-01
DAV:  20    -0.333677221683E+03    0.40010E-03   -0.18703E-03  1695   0.179E-01    0.121E-01
DAV:  21    -0.333677536244E+03   -0.31456E-03   -0.56122E-04  1680   0.923E-02    0.536E-02
DAV:  22    -0.333677839975E+03   -0.30373E-03   -0.83829E-04  1710   0.189E-01    0.833E-02
DAV:  23    -0.333677780973E+03    0.59002E-04   -0.18480E-04  1485   0.458E-02    0.736E-02
DAV:  24    -0.333677662852E+03    0.11812E-03   -0.82633E-05  1500   0.529E-02    0.349E-02
DAV:  25    -0.333677688049E+03   -0.25196E-04   -0.94957E-05  1425   0.385E-02    0.512E-03
DAV:  26    -0.333677720482E+03   -0.32433E-04   -0.24503E-05   825   0.204E-02    0.907E-03
DAV:  27    -0.333677738790E+03   -0.18308E-04   -0.24568E-05  1170   0.144E-02    0.184E-02
DAV:  28    -0.333677739040E+03   -0.25067E-06   -0.45902E-06   825   0.258E-02
   1 F= -.33367774E+03 E0= -.33367774E+03  d E =-.183100E-28

 k-point     1 :       0.0000    0.0000    0.0000
  band No.  band energies     occupation 
    186      -2.2516      2.00000
    187      -2.0630      2.00000
    188      -1.9747      2.00000
    189      -0.4125      0.00000
    190      -0.3760      0.00000
    191      -0.0833      0.00000

 k-point     2 :       0.5000    0.0000    0.0000
  band No.  band energies     occupation 
    186      -2.5071      2.00000
    187      -2.3395      2.00000
    188      -2.2993      2.00000
    189      -0.4937      0.00000
    190      -0.4841      0.00000
    191      -0.3771      0.00000

−14.80 3.714; −14.30 3.714; −13.80 3.714; −13.30 3.714; −12.80 3.714; −12.30 3.714; −11.80 3.714; −11.30 3.714; −10.80 3.713; −10.30 3.709; −9.80 3.692; −9.30 3.614; −8.80 3.269; −8.30 2.189; −7.80 1.356; −7.30 0.686; −6.80 −0.247; −6.30 −2.313; −5.80 −2.525; −5.30 −3.245; −4.80 −5.585; −4.30 −6.020; −3.80 −4.297; −3.30 −4.871; −2.80 −7.174; −2.30 −5.625; −1.80 −3.151; −1.30 −3.627; −0.80 −2.839; −0.30 −2.063; 0.20 −1.913; 0.70 −2.735; 1.20 −3.467; 1.70 −3.237; 2.20 −4.951; 2.70 −7.124; 3.20 −5.529; 3.70 −4.001; 4.20 −5.792; 4.70 −5.944; 5.20 −3.631; 5.70 −2.574; 6.20 −2.491; 6.70 −0.632; 7.20 0.561; 7.70 1.205; 8.20 2.010; 8.70 3.088; 9.20 3.579; 9.70 3.684; 10.20 3.707; 10.70 3.712; 11.20 3.714; 11.70 3.714; 12.20 3.714; 12.70 3.714; 13.20 3.714; 13.70 3.714; 14.20 3.714; 14.70 3.714
```

The crystal in HSE06:

```
       N       E                     dE             d eps       ncg     rms          rms(c)
DAV:   1    -0.334852547968E+03   -0.33485E+03   -0.22987E+01  1640   0.325E+01    0.965E+00
DAV:   2    -0.333876621603E+03    0.97593E+00   -0.20861E+00  1660   0.973E+00    0.709E+00
DAV:   3    -0.333973973370E+03   -0.97352E-01   -0.18083E+00  1700   0.863E+00    0.486E+00
DAV:   4    -0.335525432232E+03   -0.15515E+01   -0.53178E+00  1600   0.208E+01    0.791E+00
DAV:   5    -0.334197484476E+03    0.13279E+01   -0.14211E+00  1640   0.809E+00    0.487E+00
DAV:   6    -0.333531148024E+03    0.66634E+00   -0.13052E+00  1540   0.875E+00    0.764E-01
DAV:   7    -0.333863398029E+03   -0.33225E+00   -0.62799E-01  1560   0.230E+00    0.177E+00
DAV:   8    -0.333880484109E+03   -0.17086E-01   -0.79797E-02  1680   0.954E-01    0.214E+00
DAV:   9    -0.333850835083E+03    0.29649E-01   -0.37059E-03  1640   0.306E-01    0.203E+00
DAV:  10    -0.333845656313E+03    0.51788E-02   -0.80634E-04  1620   0.126E-01    0.196E+00
DAV:  11    -0.333846308887E+03   -0.65257E-03   -0.11580E-04  1460   0.365E-02    0.194E+00
DAV:  12    -0.333829191527E+03    0.17117E-01   -0.21801E-03  1700   0.355E-01    0.174E+00
DAV:  13    -0.333818501355E+03    0.10690E-01   -0.60729E-03  1700   0.329E-01    0.152E+00
DAV:  14    -0.333768676471E+03    0.49825E-01   -0.61383E-02  1620   0.159E+00    0.523E-01
DAV:  15    -0.333785017923E+03   -0.16341E-01   -0.37145E-02  1660   0.702E-01    0.285E-01
DAV:  16    -0.333789295586E+03   -0.42777E-02   -0.46509E-03  1860   0.292E-01    0.361E-01
DAV:  17    -0.333790345770E+03   -0.10502E-02   -0.12389E-03  1660   0.157E-01    0.432E-01
DAV:  18    -0.333793251481E+03   -0.29057E-02   -0.13969E-03  1660   0.216E-01    0.554E-01
DAV:  19    -0.333804073712E+03   -0.10822E-01   -0.64511E-03  1660   0.463E-01    0.850E-01
DAV:  20    -0.333807670530E+03   -0.35968E-02   -0.31265E-03  1660   0.211E-01    0.992E-01
DAV:  21    -0.333813530423E+03   -0.58599E-02   -0.13611E-03  1720   0.208E-01    0.112E+00
DAV:  22    -0.333807491488E+03    0.60389E-02   -0.28420E-04  1460   0.917E-02    0.108E+00
DAV:  23    -0.333774529474E+03    0.32962E-01   -0.63768E-02  1680   0.156E+00    0.180E-01
DAV:  24    -0.333805913382E+03   -0.31384E-01   -0.66772E-02  1700   0.106E+00    0.866E-01
DAV:  25    -0.333803072963E+03    0.28404E-02   -0.70554E-03  1540   0.224E-01    0.919E-01
DAV:  26    -0.333800182962E+03    0.28900E-02   -0.90777E-04  1580   0.108E-01    0.898E-01
DAV:  27    -0.333797609741E+03    0.25732E-02   -0.21703E-04  1580   0.883E-02    0.847E-01
DAV:  28    -0.333785336303E+03    0.12273E-01   -0.59459E-03  1560   0.488E-01    0.515E-01
DAV:  29    -0.333783252613E+03    0.20837E-02   -0.10682E-02  1640   0.504E-01    0.152E-01
DAV:  30    -0.333785466786E+03   -0.22142E-02   -0.22001E-03  1620   0.152E-01    0.604E-02
DAV:  31    -0.333785696700E+03   -0.22991E-03   -0.17165E-04  1640   0.601E-02    0.382E-02
DAV:  32    -0.333785881343E+03   -0.18464E-03   -0.13421E-04  1560   0.721E-02    0.809E-02
DAV:  33    -0.333785890284E+03   -0.89409E-05   -0.59360E-05  1360   0.194E-02    0.923E-02
DAV:  34    -0.333785744067E+03    0.14622E-03   -0.30214E-05  1000   0.456E-02    0.653E-02
DAV:  35    -0.333785725792E+03    0.18275E-04   -0.53002E-05  1280   0.266E-02    0.469E-02
DAV:  36    -0.333785732476E+03   -0.66845E-05   -0.67683E-06   760   0.153E-02    0.406E-02
DAV:  37    -0.333785807876E+03   -0.75400E-04   -0.18945E-05   840   0.467E-02    0.623E-02
DAV:  38    -0.333785708638E+03    0.99238E-04   -0.25286E-05   880   0.467E-02    0.351E-02
DAV:  39    -0.333785703509E+03    0.51290E-05   -0.85408E-05  1400   0.413E-02    0.695E-03
DAV:  40    -0.333785715807E+03   -0.12299E-04   -0.70792E-06   920   0.115E-02    0.518E-03
DAV:  41    -0.333785718784E+03   -0.29764E-05   -0.32655E-06   600   0.202E-02
   1 F= -.33378572E+03 E0= -.33378572E+03  d E =-.157841E-40

 k-point     1 :       0.0000    0.0000    0.0000
  band No.  band energies     occupation 
    186       1.8176      2.00000
    187       1.9946      2.00000
    188       2.1341      2.00000
    189       3.5869      0.00000
    190       3.6174      0.00000
    191       3.8515      0.00000

 k-point     2 :       0.3333    0.0000    0.0000
  band No.  band energies     occupation 
    186       1.7417      2.00000
    187       1.8047      2.00000
    188       1.8180      2.00000
    189       3.5333      0.00000
    190       3.5701      0.00000
    191       3.7559      0.00000
```

| eV | r²SCAN+rVV10 | HSE06 |
| --- | --- | --- |
| Slab (2×1×1): vacuum level | 3.722 | 3.714 |
| Slab: highest filled level | −1.755 | −1.975 |
| Slab: their difference | 5.477 | 5.689 |
| Crystal (3×1×1): highest filled level | 2.349 | 2.134 |
| Crystal: lowest empty level | 3.214 | 3.533 |
| Crystal: gap on that mesh | 0.865 | 1.399 |

HSE06 changes the ionisation energy by 5.689 − 5.477 = +0.212 eV, and the gap by +0.534 eV, to 1.38. The electron affinity therefore changes by −0.322 eV. These changes are applied to every face, which assumes that the thin slab's levels respond as the crystal's do. As a test, the thin slab's own gap goes from 0.936 to 1.481 eV, a change that differs from the crystal's by 0.011 eV. That is taken as the error of the shift, though it tests the gap and not the valence top alone.

### The alignment

| Face | Ionisation energy, r²SCAN+rVV10 (eV) | Electron affinity (eV) | Ionisation energy, shifted by HSE06 (eV) | Electron affinity (eV) |
| --- | --- | --- | --- | --- |
| (010) | 5.45 | 4.61 | 5.66 | 4.28 |
| (011) | 5.76 | 4.91 | 5.97 | 4.59 |

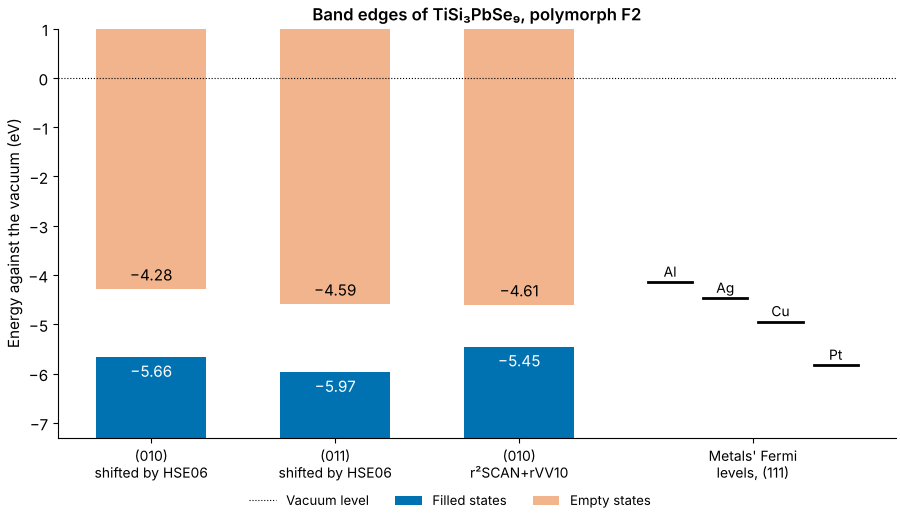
The band edges against the vacuum, face by face, beside the Fermi levels of metals as calculated in r²SCAN+rVV10.

In r²SCAN+rVV10 the (010) slab has no state as much as 0.15 eV inside the crystal's gap, on its k-mesh.

By the Schottky–Mott rule a metal of work function Φ has a barrier of Φ less the affinity for electrons, and of the ionisation energy less Φ for holes. A negative barrier means that carriers spill in. Real interfaces have states of their own, which draw the barriers toward a common value. The metals' work functions come from (111) slabs, calculated in r²SCAN+rVV10 by the same method. For each, the Fermi level and the planar average were:

```
Al, 9 layers, 20×20×1 mesh

 E-fermi :   4.0038     XC(G=0):  -7.6679     alpha+bet : -9.9940

−14.64 8.146; −13.14 8.146; −11.64 8.032; −10.14 3.371; −8.64 −3.695; −7.14 −11.490; −5.64 3.044; −4.14 −6.661; −2.64 −9.401; −1.14 3.188; 0.36 −9.142; 1.86 −6.858; 3.36 3.047; 4.86 −11.383; 6.36 −4.547; 7.86 2.814; 9.36 −13.411; 10.86 7.278; 12.36 8.130; 13.86 8.147; 15.36 8.145
```

So Al has 8.146 − (4.004) = 4.14 eV.

```
Ag, 9 layers, 20×20×1 mesh

 E-fermi :   3.0705     XC(G=0):  -8.9833     alpha+bet : -6.3007

−15.12 7.538; −13.62 7.537; −12.12 7.489; −10.62 5.384; −9.12 −10.134; −7.62 −4.396; −6.12 2.654; −4.62 −13.264; −3.12 0.235; −1.62 −0.237; −0.12 −13.071; 1.38 2.918; 2.88 −5.026; 4.38 −9.917; 5.88 3.656; 7.38 −9.875; 8.88 −4.741; 10.38 3.585; 11.88 7.450; 13.38 7.536; 14.88 7.538
```

So Ag has 7.538 − (3.070) = 4.47 eV.

```
Cu, 10 layers, 22×22×1 mesh

 E-fermi :   1.7365     XC(G=0):  -9.4817     alpha+bet : -7.3724

−14.81 6.679; −13.31 6.674; −11.81 6.627; −10.31 4.255; −8.81 −5.879; −7.31 −8.695; −5.81 −1.137; −4.31 0.255; −2.81 −7.567; −1.31 −7.301; 0.19 0.661; 1.69 −1.623; 3.19 −9.003; 4.69 −5.147; 6.19 1.355; 7.69 −3.765; 9.19 −9.046; 10.69 5.743; 12.19 6.656; 13.69 6.675; 15.19 6.680
```

So Cu has 6.679 − (1.736) = 4.94 eV.

```
Pt, 9 layers, 20×20×1 mesh

 E-fermi :   4.3449     XC(G=0): -10.1580     alpha+bet : -9.2344

−14.69 10.172; −13.19 10.170; −11.69 10.127; −10.19 6.765; −8.69 −10.223; −7.19 −10.721; −5.69 3.965; −4.19 −12.144; −2.69 −10.215; −1.19 3.995; 0.31 −12.902; 1.81 −9.117; 3.31 3.831; 4.81 −13.684; 6.31 −8.427; 7.81 4.113; 9.31 −14.334; 10.81 9.616; 12.31 10.164; 13.81 10.171; 15.31 10.172
```

So Pt has 10.172 − (4.345) = 5.83 eV.

The barriers are those on (010) in the HSE06-shifted levels, whose ionisation energy is 5.66 eV and affinity 4.28 eV. Another face's differ as its edges do.

| Metal | Φ on (111) (eV) | Barrier for electrons (eV) | Barrier for holes (eV) |
| --- | --- | --- | --- |
| Al | 4.14 | −0.14 | 1.52 |
| Ag | 4.47 | 0.18 | 1.20 |
| Cu | 4.94 | 0.66 | 0.72 |
| Pt | 5.83 | 1.54 | −0.16 |

### Wall times

VASP, r²SCAN+rVV10: the crystal of 56 atoms on a 4×2×2 mesh took 31 minutes on a machine with 16 CPU cores. VASP, HSE06 and r²SCAN+rVV10 together: the crystal of 56 atoms on a 3×1×1 mesh took 32 minutes on a machine with 60 CPU cores. VASP, HSE06 and r²SCAN+rVV10 together: the thin slab of 56 atoms on a 2×1×1 mesh took 96 minutes on half of a machine with 60 CPU cores.

### Result

On (010), the lowest of the faces that give band edges in DFT, the ionisation energy is 5.66 ± 0.05 eV and the electron affinity 4.28 ± 0.05 eV in the HSE06-shifted levels, with a gap of 1.38 eV. The error in eV is 0.052 for the inner cores' scatter, 0.003 for the last step of the relaxation, 0.001 for the mesh and 0.011 for the hybrid's shift, which combine as √(0.052² + 0.003² + 0.001² + 0.011²) = 0.053, and leaves out the functional's own. In r²SCAN+rVV10 they are 5.45 and 4.61 eV, which shows how much the functional matters. In the HSE06-shifted levels they are 5.97 and 4.59 eV on (011).

By the Schottky–Mott rule, which ignores the interface's own states, the barrier for electrons from Al is none, and that for holes from Pt is none. Water's redox levels weren't simulated, so nothing is claimed about splitting it.

### Limits

The faces are clean and in vacuum. Water, adsorbates or another termination add dipoles, which would move these levels. Spin–orbit coupling is left out, and would move an edge that lies on a heavy element.

## Native point defects in polymorph F2 of TiSi₃PbSe₉

### The set-up

The host is state F2-1, which belongs to polymorph F2. Its space group is P-1, with 56 atoms in its smallest cell.

Each defect is put in a supercell of 112 atoms, whose edges are 12.27, 14.66 and 16.67 Å and whose angles are 84.2°, 88.1° and 87.7°. A defect lies 12.27 Å from its nearest image. The supercell's vectors are the rows (2, 0, 0), (0, 1, 0) and (0, 0, 1) in the small cell's. The cell is held at the perfect crystal's size and shape, as suits a dilute defect, and all the atoms move, with no symmetry imposed.

The energies are from VASP in r²SCAN+rVV10, with plane waves to 330 eV and lighter PAW datasets than the crystal's own relaxation had, as is usual for supercells. The supercell has one k-point, (0.230, 0.270, −0.250), chosen so that the waves of the shortest lattice vectors are small there, which is meant to average a defect level's dispersion. A second point, (0.147, 0.520, 0.500), is used to measure the error of that choice. VASP's output for the small cell, with these settings, ended as follows.

```
       N       E                     dE             d eps       ncg     rms          rms(c)
...
DAV:   5    -0.924425793641E+03    0.25608E-01   -0.42572E-01  7550   0.248E+00    0.298E+00
DAV:   6    -0.924377252534E+03    0.48541E-01   -0.17956E-01  7330   0.179E+00    0.148E+00
DAV:   7    -0.924372888561E+03    0.43640E-02   -0.46173E-02  7460   0.111E+00    0.759E-01
DAV:   8    -0.924365122845E+03    0.77657E-02   -0.21748E-02  6985   0.623E-01    0.397E-01
DAV:   9    -0.924365062242E+03    0.60602E-04   -0.32089E-03  7200   0.124E-01    0.333E-01
DAV:  10    -0.924365089623E+03   -0.27381E-04   -0.30359E-04  7690   0.644E-02    0.255E-01
DAV:  11    -0.924364855154E+03    0.23447E-03   -0.58103E-04  7430   0.705E-02    0.860E-02
DAV:  12    -0.924364866160E+03   -0.11006E-04   -0.53719E-05  4380   0.192E-02
   1 F= -.92436487E+03 E0= -.92436487E+03  d E =-.809090E-26

  free  energy   TOTEN  =      -924.36486616 eV
  energy  without entropy=     -924.36486616  energy(sigma->0) =     -924.36486616
```

The perfect supercell's runs took 24 min of wall time on 16 CPU cores. VASP's last iterations for it, and its energy in eV, were these.

```
       N       E                     dE             d eps       ncg     rms          rms(c)
...
DAV:   3    -0.184884319162E+04    0.48756E-01   -0.31301E-01   988   0.126E+00    0.844E-01
DAV:   4    -0.184883990825E+04    0.32834E-02   -0.16965E-01  1008   0.877E-01    0.563E-01
DAV:   5    -0.184883713282E+04    0.27754E-02   -0.46801E-02   940   0.440E-01    0.277E-01
DAV:   6    -0.184883683915E+04    0.29367E-03   -0.81581E-03   936   0.215E-01    0.197E-01
DAV:   7    -0.184883667552E+04    0.16362E-03   -0.38209E-03   880   0.107E-01    0.963E-02
DAV:   8    -0.184883661429E+04    0.61235E-04   -0.68532E-04   520   0.664E-02
   1 F= -.18488366E+04 E0= -.18488366E+04  d E =-.104058E-26

  free  energy   TOTEN  =     -1848.83661429 eV
  energy  without entropy=    -1848.83661429  energy(sigma->0) =    -1848.83661429
```

With the second sampling of k, which measures the error of the first, it gave this.

```
   1 F= -.18489131E+04 E0= -.18489131E+04  d E =-.419816E-21
```

Its levels round the gap, in eV, were these.

```
 k-point     1 :       0.2300    0.2700   -0.2500
  band No.  band energies     occupation
    355       2.2047      2.00000
    356       2.2200      2.00000
    357       2.2685      2.00000
    358       2.2904      2.00000
    359       2.2968      2.00000
    360       2.4009      2.00000
    361       3.3761      0.00000
    362       3.4152      0.00000
    363       3.4181      0.00000
    364       3.4651      0.00000
    365       3.5870      0.00000
    366       3.6282      0.00000
```

It printed this electrostatic potential at each atom, as an electron's energy in eV. Its atoms are Si 1 to 24, Ti 25 to 32, Se 33 to 104 and Pb 105 to 112.

```
       1 -90.3928       2 -90.3612       3 -90.2836       4 -90.2426       5 -90.4192
       6 -90.4475       7 -90.3612       8 -90.3930       9 -90.2423      10 -90.2832
      11 -90.4475      12 -90.4189      13 -90.3930      14 -90.3613      15 -90.2832
      16 -90.2422      17 -90.4186      18 -90.4476      19 -90.3612      20 -90.3927
      21 -90.2425      22 -90.2835      23 -90.4474      24 -90.4188      25 -59.9310
      26 -59.8850      27 -59.8853      28 -59.9353      29 -59.9356      30 -59.8880
      31 -59.8852      32 -59.9355      33 -59.2237      34 -59.3071      35 -59.3818
      36 -59.4030      37 -59.6039      38 -59.3710      39 -59.4188      40 -59.6092
      41 -59.4178      42 -59.5048      43 -59.4822      44 -59.4745      45 -58.8084
      46 -59.3662      47 -59.4364      48 -59.5738      49 -58.8400      50 -59.3025
      51 -59.3076      52 -59.2239      53 -59.4181      54 -59.4189      55 -59.4818
      56 -59.3022      57 -59.4030      58 -59.5737      59 -59.3818      60 -59.4740
      61 -59.6032      62 -59.5042      63 -58.8408      64 -59.4359      65 -59.3650
      66 -59.6094      67 -58.8085      68 -59.3711      69 -59.2237      70 -59.3080
      71 -59.3818      72 -59.4032      73 -59.6029      74 -59.3712      75 -59.4190
      76 -59.6092      77 -59.4176      78 -59.5043      79 -59.4814      80 -59.4741
      81 -58.8087      82 -59.3651      83 -59.4363      84 -59.5735      85 -58.8404
      86 -59.3022      87 -59.3082      88 -59.2237      89 -59.4180      90 -59.4189
      91 -59.4817      92 -59.3025      93 -59.4029      94 -59.5738      95 -59.3815
      96 -59.4741      97 -59.6025      98 -59.5047      99 -58.8399     100 -59.4366
     101 -59.3653     102 -59.6091     103 -58.8081     104 -59.3711     105-100.5175
     106-100.5609     107-100.5605     108-100.5183     109-100.5178     110-100.5609
     111-100.5615     112-100.5172
```

With these settings the largest force in the small cell was 0.051 eV/Å, so its atoms were relaxed again, which left 0.038 eV/Å on a 4×2×2 mesh. All the work on the small cell took 16 min of wall time on 60 CPU cores. The perfect supercell's energy is −1848.8366 eV, or −16.5075 eV per atom, against −924.3649/56 = −16.5065 from the small cell on that mesh. Defects are compared with the perfect supercell, and the second sampling shows how much of that difference cancels.

A defect's formation energy is

E_f = E_defect − E_perfect + E_corr − Σ n_i μ_i + q (E_v + E_F),

where n_i atoms of element i are added from a reservoir at the chemical potential μ_i, q is the defect's charge, E_v is the top of the valence band, E_F is the Fermi level above it, and E_corr removes what the charge owes to the cell's finite size. The sections that follow find each term.

### The band edges and the screening

These are the small cell's levels, in eV, at the k-points that hold the valence band's top and the conduction band's bottom.

```
 k-point     1 :       0.0000    0.0000    0.5000
  band No.  band energies     occupation
    177       2.2460      2.00000
    178       2.2981      2.00000
    179       2.4182      2.00000
    180       2.5322      2.00000
    181       3.4177      0.00000
    182       3.4448      0.00000
    183       3.7014      0.00000

 k-point     2 :       0.5000    0.5000    0.5000
  band No.  band energies     occupation
    178       2.2049      2.00000
    179       2.2827      2.00000
    180       2.3390      2.00000
    181       3.3653      0.00000
    182       3.4170      0.00000
    183       3.5651      0.00000
    184       3.6429      0.00000
```

In the small cell the valence band's top is at 2.532 eV and the conduction band's bottom at 3.365 eV, from the cell's mean electrostatic potential. That is a gap of 0.83 eV, against 0.84 eV with the fuller PAW datasets and cutoff of the crystal's own relaxation.

A semilocal gap is too narrow, and it's mostly the edges that are wrong, while a localised level stays nearly put against the mean potential. So the edges were also calculated in HSE06, at the same geometry, and both functionals were given the same 2×1×1 mesh. Together the two took 8 min of wall time on 60 CPU cores.

r²SCAN+rVV10 gave these levels at the two edges.

```
 k-point     1 :       0.0000    0.0000    0.0000
  band No.  band energies     occupation
    177       2.2025      2.00000
    178       2.2519      2.00000
    179       2.4050      2.00000
    180       2.5284      2.00000
    181       3.4117      0.00000
    182       3.4463      0.00000
    183       3.6874      0.00000

 k-point     2 :       0.5000    0.0000    0.0000
  band No.  band energies     occupation
    178       2.1702      2.00000
    179       2.2807      2.00000
    180       2.3279      2.00000
    181       3.3671      0.00000
    182       3.4063      0.00000
    183       3.5504      0.00000
    184       3.6040      0.00000
```

HSE06 gave these levels at the two edges.

```
 k-point     1 :       0.0000    0.0000    0.0000
  band No.  band energies     occupation
    177       1.9482      2.00000
    178       1.9982      2.00000
    179       2.1727      2.00000
    180       2.3133      2.00000
    181       3.7496      0.00000
    182       3.7827      0.00000
    183       4.0187      0.00000

 k-point     2 :       0.5000    0.0000    0.0000
  band No.  band energies     occupation
    178       1.8611      2.00000
    179       1.9632      2.00000
    180       2.0332      2.00000
    181       3.6759      0.00000
    182       3.7108      0.00000
    183       3.8522      0.00000
    184       3.9092      0.00000
```

| Edge on that mesh | r²SCAN+rVV10 (eV) | HSE06 (eV) | Shift (eV) |
|---|---|---|---|
| Valence top | 2.528 | 2.313 | −0.215 |
| Conduction bottom | 3.367 | 3.676 | +0.309 |

With those shifts E_v = 2.532 + (−0.215) = 2.317 eV, and the gap is 3.365 + (0.309) − (2.317) = 1.36 eV. All Fermi levels and transition levels below are measured from this E_v. The defects' own energies stay those of r²SCAN+rVV10. Spin–orbit coupling is left out.

A charged defect is screened by both the electrons and the relaxed ions, so its correction needs the static permittivity.

The tensor is the one that DFT gave for this polymorph's dielectric response, and its principal values are 10.3, 11.9 and 18.3.

| Static permittivity | x | y | z |
|---|---|---|---|
| x | 17.80 | 1.75 | −0.54 |
| y | 1.75 | 10.74 | −0.28 |
| z | −0.54 | −0.28 | 11.97 |

### The chemical potentials

The potentials must add up to the crystal's energy, and mustn't be so high that another phase would grow instead. From the competing phases that the structure search had relaxed in its learned potential, those that bound this region were picked, with the pure elements, and calculated with the supercells' settings. Each takes the form that that potential puts lowest at 0 K, or a nearly equal one, so molecular elements are solids or lone molecules with no thermal energy. A phase whose cell had already been relaxed in DFT, for the crystal's stability, keeps that cell, and only its atoms move. A large or difficult phase's cell was relaxed in the machine-learned potential that the table names, and only its atoms in DFT.

VASP's last line for each phase is this, with the cell that it's for.

```
Se1Pb1          1 F= -.71410868E+02 E0= -.71410868E+02  d E =-.163091E-12
Ti1Se2          1 F= -.44920605E+02 E0= -.44919515E+02  d E =-.218057E-02
Si4Se16Pb8      1 F= -.72576698E+03 E0= -.72576698E+03  d E =-.501878E-13
Si4Se8          1 F= -.15407267E+03 E0= -.15407267E+03  d E =-.587925E-18
Ti2             1 F= -.25398549E+02 E0= -.25394158E+02  d E =-.878273E-02
Se3             1 F= -.42470223E+02 E0= -.42470223E+02  d E =-.333289E-14
Pb1             1 F= -.55903597E+02 E0= -.55900415E+02  d E =-.636290E-02
Si2             1 F= -.17403130E+02 E0= -.17403130E+02  d E =-.161723E-09
Ti5Se8          1 F= -.19446302E+03 E0= -.19444437E+03  d E =-.373023E-01
Ti13Se24        1 F= -.55381918E+03 E0= -.55377842E+03  d E =-.815193E-01
Se10Ti2         1 F= -.17467465E+03 E0= -.17467465E+03  d E =-.717196E-14
Se6Ti2          1 F= -.11796323E+03 E0= -.11796323E+03  d E =-.868435E-14
```

A phase's energy is its E0 over its atoms, and its formation energy is that less the pure elements' in the same proportions. For the crystal that is −16.5065 − (0.0714 × (−12.6971) + 0.2143 × (−8.7016) + 0.0714 × (−55.9004) + 0.6429 × (−14.1567)) = −0.641 eV per atom.

| Phase | Space group | Energy (eV/atom) | Formation energy (eV/atom) | In the learned potential | Source |
|---|---|---|---|---|---|
| PbSe | Fm-3m | −35.7054 | −0.677 | −0.516 | DFT |
| TiSe₂ | P-3m1 | −14.9732 | −1.303 | −1.215 | DFT |
| SiPb₂Se₄ | P2_1/c | −25.9202 | −0.616 | −0.534 | DFT |
| SiSe₂ | P2_1/c | −12.8394 | −0.501 | −0.527 | DFT |
| Ti | P6_3/mmc | −12.6971 | 0.000 | 0.000 | DFT |
| Se | P3_221 | −14.1567 | 0.000 | 0.000 | DFT |
| Pb | Fm-3m | −55.9004 | 0.000 | 0.000 | DFT |
| Si | Fd-3m | −8.7016 | 0.000 | 0.000 | DFT |
| Ti₅Se₈ | C2/m | −14.9573 | −1.362 | −1.299 | DFT |
| Ti₁₃Se₂₄ | P-1 | −14.9670 | −1.323 | −1.245 | DFT, in PET-MAD's cell |
| TiSe₅ | Cmcm | −14.5562 | −0.643 | −0.626 | DFT |
| TiSe₃ | P2_1/m | −14.7454 | −0.954 | −0.931 | DFT |
| TiSi₃PbSe₉ | P-1 | −16.5065 | −0.641 |  | DFT |

With these settings the crystal lies 60 meV per atom above a mixture of TiSe₂, SiPb₂Se₄ and SiSe₂, so no chemical potentials make it stable. A choice has to be made, and the one made here is to raise every other phase by those 60 meV per atom. The crystal then just touches that mixture, and the potentials can move only as far as the mixture's own can. This describes a metastable crystal that is kept from splitting, and a potential can exceed its pure element's by that much.

Writing Δμ for a potential less the pure element's, the crystal requires 0.0714 Δμ(Ti) + 0.2143 Δμ(Si) + 0.0714 Δμ(Pb) + 0.6429 Δμ(Se) = −0.641 eV. The region's corners are these, in eV.

| Δμ(Ti) | Δμ(Si) | Δμ(Pb) | Δμ(Se) | Phases that it touches |
|---|---|---|---|---|
| −3.85 | −1.44 | −1.34 | 0.06 | TiSe₂, SiPb₂Se₄, SiSe₂, Se |
| −2.35 | 0.06 | −0.59 | −0.69 | TiSe₂, SiPb₂Se₄, SiSe₂, Si |

Two conditions are followed in full, each the mean of the corners at one extreme. Se-rich, where the crystal touches TiSe₂, SiPb₂Se₄, SiSe₂ and Se, has Δμ = −3.85 eV for Ti, −1.44 eV for Si, −1.34 eV for Pb and 0.06 eV for Se. Se-poor, where the crystal touches TiSe₂, SiPb₂Se₄, SiSe₂ and Si, has Δμ = −2.35 eV for Ti, 0.06 eV for Si, −0.59 eV for Pb and −0.69 eV for Se.

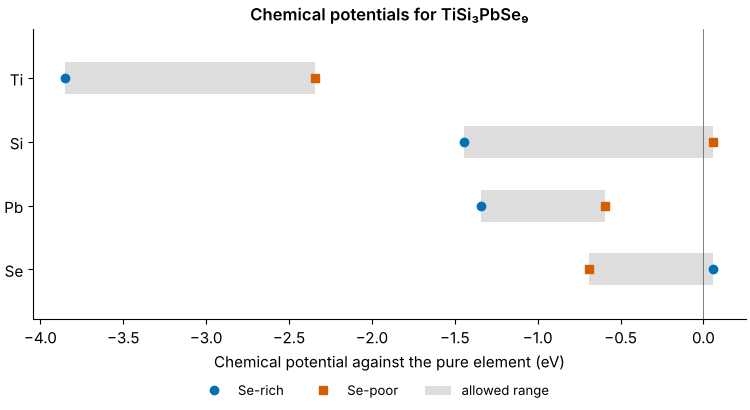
The range over which each element's chemical potential can vary, and its values under the two conditions that are used. The ranges aren't independent, since the potentials must add up to the crystal's own energy.

### Choosing each defect's site

The small cell has 28 distinct sites, and the widest corners of the atoms' Voronoi cells give 8 distinct voids. Its vectors are (6.136, 0.013, −0.001), (0.559, 14.645, −0.014) and (0.562, 1.680, 16.572) Å.

| Site | Fractional coordinates | In the small cell | Nearest atom (Å) |
|---|---|---|---|
| Ti1 | 0.190 0.702 0.450 | 2 |  |
| Ti2 | 0.615 0.778 0.541 | 2 |  |
| Si1 | 0.481 0.843 0.945 | 2 |  |
| Si2 | 0.295 0.679 0.032 | 2 |  |
| Si3 | 0.965 0.919 0.837 | 2 |  |
| Si4 | 0.812 0.596 0.140 | 2 |  |
| Si5 | 0.757 0.690 0.331 | 2 |  |
| Si6 | 0.041 0.800 0.659 | 2 |  |
| Pb1 | 0.509 0.000 0.678 | 2 |  |
| Pb2 | 0.269 0.492 0.295 | 2 |  |
| Se1 | 0.476 0.625 0.529 | 2 |  |
| Se2 | 0.323 0.856 0.464 | 2 |  |
| Se3 | 0.408 0.800 0.676 | 2 |  |
| Se4 | 0.332 0.822 0.073 | 2 |  |
| Se5 | 0.951 0.676 0.597 | 2 |  |
| Se6 | 0.816 0.897 0.965 | 2 |  |
| Se7 | 0.447 0.700 0.904 | 2 |  |
| Se8 | 0.319 0.957 0.860 | 2 |  |
| Se9 | 0.389 0.687 0.314 | 2 |  |
| Se10 | 0.908 0.781 0.790 | 2 |  |
| Se11 | 0.847 0.808 0.399 | 2 |  |
| Se12 | 0.883 0.725 0.200 | 2 |  |
| Se13 | 0.111 0.537 0.790 | 2 |  |
| Se14 | 0.861 0.912 0.578 | 2 |  |
| Se15 | 0.942 0.573 0.406 | 2 |  |
| Se16 | 0.456 0.562 0.113 | 2 |  |
| Se17 | 0.122 0.954 0.242 | 2 |  |
| Se18 | 0.956 0.630 0.012 | 2 |  |
| void 1 | 0.475 0.147 0.779 | 2 | 2.86 |
| void 2 | 0.076 0.109 0.881 | 2 | 2.67 |
| void 3 | 0.464 0.637 0.760 | 2 | 2.66 |
| void 4 | 0.728 0.888 0.236 | 2 | 2.65 |
| void 5 | 0.757 0.010 0.442 | 2 | 2.64 |
| void 6 | 0.390 0.336 0.238 | 2 | 2.63 |
| void 7 | 0.387 0.620 0.685 | 2 | 2.63 |
| void 8 | 0.223 0.415 0.119 | 2 | 2.63 |

Every vacancy, interstitial and antisite was first relaxed, shaken and neutral, in the potential PET-MAD, with the far atoms held, and the lowest site of each kind went on to DFT. Cations and anions were put on one another's sites only where their electronegativities are close. Such a potential knows no charge states, so a charged defect may prefer another site. The table gives the energy that it returned for each, in eV, with a star where the relaxation hadn't ended. The perfect supercell's was −577.520.

| Defect | Sites | Chosen |
|---|---|---|
| Ti vacancy | Ti1 −564.440*; Ti2 −565.398 | Ti2 |
| Ti interstitial | void 1 −584.080; void 2 −584.175; void 3 −584.311; void 4 −583.515; void 5 −584.802*; void 6 −583.361; void 7 −585.016; void 8 −584.472* | void 7 |
| Ti-on-Si antisite | Si1 −580.402; Si2 −580.395; Si3 −580.324; Si4 −580.298; Si5 −580.549; Si6 −580.538 | Si5 |
| Ti-on-Pb antisite | Pb1 −580.799; Pb2 −580.397 | Pb1 |
| Si vacancy | Si1 −567.758; Si2 −567.668; Si3 −569.026; Si4 −568.903; Si5 −567.790; Si6 −567.875 | Si3 |
| Si interstitial | void 1 −581.550; void 2 −581.415; void 3 −581.561; void 4 −581.453; void 5 −581.776; void 6 −581.275; void 7 −581.815; void 8 −581.226 | void 7 |
| Si-on-Ti antisite | Ti1 −573.213; Ti2 −573.114 | Ti1 |
| Si-on-Pb antisite | Pb1 −577.722; Pb2 −577.648 | Pb1 |
| Pb vacancy | Pb1 −571.362; Pb2 −571.365 | Pb2 |
| Pb interstitial | void 1 −581.319; void 2 −581.024; void 3 −581.053; void 4 −581.302; void 5 −580.731; void 6 −580.968; void 7 −581.161; void 8 −580.952 | void 1 |
| Pb-on-Ti antisite | Ti1 −570.875; Ti2 −570.646 | Ti1 |
| Pb-on-Si antisite | Si1 −573.923; Si2 −573.880; Si3 −573.926; Si4 −573.956; Si5 −574.388; Si6 −574.384 | Si5 |
| Pb-on-Se antisite | Se1 −575.335; Se2 −574.965; Se3 −575.582*; Se4 −575.782; Se5 −575.074; Se6 −575.650; Se7 −575.867; Se8 −575.472; Se9 −575.349*; Se10 −575.578; Se11 −575.841; Se12 −575.726; Se13 −575.798; Se14 −576.030; Se15 −575.927; Se16 −575.637*; Se17 −576.033; Se18 −575.842 | Se17 |
| Se vacancy | Se1 −571.685; Se2 −571.731; Se3 −571.519; Se4 −571.388; Se5 −571.213; Se6 −571.687; Se7 −571.419; Se8 −572.028; Se9 −571.415; Se10 −571.786; Se11 −571.308; Se12 −571.693; Se13 −572.027; Se14 −571.519; Se15 −571.332; Se16 −571.836; Se17 −572.218; Se18 −571.637 | Se17 |
| Se interstitial | void 1 −580.085; void 2 −579.026; void 3 −580.371; void 4 −579.708; void 5 −580.197; void 6 −580.091; void 7 −580.356; void 8 −579.840 | void 3 |
| Se-on-Pb antisite | Pb1 −575.637; Pb2 −575.552 | Pb1 |

Together these 100 relaxations took 4 min of wall time on 60 CPU cores.

### How a charged supercell is read

A charged supercell has a neutralising background, and its charge meets its own images. The correction is that of Kumagai and Oba: the energy of a point charge's lattice in the permittivity above is taken away, and so is q times the constant by which the potential at the far atoms differs from that point charge's. The scatter about that constant, to which strain, shifted layers and any carrier held far from the defect also add, goes into the error bar. One thing is added to their method. A host atom whose potential misses the far atoms' median by over 1.5 V, and five times their median miss, has usually changed its charge or its bonds. So it and its nearest neighbours aren't counted among the far atoms.

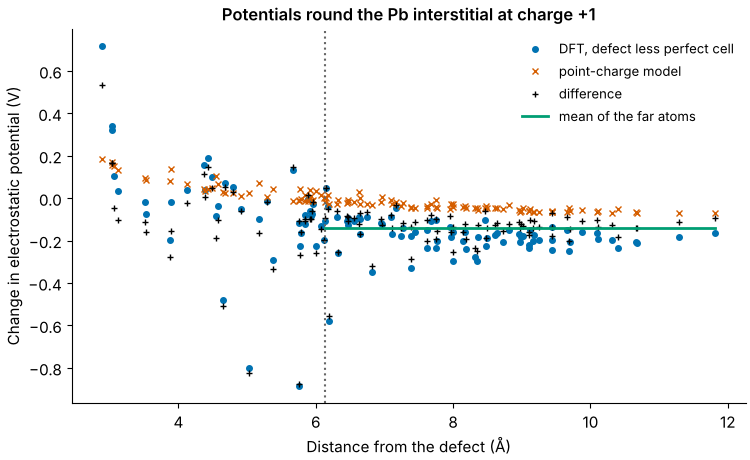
The change in potential at each atom round the Pb interstitial at charge +1, against that of a screened point charge. Beyond the dotted line, at 6.14 Å, the difference averages −0.139 V and scatters by 0.076 V.

Each defect's orbitals are measured from the perfect supercell's highest filled level, 2.401 eV, after aligning the two cells' mean potentials. Those well inside its gap, which ends at 0.98 eV on this scale, are listed, with the last filled and first empty ones. That highest level isn't E_v, since the supercell's one k-point misses the true band edges. In the same functional those lie at 0.13 and 0.96 eV on this scale. Atoms are numbered as in each supercell.

An orbital spans 1/Σw² atoms, where w are its shares in the atoms' spheres. The perfect supercell's highest filled and lowest empty orbitals span 53.3 and 10.9. A carrier counts as gone to a band if its orbital spans over 40% as many atoms as that band's, and lies no more than 0.35 eV into the gap from it. If the orbital closely resembles the band's own, twice that depth is allowed. An orbital that spans at most 12 atoms, and is centred within 3.2 Å of the defect, always counts as the defect's own. So does one that is mostly on a single ion, or whose band's edge is itself a level of single ions.

### The defects, one by one

Each energy's error bar adds these in quadrature, in this order: its change with the second sampling of k, the charge times the scatter of the far atoms' potentials, and the energy that the optimiser still expected to gain, or that of the last three steps where a large force was left. The sum goes up to the next 0.01 eV, unless it's within 0.003 eV of the one below, and is never under 0.01 eV. In VASP's lines F is the free energy and E0 the energy without smearing, which is the one used, and the count of steps starts again whenever the program did. Each defect's first charges were guessed from its ions' nominal charges or valence electrons, and go up to three steps towards neutral or just past it. The cheaper defects at least got a further charge where the last had a half-filled level or lost a carrier to a band, and some a second start where two charges had relaxed to different structures. Where a cation can lose or gain a lone pair, a charge two away from the nominal one was also started that way, though its carriers may have ended elsewhere, as its orbitals show. A transition level's error bar is found in the same way, from the difference of its two states' changes with k and from their other parts, over the change of charge.

The nominal charges, +4 for Ti, +4 for Si, +2 for Pb and −2 for Se, balance the formula and choose the charges and dopants that are tried. They needn't be the ions' real ones.

#### The Ti vacancy, on site Ti2

##### Charge 0, started with one Pb oxidised by two

VASP printed this energy after each step of the relaxation, in eV, and then these last iterations.

```
   1 F= -.18253131E+04 E0= -.18253131E+04  d E =-.335139E-04
   1 F= -.18279017E+04 E0= -.18279006E+04  d E =-.182790E+04
   2 F= -.18292969E+04 E0= -.18292924E+04  d E =-.182930E+04
   3 F= -.18300247E+04 E0= -.18300237E+04  d E =-.183002E+04
   4 F= -.18304850E+04 E0= -.18304849E+04  d E =-.183049E+04
   5 F= -.18307850E+04 E0= -.18307850E+04  d E =-.183078E+04
   6 F= -.18309011E+04 E0= -.18309011E+04  d E =-.183090E+04
   7 F= -.18310879E+04 E0= -.18310879E+04  d E =-.183109E+04
   8 F= -.18311966E+04 E0= -.18311966E+04  d E =-.183120E+04
   9 F= -.18313530E+04 E0= -.18313530E+04  d E =-.183135E+04
  10 F= -.18314647E+04 E0= -.18314647E+04  d E =-.183146E+04
  11 F= -.18315465E+04 E0= -.18315465E+04  d E =-.183155E+04
  12 F= -.18316189E+04 E0= -.18316189E+04  d E =-.183162E+04
  13 F= -.18316802E+04 E0= -.18316802E+04  d E =-.183168E+04
  14 F= -.18317109E+04 E0= -.18317109E+04  d E =-.183171E+04
  15 F= -.18317243E+04 E0= -.18317243E+04  d E =-.183172E+04
  16 F= -.18317364E+04 E0= -.18317364E+04  d E =-.183174E+04
  17 F= -.18317461E+04 E0= -.18317461E+04  d E =-.183175E+04
  18 F= -.18317556E+04 E0= -.18317556E+04  d E =-.183176E+04
  19 F= -.18317692E+04 E0= -.18317692E+04  d E =-.183177E+04
  20 F= -.18317807E+04 E0= -.18317807E+04  d E =-.183178E+04
  21 F= -.18317829E+04 E0= -.18317829E+04  d E =-.183178E+04
  22 F= -.18317854E+04 E0= -.18317854E+04  d E =-.183179E+04
  23 F= -.18317865E+04 E0= -.18317865E+04  d E =-.183179E+04
  24 F= -.18317984E+04 E0= -.18317984E+04  d E =-.183180E+04
  25 F= -.18318044E+04 E0= -.18318044E+04  d E =-.183180E+04
  26 F= -.18318064E+04 E0= -.18318064E+04  d E =-.183181E+04
  27 F= -.18318082E+04 E0= -.18318082E+04  d E =-.183181E+04
   1 F= -.18318089E+04 E0= -.18318089E+04  d E =-.866211E-30

       N       E                     dE             d eps       ncg     rms          rms(c)
...
DAV:   2    -0.183184922828E+04    0.82299E-01   -0.49149E-01   784   0.170E+00    0.108E+00
DAV:   3    -0.183181564194E+04    0.33586E-01   -0.19703E-01   944   0.108E+00    0.729E-01
DAV:   4    -0.183181080337E+04    0.48386E-02   -0.10848E-01   984   0.679E-01    0.417E-01
DAV:   5    -0.183180925989E+04    0.15435E-02   -0.27444E-02   856   0.346E-01    0.228E-01
DAV:   6    -0.183180908014E+04    0.17975E-03   -0.56113E-03   912   0.169E-01    0.166E-01
DAV:   7    -0.183180891122E+04    0.16891E-03   -0.20658E-03   760   0.883E-02
   1 F= -.18318089E+04 E0= -.18318089E+04  d E =-.866211E-30

  free  energy   TOTEN  =     -1831.80891122 eV
  energy  without entropy=    -1831.80891122  energy(sigma->0) =    -1831.80891122
```

It has 4 holes more than the nominal charges would give. It started from the atoms of charge −2, with that cation's neighbours drawn in. In 29 steps F fell by 6.50 eV, E0 ended at −1831.8089 eV, and the largest force ended at 0.029 eV/Å. Its electrons are even in number, and this run had no unpaired spins. The relaxation and the second sampling of k took 69 min of wall time on 16 CPU cores.

Its atoms are Si 1 to 24, Ti 25 to 31, Se 32 to 103 and Pb 104 to 111. These are the relaxed atoms nearest to the defect, and any others that moved far.

| Atom | From the defect (Å) | Offset x, y, z (Å) | Moved (Å) |
|---|---|---|---|
| Se33 | 1.76 | −1.40 0.76 −0.75 | 0.71 |
| Se34 | 2.20 | −1.18 0.91 1.62 | 0.72 |
| Se36 | 2.38 | 1.92 −1.14 0.83 | 0.31 |
| Se42 | 3.04 | 1.64 0.42 −2.53 | 0.40 |
| Se32 | 3.13 | −1.11 −2.93 −0.18 | 0.66 |
| Ti25 | 3.19 | −2.54 −1.52 −1.19 | 0.43 |
| Si18 | 3.68 | 2.99 0.36 2.11 | 0.38 |
| Ti28 | 3.77 | 3.30 −1.10 −1.46 | 0.22 |
| Si5 | 3.82 | 0.79 −1.45 −3.45 | 0.24 |
| Se45 | 3.85 | 2.61 2.53 1.27 | 1.31 |
| Si6 | 4.01 | −3.46 0.64 1.91 | 0.15 |
| Se40 | 4.07 | −1.48 −1.32 −3.55 | 0.47 |
| Se46 | 4.17 | 1.77 −3.09 −2.16 | 0.17 |
| Pb106 | 4.34 | 0.73 −3.50 2.46 | 0.34 |
| Se69 | 4.56 | 4.31 1.21 −0.86 | 0.46 |
| Se41 | 4.66 | 2.04 0.18 4.19 | 0.30 |
| Pb104 | 4.73 | −1.35 3.85 2.39 | 0.98 |
| Se62 | 5.24 | 1.72 3.75 3.23 | 0.65 |
| Se77 | 5.72 | −3.92 0.46 4.14 | 0.30 |
| Se70 | 5.78 | 5.24 0.19 2.43 | 0.50 |
| Pb105 | 6.34 | −2.35 −4.36 −3.95 | 0.30 |

These pairs are much closer than any of their kind in the perfect crystal: Se–Se at 2.38 Å and Se–Se at 2.48 Å.

VASP's levels round the last filled one were these, in eV.

```
 k-point     1 :       0.2300    0.2700   -0.2500
  band No.  band energies     occupation
    350       2.1891      2.00000
    351       2.2263      2.00000
    352       2.2632      2.00000
    353       2.3360      2.00000
    354       2.3992      2.00000
    355       2.5596      2.00000
    356       3.3629      0.00000
    357       3.4004      0.00000
    358       3.5171      0.00000
    359       3.6016      0.00000
    360       3.7003      0.00000
    361       3.7215      0.00000
```

The mean potential at the atoms differs from the perfect cell's so that +0.078 eV is added to each, and the perfect cell's highest filled level, 2.401 eV, is taken away. The shares are from VASP's projections on the atoms.

| Band | Level (eV) | Filling | Atoms spanned | Largest shares |
|---|---|---|---|---|
| 355 | 0.24 | 1.00 | 11.4 | Se33 21%, Se42 12%, Se32 11% |
| 356 | 1.04 | 0.00 | 4.8 | Ti27 32%, Ti26 28%, Ti30 13% |

E_defect − E_perfect = −1831.8089 − (−1848.8366) = 17.028 eV.

With the second sampling of k the same atoms gave this.

```
   1 F= -.18319086E+04 E0= -.18319086E+04  d E =-.147697E-36
```

There the difference is −1831.9086 − (−1848.9131) = 17.004 eV. The error bar is √(0.023² + 0.001²), which is rounded to 0.03 eV.

Against the pure elements, with E_F = 0, E_f = 17.028 + (−12.697) = 4.33 ± 0.03 eV. It becomes 4.33 + (−3.85) = 0.48 eV when Se-rich and 4.33 + (−2.35) = 1.99 eV when Se-poor.

##### Charge 0, another start

VASP printed this energy after each step of the relaxation, in eV, and then these last iterations.

```
   1 F= -.18305369E+04 E0= -.18305369E+04  d E =-.109100E-05  mag=     1.9855
   1 F= -.18306965E+04 E0= -.18306965E+04  d E =-.183070E+04  mag=     1.9972
   2 F= -.18308988E+04 E0= -.18308988E+04  d E =-.183090E+04  mag=     2.0010
   3 F= -.18309407E+04 E0= -.18309407E+04  d E =-.183094E+04  mag=     2.0007
   4 F= -.18310130E+04 E0= -.18310130E+04  d E =-.183101E+04  mag=     1.9995
   5 F= -.18310230E+04 E0= -.18310230E+04  d E =-.183102E+04  mag=     2.0019
   6 F= -.18310386E+04 E0= -.18310386E+04  d E =-.183104E+04  mag=     1.9989
   7 F= -.18310398E+04 E0= -.18310398E+04  d E =-.183104E+04  mag=     2.0001
   8 F= -.18310466E+04 E0= -.18310466E+04  d E =-.183105E+04  mag=     2.0002
   9 F= -.18310470E+04 E0= -.18310470E+04  d E =-.183105E+04  mag=     2.0010
  10 F= -.18310491E+04 E0= -.18310491E+04  d E =-.183105E+04  mag=     1.9998
   1 F= -.18310494E+04 E0= -.18310494E+04  d E =-.655446E-08  mag=     2.0000

       N       E                     dE             d eps       ncg     rms          rms(c)
...
DAV:   5    -0.183105596911E+04    0.16750E-01   -0.16203E-01  1960   0.790E-01    0.523E-01
DAV:   6    -0.183105257475E+04    0.33944E-02   -0.51402E-02  1944   0.457E-01    0.360E-01
DAV:   7    -0.183105094621E+04    0.16285E-02   -0.16073E-02  1848   0.255E-01    0.253E-01
DAV:   8    -0.183105023557E+04    0.71063E-03   -0.49822E-03  1824   0.140E-01    0.177E-01
DAV:   9    -0.183104945838E+04    0.77719E-03   -0.31121E-03  1640   0.114E-01    0.644E-02
DAV:  10    -0.183104943063E+04    0.27748E-04   -0.15281E-03  1480   0.758E-02
   1 F= -.18310494E+04 E0= -.18310494E+04  d E =-.655446E-08  mag=     2.0000

  free  energy   TOTEN  =     -1831.04943063 eV
  energy  without entropy=    -1831.04943062  energy(sigma->0) =    -1831.04943063
```

It has 4 holes more than the nominal charges would give. It started from PET-MAD's structure, slightly shaken. In 12 steps F fell by 0.51 eV, E0 ended at −1831.0494 eV, and the largest force ended at 0.025 eV/Å. The cell's moment is 2.00 μB. The relaxation and the second sampling of k took 50 min of wall time on 16 CPU cores.

Its atoms are Si 1 to 24, Ti 25 to 31, Se 32 to 103 and Pb 104 to 111. These are the relaxed atoms nearest to the defect, and any others that moved far or hold much spin, with the moments that VASP found in their spheres.

| Atom | From the defect (Å) | Offset x, y, z (Å) | Moved (Å) | Moment (μB) |
|---|---|---|---|---|
| Se33 | 1.72 | −1.40 0.63 −0.77 | 0.74 | 0.19 |
| Se34 | 2.09 | −1.21 0.61 1.59 | 0.65 | 0.00 |
| Se36 | 2.33 | 1.88 −1.11 0.81 | 0.35 | 0.03 |
| Se42 | 2.90 | 1.42 0.45 −2.49 | 0.28 | 0.15 |
| Se32 | 3.17 | −1.18 −2.93 −0.26 | 0.70 | 0.09 |
| Ti25 | 3.37 | −2.68 −1.58 −1.30 | 0.38 | −0.04 |
| Si18 | 3.53 | 2.83 0.55 2.03 | 0.15 | −0.01 |
| Se45 | 3.63 | 2.30 2.58 1.11 | 1.01 | 0.29 |
| Ti28 | 3.74 | 3.29 −1.07 −1.42 | 0.25 | 0.06 |
| Si5 | 3.83 | 0.68 −1.44 −3.48 | 0.21 | 0.00 |
| Si6 | 4.02 | −3.51 0.55 1.87 | 0.12 | 0.01 |
| Se46 | 4.12 | 1.71 −3.04 −2.19 | 0.22 | 0.01 |
| Se40 | 4.20 | −1.60 −1.37 −3.63 | 0.36 | 0.01 |
| Pb104 | 4.21 | −0.48 3.57 2.17 | 0.13 | −0.01 |
| Pb106 | 4.36 | 0.79 −3.48 2.50 | 0.33 | 0.00 |
| Se62 | 5.91 | 1.87 4.28 3.62 | 0.05 | 0.24 |

These pairs are much closer than any of their kind in the perfect crystal: Se–Se at 2.37 Å.

VASP's levels round the last filled one were these, in eV.

```
 spin component 1
 k-point     1 :       0.2300    0.2700   -0.2500
  band No.  band energies     occupation
    351       2.1823      1.00000
    352       2.2086      1.00000
    353       2.2336      1.00000
    354       2.3214      1.00000
    355       2.3924      1.00000
    356       2.5301      1.00000
    357       3.3461      0.00000
    358       3.3831      0.00000
    359       3.4447      0.00000
    360       3.5679      0.00000
    361       3.6796      0.00000
    362       3.7023      0.00000
 spin component 2
 k-point     1 :       0.2300    0.2700   -0.2500
  band No.  band energies     occupation
    349       2.1586      1.00000
    350       2.1875      1.00000
    351       2.2136      1.00000
    352       2.2518      1.00000
    353       2.2967      1.00000
    354       2.4051      1.00000
    355       2.6817      0.00000
    356       3.2459      0.00000
    357       3.3519      0.00000
    358       3.3931      0.00000
    359       3.4769      0.00000
    360       3.5725      0.00000
```

The mean potential at the atoms differs from the perfect cell's so that +0.078 eV is added to each, and the perfect cell's highest filled level, 2.401 eV, is taken away. The shares are from VASP's projections on the atoms.

| Spin | Band | Level (eV) | Filling | Atoms spanned | Largest shares |
|---|---|---|---|---|---|
| up | 356 | 0.21 | 1.00 | 9 | Se45 24%, Se62 19%, Se69 8% |
| up | 357 | 1.02 | 0.00 | 4.7 | Ti27 32%, Ti26 30%, Ti30 11% |
| down | 354 | 0.08 | 1.00 | 25.1 | Se32 13%, Ti25 8%, Se68 5% |
| down | 355 | 0.36 | 0.00 | 9 | Se33 24%, Se42 18%, Se32 9% |

E_defect − E_perfect = −1831.0494 − (−1848.8366) = 17.787 eV.

With the second sampling of k the same atoms gave this.

```
   1 F= -.18311094E+04 E0= -.18311094E+04  d E =-.367464E-15  mag=     1.9999
```

There the difference is −1831.1094 − (−1848.9131) = 17.804 eV. The error bar is √(0.016² + 0.002²), which is rounded to 0.02 eV.

Against the pure elements, with E_F = 0, E_f = 17.787 + (−12.697) = 5.09 ± 0.02 eV. It becomes 5.09 + (−3.85) = 1.24 eV when Se-rich and 5.09 + (−2.35) = 2.74 eV when Se-poor. The first start shown for this charge has a formation energy lower by 0.759 eV, and that one counts.

##### Charge −1

VASP printed this energy after each step of the relaxation, in eV, and then these last iterations.

```
   1 F= -.18262291E+04 E0= -.18262291E+04  d E =-.553314E-15  mag=     3.0001
   1 F= -.18269773E+04 E0= -.18269773E+04  d E =-.182698E+04  mag=     2.9957
   2 F= -.18271722E+04 E0= -.18271722E+04  d E =-.182717E+04  mag=     2.9988
   3 F= -.18274603E+04 E0= -.18274603E+04  d E =-.182746E+04  mag=     1.0044
   4 F= -.18276986E+04 E0= -.18276986E+04  d E =-.182770E+04  mag=     1.0010
   5 F= -.18278728E+04 E0= -.18278728E+04  d E =-.182787E+04  mag=     0.9963
   6 F= -.18279669E+04 E0= -.18279669E+04  d E =-.182797E+04  mag=     0.9990
   7 F= -.18281977E+04 E0= -.18281977E+04  d E =-.182820E+04  mag=     0.9967
   8 F= -.18283199E+04 E0= -.18283199E+04  d E =-.182832E+04  mag=     1.0030
   9 F= -.18283806E+04 E0= -.18283806E+04  d E =-.182838E+04  mag=     0.9967
  10 F= -.18283973E+04 E0= -.18283973E+04  d E =-.182840E+04  mag=     0.9969
  11 F= -.18284184E+04 E0= -.18284184E+04  d E =-.182842E+04  mag=     1.0013
  12 F= -.18284238E+04 E0= -.18284238E+04  d E =-.182842E+04  mag=     1.0003
  13 F= -.18284324E+04 E0= -.18284324E+04  d E =-.182843E+04  mag=     1.0000
  14 F= -.18284337E+04 E0= -.18284337E+04  d E =-.182843E+04  mag=     1.0015
  15 F= -.18284362E+04 E0= -.18284362E+04  d E =-.182844E+04  mag=     1.0000
  16 F= -.18284365E+04 E0= -.18284365E+04  d E =-.182844E+04  mag=     0.9996
  17 F= -.18284381E+04 E0= -.18284381E+04  d E =-.182844E+04  mag=     1.0007
  18 F= -.18284383E+04 E0= -.18284383E+04  d E =-.182844E+04  mag=     0.9993
   1 F= -.18284390E+04 E0= -.18284390E+04  d E =-.266510E-32  mag=     1.0000

       N       E                     dE             d eps       ncg     rms          rms(c)
...
DAV:   2    -0.182845970986E+04    0.44689E-01   -0.29148E-01  1760   0.132E+00    0.787E-01
DAV:   3    -0.182844184320E+04    0.17867E-01   -0.81299E-02  1848   0.656E-01    0.492E-01
DAV:   4    -0.182844075711E+04    0.10861E-02   -0.56197E-02  2016   0.477E-01    0.373E-01
DAV:   5    -0.182843924521E+04    0.15119E-02   -0.17569E-02  1848   0.306E-01    0.179E-01
DAV:   6    -0.182843922668E+04    0.18528E-04   -0.46674E-03  1840   0.138E-01    0.142E-01
DAV:   7    -0.182843901890E+04    0.20778E-03   -0.21063E-03  1464   0.943E-02
   1 F= -.18284390E+04 E0= -.18284390E+04  d E =-.266510E-32  mag=     1.0000

  free  energy   TOTEN  =     -1828.43901890 eV
  energy  without entropy=    -1828.43901890  energy(sigma->0) =    -1828.43901890
```

It has 3 holes more than the nominal charges would give. It started from the perfect crystal's positions, with the bonds round one or two ions bent to hold the extra charge, slightly shaken. In 20 steps F fell by 2.21 eV, E0 ended at −1828.4390 eV, and the largest force ended at 0.020 eV/Å. The cell's moment is 1.00 μB. The relaxation and the second sampling of k took 109 min of wall time on 16 CPU cores.

Its atoms are Si 1 to 24, Ti 25 to 31, Se 32 to 103 and Pb 104 to 111. These are the relaxed atoms nearest to the defect, and any others that moved far or hold much spin, with the moments that VASP found in their spheres.

| Atom | From the defect (Å) | Offset x, y, z (Å) | Moved (Å) | Moment (μB) |
|---|---|---|---|---|
| Se33 | 1.76 | −1.47 0.69 −0.68 | 0.76 | 0.00 |
| Se34 | 2.17 | −1.24 0.58 1.68 | 0.56 | 0.00 |
| Se36 | 2.27 | 1.83 −1.08 0.80 | 0.39 | 0.01 |
| Se42 | 3.00 | 1.52 0.41 −2.55 | 0.33 | 0.00 |
| Se32 | 3.18 | −1.17 −2.95 −0.18 | 0.71 | 0.00 |
| Ti25 | 3.27 | −2.61 −1.55 −1.21 | 0.43 | 0.00 |
| Si18 | 3.50 | 2.80 0.54 2.03 | 0.14 | −0.01 |
| Se45 | 3.61 | 2.28 2.57 1.11 | 1.01 | 0.30 |
| Ti28 | 3.74 | 3.26 −1.05 −1.49 | 0.27 | 0.05 |
| Si5 | 3.83 | 0.72 −1.47 −3.46 | 0.18 | 0.00 |
| Si6 | 4.07 | −3.54 0.57 1.93 | 0.11 | 0.00 |
| Pb104 | 4.14 | −0.47 3.50 2.16 | 0.09 | −0.01 |
| Se40 | 4.15 | −1.56 −1.41 −3.58 | 0.35 | 0.00 |
| Se46 | 4.16 | 1.74 −3.09 −2.18 | 0.16 | 0.00 |
| Pb106 | 4.28 | 0.78 −3.43 2.44 | 0.40 | 0.00 |
| Se62 | 5.91 | 1.84 4.28 3.64 | 0.07 | 0.23 |

These pairs are much closer than any of their kind in the perfect crystal: Se–Se at 2.37 Å.

VASP's levels round the last filled one were these, in eV.

```
 spin component 1
 k-point     1 :       0.2300    0.2700   -0.2500
  band No.  band energies     occupation
    351       2.2024      1.00000
    352       2.2343      1.00000
    353       2.3078      1.00000
    354       2.3555      1.00000
    355       2.5009      1.00000
    356       2.6062      1.00000
    357       3.3340      0.00000
    358       3.3743      0.00000
    359       3.5330      0.00000
    360       3.5618      0.00000
    361       3.6835      0.00000
    362       3.7383      0.00000
 spin component 2
 k-point     1 :       0.2300    0.2700   -0.2500
  band No.  band energies     occupation
    350       2.1784      1.00000
    351       2.2117      1.00000
    352       2.2396      1.00000
    353       2.3207      1.00000
    354       2.4061      1.00000
    355       2.5720      1.00000
    356       3.2315      0.00000
    357       3.3386      0.00000
    358       3.3765      0.00000
    359       3.5552      0.00000
    360       3.5697      0.00000
    361       3.6852      0.00000
```

The mean potential at the atoms differs from the perfect cell's so that +0.065 eV is added to each, and the perfect cell's highest filled level, 2.401 eV, is taken away. The shares are from VASP's projections on the atoms.

| Spin | Band | Level (eV) | Filling | Atoms spanned | Largest shares |
|---|---|---|---|---|---|
| up | 355 | 0.17 | 1.00 | 17.2 | Se45 13%, Se32 11%, Se62 10% |
| up | 356 | 0.27 | 1.00 | 14 | Se33 20%, Se45 9%, Se32 7% |
| up | 357 | 1.00 | 0.00 | 5 | Ti27 29%, Ti26 27%, Ti30 14% |
| down | 355 | 0.24 | 1.00 | 10 | Se33 25%, Se32 12%, Se42 11% |
| down | 356 | 0.90 | 0.00 | 4.8 | Se45 34%, Se62 28%, Ti28 10% |

VASP's potentials at the atoms were these, in eV.

```
       1 -90.6033       2 -90.5072       3 -90.5842       4 -90.2759       5 -90.3256
       6 -90.5158       7 -90.4662       8 -90.5357       9 -90.2916      10 -90.3634
      11 -90.5390      12 -90.4750      13 -90.5524      14 -90.4881      15 -90.3895
      16 -90.3026      17 -90.3487      18 -90.2960      19 -90.4608      20 -90.5062
      21 -90.3582      22 -90.3631      23 -90.5320      24 -90.5183      25 -59.3067
      26 -59.9207      27 -59.9952      28 -59.8829      29 -59.7128      30 -59.9507
      31 -59.9460      32 -58.5974      33 -59.5092      34 -60.3992      35 -59.5728
      36 -59.1488      37 -59.6420      38 -59.6071      39 -59.8055      40 -59.3315
      41 -59.6469      42 -59.1374      43 -59.4535      44 -58.8122      45 -59.5944
      46 -59.4588      47 -59.6717      48 -58.8998      49 -59.3976      50 -59.4200
      51 -59.3387      52 -59.4149      53 -59.5395      54 -59.5838      55 -59.3933
      56 -59.5547      57 -59.5535      58 -59.5239      59 -59.5370      60 -59.6284
      61 -59.5855      62 -59.5964      63 -59.4379      64 -59.4727      65 -59.7431
      66 -58.8411      67 -59.4951      68 -59.0740      69 -59.2927      70 -59.2525
      71 -59.5405      72 -59.5544      73 -59.5197      74 -59.5591      75 -59.8237
      76 -59.2922      77 -59.6754      78 -59.2655      79 -59.4882      80 -58.8475
      81 -59.3536      82 -59.3841      83 -59.6655      84 -58.8958      85 -59.4087
      86 -59.3526      87 -59.2944      88 -59.4750      89 -59.5220      90 -59.5704
      91 -59.4180      92 -59.5181      93 -59.6806      94 -59.4716      95 -59.5804
      96 -59.6754      97 -59.5994      98 -58.8648      99 -59.5838     100 -59.4531
     101 -59.6707     102 -58.7977     103 -59.4859     104-100.9026     105-100.6275
     106-100.5211     107-100.7027     108-100.4942     109-100.6002     110-100.6206
     111-100.6143
```

The point-charge model gives +0.100 eV for the images. Beyond 6.14 Å the 75 far atoms' potentials differ from the model's by +0.050 V, with a scatter of 0.054 V. So E_corr = 0.100 − (−1)(0.050) = +0.150 eV.

E_defect − E_perfect = −1828.4390 − (−1848.8366) = 20.398 eV.

With the second sampling of k the same atoms gave this.

```
   1 F= -.18285153E+04 E0= -.18285153E+04  d E =-.107790E-11  mag=     1.0000
```

There the difference is −1828.5153 − (−1848.9131) = 20.398 eV. The error bar is √(0.000² + 0.054² + 0.001²), which is rounded to 0.06 eV.

Against the pure elements, with E_F = 0, E_f = 20.398 + (0.150) + (−12.697) + (−1)(2.317) = 5.53 ± 0.06 eV. It becomes 5.53 + (−3.85) = 1.68 eV when Se-rich and 5.53 + (−2.35) = 3.19 eV when Se-poor.

##### Charge −2, started with one Pb oxidised by two

VASP printed this energy after each step of the relaxation, in eV, and then these last iterations.

```
   1 F= -.18194617E+04 E0= -.18194590E+04  d E =-.534898E-02
   1 F= -.18221405E+04 E0= -.18221405E+04  d E =-.182214E+04
   2 F= -.18237393E+04 E0= -.18237393E+04  d E =-.182374E+04
   3 F= -.18247215E+04 E0= -.18247215E+04  d E =-.182472E+04
   4 F= -.18252153E+04 E0= -.18252153E+04  d E =-.182522E+04
   5 F= -.18254379E+04 E0= -.18254379E+04  d E =-.182544E+04
   6 F= -.18255186E+04 E0= -.18255186E+04  d E =-.182552E+04
   7 F= -.18255711E+04 E0= -.18255711E+04  d E =-.182557E+04
   8 F= -.18255986E+04 E0= -.18255986E+04  d E =-.182560E+04
   9 F= -.18256171E+04 E0= -.18256171E+04  d E =-.182562E+04
  10 F= -.18256352E+04 E0= -.18256352E+04  d E =-.182564E+04
  11 F= -.18256388E+04 E0= -.18256388E+04  d E =-.182564E+04
  12 F= -.18256442E+04 E0= -.18256442E+04  d E =-.182564E+04
  13 F= -.18256456E+04 E0= -.18256456E+04  d E =-.182565E+04
  14 F= -.18256478E+04 E0= -.18256478E+04  d E =-.182565E+04
  15 F= -.18256484E+04 E0= -.18256484E+04  d E =-.182565E+04
  16 F= -.18256493E+04 E0= -.18256493E+04  d E =-.182565E+04
   1 F= -.18256493E+04 E0= -.18256493E+04  d E =-.149364E-31

       N       E                     dE             d eps       ncg     rms          rms(c)
...
DAV:   2    -0.182566694665E+04    0.33040E-01   -0.25529E-01   888   0.129E+00    0.784E-01
DAV:   3    -0.182565481252E+04    0.12134E-01   -0.10999E-01   944   0.740E-01    0.573E-01
DAV:   4    -0.182564993327E+04    0.48793E-02   -0.56838E-02   984   0.529E-01    0.283E-01
DAV:   5    -0.182564953852E+04    0.39475E-03   -0.12719E-02   880   0.233E-01    0.164E-01
DAV:   6    -0.182564946421E+04    0.74306E-04   -0.38726E-03   888   0.141E-01    0.128E-01
DAV:   7    -0.182564934517E+04    0.11905E-03   -0.73832E-04   520   0.651E-02
   1 F= -.18256493E+04 E0= -.18256493E+04  d E =-.149364E-31

  free  energy   TOTEN  =     -1825.64934517 eV
  energy  without entropy=    -1825.64934517  energy(sigma->0) =    -1825.64934517
```

It has 2 holes more than the nominal charges would give. It started from the atoms of charge −3, with that cation's neighbours drawn in. In 18 steps F fell by 6.19 eV, E0 ended at −1825.6493 eV, and the largest force ended at 0.020 eV/Å. Its electrons are even in number, and this run had no unpaired spins. The relaxation and the second sampling of k took 40 min of wall time on 16 CPU cores.

Its atoms are Si 1 to 24, Ti 25 to 31, Se 32 to 103 and Pb 104 to 111. These are the relaxed atoms nearest to the defect, and any others that moved far.

| Atom | From the defect (Å) | Offset x, y, z (Å) | Moved (Å) |
|---|---|---|---|
| Se33 | 1.81 | −1.51 0.66 −0.74 | 0.69 |
| Se34 | 2.13 | −1.26 0.59 1.61 | 0.65 |
| Se36 | 2.28 | 1.82 −1.14 0.78 | 0.37 |
| Se42 | 3.00 | 1.52 0.34 −2.56 | 0.31 |
| Se32 | 3.20 | −1.17 −2.97 −0.19 | 0.72 |
| Ti25 | 3.30 | −2.61 −1.58 −1.24 | 0.41 |
| Si18 | 3.39 | 2.73 0.60 1.92 | 0.10 |
| Se45 | 3.43 | 2.23 2.47 0.80 | 0.80 |
| Ti28 | 3.77 | 3.28 −1.13 −1.49 | 0.20 |
| Si5 | 3.88 | 0.73 −1.53 −3.49 | 0.13 |
| Si6 | 4.06 | −3.55 0.57 1.89 | 0.14 |
| Pb104 | 4.10 | −0.05 3.49 2.15 | 0.43 |
| Se40 | 4.21 | −1.55 −1.49 −3.62 | 0.26 |
| Se46 | 4.24 | 1.75 −3.16 −2.22 | 0.09 |
| Pb106 | 4.26 | 0.80 −3.39 2.45 | 0.44 |
| Se62 | 6.26 | 1.89 4.52 3.90 | 0.38 |

These pairs are much closer than any of their kind in the perfect crystal: Se–Se at 2.37 Å.

VASP's levels round the last filled one were these, in eV.

```
 k-point     1 :       0.2300    0.2700   -0.2500
  band No.  band energies     occupation
    351       2.2254      2.00000
    352       2.2549      2.00000
    353       2.3254      2.00000
    354       2.3836      2.00000
    355       2.5414      2.00000
    356       2.6564      2.00000
    357       3.3111      0.00000
    358       3.3538      0.00000
    359       3.5316      0.00000
    360       3.5658      0.00000
    361       3.6649      0.00000
    362       3.7148      0.00000
```

The mean potential at the atoms differs from the perfect cell's so that +0.055 eV is added to each, and the perfect cell's highest filled level, 2.401 eV, is taken away. The shares are from VASP's projections on the atoms.

| Band | Level (eV) | Filling | Atoms spanned | Largest shares |
|---|---|---|---|---|
| 355 | 0.19 | 1.00 | 16.2 | Se45 13%, Se32 11%, Se62 10% |
| 356 | 0.31 | 1.00 | 14.8 | Se33 17%, Se45 12%, Se62 7% |
| 357 | 0.96 | 0.00 | 5 | Ti27 29%, Ti26 28%, Ti30 13% |

VASP's potentials at the atoms were these, in eV.

```
       1 -90.5351       2 -90.5234       3 -90.3671       4 -90.3152       5 -90.3213
       6 -90.4421       7 -90.5025       8 -90.5701       9 -90.3534      10 -90.4427
      11 -90.5938      12 -90.5012      13 -90.5206      14 -90.5297      15 -90.3159
      16 -90.3507      17 -90.3534      18 -90.1361      19 -90.5440      20 -90.5989
      21 -90.4030      22 -90.4307      23 -90.5827      24 -90.5601      25 -59.2943
      26 -59.9439      27 -60.0091      28 -59.8300      29 -59.6693      30 -59.9567
      31 -59.9704      32 -58.5711      33 -59.4652      34 -60.1724      35 -59.5490
      36 -59.0671      37 -59.4735      38 -59.5694      39 -59.6377      40 -59.3537
      41 -59.5330      42 -59.0926      43 -59.4770      44 -58.8638      45 -58.7792
      46 -59.4497      47 -59.7047      48 -58.9830      49 -59.4340      50 -59.4747
      51 -59.3777      52 -59.4205      53 -59.6035      54 -59.5882      55 -59.4686
      56 -59.5437      57 -59.6001      58 -59.5609      59 -59.5823      60 -59.6777
      61 -59.6660      62 -58.7850      63 -59.4842      64 -59.5324      65 -59.7720
      66 -58.8776      67 -59.5582      68 -59.0515      69 -59.2621      70 -59.2197
      71 -59.5638      72 -59.5183      73 -59.4692      74 -59.5751      75 -59.7304
      76 -59.3000      77 -59.6051      78 -59.2326      79 -59.5247      80 -58.8848
      81 -59.2661      82 -59.3989      83 -59.7122      84 -58.9591      85 -59.4449
      86 -59.3769      87 -59.3285      88 -59.5183      89 -59.6147      90 -59.6002
      91 -59.4650      92 -59.6017      93 -59.7317      94 -59.5064      95 -59.6166
      96 -59.7204      97 -59.6639      98 -58.7245      99 -59.6178     100 -59.4807
     101 -59.7694     102 -58.8512     103 -59.5632     104-100.3745     105-100.6706
     106-100.5154     107-100.7789     108-100.4609     109-100.6240     110-100.6720
     111-100.6744
```

The point-charge model gives +0.402 eV for the images. Beyond 6.14 Å the 76 far atoms' potentials differ from the model's by +0.032 V, with a scatter of 0.052 V. So E_corr = 0.402 − (−2)(0.032) = +0.465 eV.

E_defect − E_perfect = −1825.6493 − (−1848.8366) = 23.187 eV.

With the second sampling of k the same atoms gave this.

```
   1 F= -.18257447E+04 E0= -.18257447E+04  d E =-.105059E-37
```

There the difference is −1825.7447 − (−1848.9131) = 23.168 eV. The error bar is √(0.019² + 0.104² + 0.000²), which is rounded to 0.11 eV.

Against the pure elements, with E_F = 0, E_f = 23.187 + (0.465) + (−12.697) + (−2)(2.317) = 6.32 ± 0.11 eV. It becomes 6.32 + (−3.85) = 2.47 eV when Se-rich and 6.32 + (−2.35) = 3.98 eV when Se-poor.

Another start, from the atoms of charge −3, ended at nearly the same energy, in 39 min of wall time on 16 CPU cores.

```
1 F= -.18256497E+04 E0= -.18256497E+04  d E =-.519988E-31
```

##### Charge −2, another start

VASP printed this energy after each step of the relaxation, in eV, and then these last iterations.

```
   1 F= -.18233894E+04 E0= -.18233884E+04  d E =-.199615E-02  mag=     2.0004
   1 F= -.18242760E+04 E0= -.18242735E+04  d E =-.182428E+04  mag=     2.0012
   2 F= -.18244337E+04 E0= -.18244337E+04  d E =-.182443E+04  mag=     1.9995
   3 F= -.18245978E+04 E0= -.18245978E+04  d E =-.182460E+04  mag=     1.9986
   4 F= -.18247300E+04 E0= -.18247300E+04  d E =-.182473E+04  mag=     1.9991
   5 F= -.18248291E+04 E0= -.18248291E+04  d E =-.182483E+04  mag=     2.0002
   6 F= -.18248723E+04 E0= -.18248723E+04  d E =-.182487E+04  mag=     1.9981
   7 F= -.18248972E+04 E0= -.18248972E+04  d E =-.182490E+04  mag=     2.0020
   8 F= -.18249027E+04 E0= -.18249027E+04  d E =-.182490E+04  mag=     1.9996
   9 F= -.18249150E+04 E0= -.18249150E+04  d E =-.182491E+04  mag=     1.9969
  10 F= -.18249170E+04 E0= -.18249170E+04  d E =-.182492E+04  mag=     2.0011
  11 F= -.18249204E+04 E0= -.18249204E+04  d E =-.182492E+04  mag=     1.9990
  12 F= -.18249213E+04 E0= -.18249213E+04  d E =-.182492E+04  mag=     2.0000
  13 F= -.18249231E+04 E0= -.18249231E+04  d E =-.182492E+04  mag=     2.0000
  14 F= -.18249241E+04 E0= -.18249241E+04  d E =-.182492E+04  mag=     2.0000
  15 F= -.18249275E+04 E0= -.18249275E+04  d E =-.182493E+04  mag=     1.9980
  16 F= -.18249318E+04 E0= -.18249318E+04  d E =-.182493E+04  mag=     1.9997
  17 F= -.18249257E+04 E0= -.18249257E+04  d E =-.182493E+04  mag=     2.0007
  18 F= -.18249729E+04 E0= -.18249729E+04  d E =-.182497E+04  mag=     1.9996
  19 F= -.18250270E+04 E0= -.18250270E+04  d E =-.182503E+04  mag=     1.9991
  20 F= -.18250524E+04 E0= -.18250524E+04  d E =-.182505E+04  mag=     1.9993
  21 F= -.18250805E+04 E0= -.18250805E+04  d E =-.182508E+04  mag=     1.9997
  22 F= -.18251003E+04 E0= -.18251003E+04  d E =-.182510E+04  mag=     2.0003
  23 F= -.18251100E+04 E0= -.18251100E+04  d E =-.182511E+04  mag=     1.9992
  24 F= -.18251176E+04 E0= -.18251176E+04  d E =-.182512E+04  mag=     2.0001
  25 F= -.18251275E+04 E0= -.18251275E+04  d E =-.182513E+04  mag=     1.9996
  26 F= -.18251327E+04 E0= -.18251327E+04  d E =-.182513E+04  mag=     1.9995
  27 F= -.18251357E+04 E0= -.18251357E+04  d E =-.182514E+04  mag=     2.0000
  28 F= -.18251384E+04 E0= -.18251384E+04  d E =-.182514E+04  mag=     2.0001
  29 F= -.18251400E+04 E0= -.18251400E+04  d E =-.182514E+04  mag=     2.0000
  30 F= -.18251410E+04 E0= -.18251410E+04  d E =-.182514E+04  mag=     2.0001
   1 F= -.18251421E+04 E0= -.18251421E+04  d E =-.116474E-15  mag=     2.0000

       N       E                     dE             d eps       ncg     rms          rms(c)
...
DAV:   4    -0.182515155231E+04    0.30144E-01   -0.36754E-01  2008   0.116E+00    0.907E-01
DAV:   5    -0.182514657571E+04    0.49766E-02   -0.10288E-01  1944   0.608E-01    0.586E-01
DAV:   6    -0.182514298299E+04    0.35927E-02   -0.37584E-02  1848   0.360E-01    0.275E-01
DAV:   7    -0.182514245499E+04    0.52800E-03   -0.53445E-03  1712   0.143E-01    0.146E-01
DAV:   8    -0.182514226905E+04    0.18594E-03   -0.28046E-03  1616   0.109E-01    0.103E-01
DAV:   9    -0.182514211551E+04    0.15354E-03   -0.17218E-03  1472   0.861E-02
   1 F= -.18251421E+04 E0= -.18251421E+04  d E =-.116474E-15  mag=     2.0000

  free  energy   TOTEN  =     -1825.14211551 eV
  energy  without entropy=    -1825.14211551  energy(sigma->0) =    -1825.14211551
```

It has 2 holes more than the nominal charges would give. It started from the perfect crystal's positions, with the bonds round one or two ions bent to hold the extra charge, slightly shaken. In 32 steps F fell by 1.75 eV, E0 ended at −1825.1421 eV, and the largest force ended at 0.037 eV/Å. The cell's moment is 2.00 μB. The relaxation and the second sampling of k took 70 min of wall time on 16 CPU cores.

Its atoms are Si 1 to 24, Ti 25 to 31, Se 32 to 103 and Pb 104 to 111. These are the relaxed atoms nearest to the defect, and any others that moved far or hold much spin, with the moments that VASP found in their spheres.

| Atom | From the defect (Å) | Offset x, y, z (Å) | Moved (Å) | Moment (μB) |
|---|---|---|---|---|
| Se33 | 2.08 | −1.61 0.84 −1.02 | 0.38 | 0.25 |
| Se36 | 2.39 | 1.92 −1.13 0.84 | 0.29 | −0.01 |
| Se34 | 2.39 | −1.10 1.09 1.82 | 0.69 | 0.21 |
| Se32 | 2.99 | −1.07 −2.79 −0.24 | 0.53 | 0.04 |
| Se42 | 3.01 | 1.58 0.31 −2.55 | 0.33 | −0.02 |
| Ti25 | 3.17 | −2.52 −1.40 −1.31 | 0.32 | 0.00 |
| Si18 | 3.69 | 3.04 0.40 2.06 | 0.41 | 0.00 |
| Ti28 | 3.77 | 3.32 −1.14 −1.40 | 0.19 | 0.53 |
| Se45 | 3.84 | 2.84 2.41 0.94 | 1.36 | 0.10 |
| Si5 | 3.90 | 0.78 −1.54 −3.50 | 0.15 | 0.00 |
| Si6 | 3.92 | −3.35 0.74 1.90 | 0.26 | 0.00 |
| Pb106 | 4.24 | 0.69 −3.41 2.42 | 0.41 | 0.00 |
| Se46 | 4.26 | 1.78 −3.17 −2.22 | 0.05 | 0.00 |
| Se72 | 4.27 | −3.93 −1.31 1.06 | 0.26 | 0.00 |
| Pb107 | 4.37 | −0.97 2.62 −3.36 | 0.42 | 0.02 |
| Se69 | 4.52 | 4.28 1.18 −0.86 | 0.45 | −0.02 |
| Pb104 | 4.77 | −1.05 3.88 2.56 | 0.76 | 0.00 |
| Se62 | 5.52 | 1.80 4.01 3.34 | 0.38 | 0.05 |
| Se70 | 5.81 | 5.27 0.17 2.45 | 0.56 | 0.00 |
| Ti29 | 6.05 | −6.04 −0.19 0.01 | 0.21 | 0.19 |

These pairs are much closer than any of their kind in the perfect crystal: Se–Se at 2.62 Å.

VASP's levels round the last filled one were these, in eV.

```
 spin component 1
 k-point     1 :       0.2300    0.2700   -0.2500
  band No.  band energies     occupation
    352       2.2533      1.00000
    353       2.3465      1.00000
    354       2.4357      1.00000
    355       2.5988      1.00000
    356       2.7782      1.00000
    357       3.0728      1.00000
    358       3.3240      0.00000
    359       3.3694      0.00000
    360       3.5785      0.00000
    361       3.6602      0.00000
    362       3.7011      0.00000
    363       3.7429      0.00000
 spin component 2
 k-point     1 :       0.2300    0.2700   -0.2500
  band No.  band energies     occupation
    350       2.1563      1.00000
    351       2.2033      1.00000
    352       2.2745      1.00000
    353       2.3663      1.00000
    354       2.4726      1.00000
    355       2.7002      1.00000
    356       3.3211      0.00000
    357       3.3429      0.00000
    358       3.4468      0.00000
    359       3.5962      0.00000
    360       3.7020      0.00000
    361       3.7189      0.00000
```

The mean potential at the atoms differs from the perfect cell's so that +0.053 eV is added to each, and the perfect cell's highest filled level, 2.401 eV, is taken away. The shares are from VASP's projections on the atoms.

| Spin | Band | Level (eV) | Filling | Atoms spanned | Largest shares |
|---|---|---|---|---|---|
| up | 355 | 0.25 | 1.00 | 9.8 | Se33 26%, Se42 14%, Ti25 7% |
| up | 356 | 0.43 | 1.00 | 6.9 | Se33 28%, Se34 22%, Se32 10% |
| up | 357 | 0.73 | 1.00 | 3.7 | Ti28 49%, Ti29 14%, Se45 9% |
| up | 358 | 0.98 | 0.00 | 5.7 | Ti30 23%, Ti31 22%, Ti27 20% |
| down | 354 | 0.13 | 1.00 | 12.7 | Se32 22%, Ti25 10%, Se46 6% |
| down | 355 | 0.35 | 1.00 | 7.6 | Se33 32%, Se42 12%, Ti25 7% |
| down | 356 | 0.97 | 0.00 | 5.4 | Ti27 29%, Ti26 28%, Se33 9% |

But the nominal charges don't describe this state. The highest filled orbital is led by Ti28, where an electron's potential energy has changed by +0.7 eV, so that ion has been reduced.

VASP's potentials at the atoms were these, in eV.

```
       1 -90.6718       2 -90.5725       3 -90.5462       4 -90.2687       5 -90.2334
       6 -90.4753       7 -90.5156       8 -90.5509       9 -90.3173      10 -90.4155
      11 -90.5141      12 -90.5178      13 -90.6325      14 -90.5262      15 -90.4571
      16 -90.3081      17 -90.3052      18 -90.3083      19 -90.5170      20 -90.5609
      21 -90.3772      22 -90.3535      23 -90.5502      24 -90.5274      25 -59.1548
      26 -59.8870      27 -59.9769      28 -59.3299      29 -59.5491      30 -59.9440
      31 -59.9503      32 -58.5150      33 -58.9542      34 -59.6627      35 -59.6538
      36 -59.1121      37 -59.6869      38 -59.6992      39 -59.9502      40 -59.2620
      41 -59.6042      42 -58.9479      43 -59.4152      44 -58.7765      45 -59.9498
      46 -59.3221      47 -59.6888      48 -58.9381      49 -59.4241      50 -59.3292
      51 -59.3279      52 -59.4308      53 -59.5697      54 -59.6356      55 -59.4489
      56 -59.5988      57 -59.5872      58 -59.4053      59 -59.5851      60 -59.6193
      61 -59.6213      62 -59.2651      63 -59.4742      64 -59.5008      65 -59.6372
      66 -58.7910      67 -59.5246      68 -58.9264      69 -59.7898      70 -59.2539
      71 -59.5865      72 -59.5222      73 -59.6291      74 -59.6235      75 -59.8694
      76 -59.1843      77 -59.6428      78 -59.3283      79 -59.4679      80 -58.8462
      81 -59.2776      82 -59.2836      83 -59.6755      84 -58.8705      85 -59.4557
      86 -59.3727      87 -59.3232      88 -59.5060      89 -59.5834      90 -59.5777
      91 -59.4634      92 -59.5883      93 -59.6844      94 -59.5248      95 -59.6130
      96 -59.6368      97 -59.5939      98 -59.0443      99 -59.5670     100 -59.4668
     101 -59.7277     102 -58.7847     103 -59.5159     104-100.7192     105-100.5301
     106-100.5377     107-100.5747     108-100.5306     109-100.5044     110-100.6874
     111-100.6856
```

The point-charge model gives +0.402 eV for the images. Beyond 6.14 Å the 74 far atoms' potentials differ from the model's by +0.032 V, with a scatter of 0.082 V. So E_corr = 0.402 − (−2)(0.032) = +0.466 eV.

E_defect − E_perfect = −1825.1421 − (−1848.8366) = 23.694 eV.

With the second sampling of k the same atoms gave this.

```
   1 F= -.18252600E+04 E0= -.18252600E+04  d E =-.300245E-13  mag=     2.0000
```

There the difference is −1825.2600 − (−1848.9131) = 23.653 eV. The error bar is √(0.041² + 0.163² + 0.001²), which is rounded to 0.17 eV.

Against the pure elements, with E_F = 0, E_f = 23.694 + (0.466) + (−12.697) + (−2)(2.317) = 6.83 ± 0.17 eV. It becomes 6.83 + (−3.85) = 2.98 eV when Se-rich and 6.83 + (−2.35) = 4.48 eV when Se-poor. The first start shown for this charge has a formation energy lower by 0.508 eV, and that one counts.

##### Charge −3, from the atoms of charge −2

VASP printed this energy after each step of the relaxation, in eV, and then these last iterations.

```
   1 F= -.18218183E+04 E0= -.18218182E+04  d E =-.248188E-03  mag=     0.9974
   1 F= -.18218457E+04 E0= -.18218457E+04  d E =-.182185E+04  mag=     0.9996
   2 F= -.18219366E+04 E0= -.18219366E+04  d E =-.182194E+04  mag=     0.9989
   3 F= -.18219555E+04 E0= -.18219555E+04  d E =-.182196E+04  mag=     0.9956
   4 F= -.18220038E+04 E0= -.18220038E+04  d E =-.182200E+04  mag=     1.0010
   5 F= -.18215713E+04 E0= -.18215713E+04  d E =-.182157E+04  mag=     0.9111
   6 F= -.18220512E+04 E0= -.18220512E+04  d E =-.182205E+04  mag=     0.9249
   7 F= -.18220708E+04 E0= -.18220708E+04  d E =-.182207E+04  mag=     0.9154
   8 F= -.18221039E+04 E0= -.18221039E+04  d E =-.182210E+04  mag=     0.9837
   9 F= -.18221048E+04 E0= -.18221048E+04  d E =-.182210E+04  mag=     0.9959
  10 F= -.18221258E+04 E0= -.18221258E+04  d E =-.182213E+04  mag=     0.9951
  11 F= -.18221265E+04 E0= -.18221265E+04  d E =-.182213E+04  mag=     1.0013
  12 F= -.18221335E+04 E0= -.18221335E+04  d E =-.182213E+04  mag=     1.0000
  13 F= -.18221346E+04 E0= -.18221346E+04  d E =-.182213E+04  mag=     0.9988
  14 F= -.18221373E+04 E0= -.18221373E+04  d E =-.182214E+04  mag=     1.0010
   1 F= -.18221382E+04 E0= -.18221382E+04  d E =-.149252E-16  mag=     1.0000

       N       E                     dE             d eps       ncg     rms          rms(c)
...
DAV:   5    -0.182214278653E+04    0.11549E-01   -0.26027E-01  1880   0.893E-01    0.566E-01
DAV:   6    -0.182214149784E+04    0.12887E-02   -0.48358E-02  1872   0.452E-01    0.457E-01
DAV:   7    -0.182213939917E+04    0.20987E-02   -0.15069E-02  1760   0.262E-01    0.260E-01
DAV:   8    -0.182213864545E+04    0.75373E-03   -0.47642E-03  1816   0.158E-01    0.147E-01
DAV:   9    -0.182213820383E+04    0.44162E-03   -0.26215E-03  1592   0.118E-01    0.895E-02
DAV:  10    -0.182213819631E+04    0.75105E-05   -0.19030E-03  1560   0.805E-02
   1 F= -.18221382E+04 E0= -.18221382E+04  d E =-.149252E-16  mag=     1.0000

  free  energy   TOTEN  =     -1822.13819631 eV
  energy  without entropy=    -1822.13819631  energy(sigma->0) =    -1822.13819631
```

It has 1 hole more than the nominal charges would give. It started from an earlier relaxed structure of charge −2, whose atoms had ended in other places. In 16 steps F fell by 0.32 eV, E0 ended at −1822.1382 eV, and the largest force ended at 0.048 eV/Å. The cell's moment is 1.00 μB. The relaxation and the second sampling of k took 146 min of wall time on 16 CPU cores.

Its atoms are Si 1 to 24, Ti 25 to 31, Se 32 to 103 and Pb 104 to 111. These are the relaxed atoms nearest to the defect, and any others that moved far or hold much spin, with the moments that VASP found in their spheres.

| Atom | From the defect (Å) | Offset x, y, z (Å) | Moved (Å) | Moment (μB) |
|---|---|---|---|---|
| Se33 | 2.04 | −1.48 0.82 −1.14 | 0.43 | 0.00 |
| Se36 | 2.40 | 1.95 −1.13 0.82 | 0.28 | −0.01 |
| Se34 | 2.69 | −1.05 1.03 2.25 | 0.50 | 0.00 |
| Se32 | 2.99 | −1.03 −2.80 −0.28 | 0.54 | 0.00 |
| Se42 | 3.06 | 1.62 0.28 −2.58 | 0.37 | −0.02 |
| Ti25 | 3.10 | −2.46 −1.32 −1.35 | 0.33 | 0.00 |
| Si18 | 3.71 | 3.07 0.39 2.05 | 0.46 | 0.00 |
| Ti28 | 3.80 | 3.34 −1.15 −1.40 | 0.16 | 0.57 |
| Se45 | 3.88 | 2.90 2.40 0.93 | 1.42 | 0.09 |
| Si6 | 3.90 | −3.25 0.73 2.02 | 0.31 | 0.00 |
| Si5 | 3.95 | 0.82 −1.58 −3.52 | 0.17 | 0.00 |
| Pb106 | 4.14 | 0.59 −3.37 2.33 | 0.48 | 0.00 |
| Se72 | 4.20 | −3.85 −1.30 1.09 | 0.34 | 0.00 |
| Se46 | 4.31 | 1.82 −3.20 −2.23 | 0.05 | −0.01 |
| Pb107 | 4.33 | −1.09 2.48 −3.38 | 0.56 | 0.00 |
| Se69 | 4.58 | 4.35 1.17 −0.86 | 0.44 | −0.02 |
| Pb104 | 4.73 | −1.06 3.78 2.63 | 0.74 | 0.00 |
| Se62 | 5.52 | 1.80 4.01 3.35 | 0.38 | 0.04 |
| Se70 | 5.84 | 5.30 0.13 2.44 | 0.61 | 0.00 |
| Ti29 | 5.96 | −5.96 −0.21 0.03 | 0.29 | 0.15 |
| Se39 | 6.64 | −1.53 3.28 5.56 | 0.31 | 0.00 |
| Pb108 | 6.95 | 5.76 3.16 2.26 | 0.37 | 0.00 |

These pairs are much closer than any of their kind in the perfect crystal: Se–Se at 2.61 Å.

VASP's levels round the last filled one were these, in eV.

```
 spin component 1
 k-point     1 :       0.2300    0.2700   -0.2500
  band No.  band energies     occupation
    352       2.3092      1.00000
    353       2.3742      1.00000
    354       2.5071      1.00000
    355       2.6668      1.00000
    356       2.8768      1.00000
    357       3.0912      1.00000
    358       3.3345      0.00000
    359       3.4003      0.00000
    360       3.6014      0.00000
    361       3.6886      0.00000
    362       3.7295      0.00000
    363       3.7583      0.00000
 spin component 2
 k-point     1 :       0.2300    0.2700   -0.2500
  band No.  band energies     occupation
    351       2.2126      1.00000
    352       2.3127      1.00000
    353       2.3714      1.00000
    354       2.5205      1.00000
    355       2.6743      1.00000
    356       2.8850      1.00000
    357       3.3449      0.00000
    358       3.4084      0.00000
    359       3.6083      0.00000
    360       3.7228      0.00000
    361       3.7365      0.00000
    362       3.7677      0.00000
```

The mean potential at the atoms differs from the perfect cell's so that +0.042 eV is added to each, and the perfect cell's highest filled level, 2.401 eV, is taken away. The shares are from VASP's projections on the atoms.

| Spin | Band | Level (eV) | Filling | Atoms spanned | Largest shares |
|---|---|---|---|---|---|
| up | 354 | 0.15 | 1.00 | 11.2 | Se32 25%, Ti25 10%, Se40 6% |
| up | 355 | 0.31 | 1.00 | 9.1 | Se33 26%, Se34 15%, Ti25 11% |
| up | 356 | 0.52 | 1.00 | 7.8 | Se33 28%, Se32 18%, Se34 8% |
| up | 357 | 0.73 | 1.00 | 3.3 | Ti28 53%, Ti29 11%, Se45 8% |
| up | 358 | 0.98 | 0.00 | 3.8 | Ti30 36%, Ti31 35%, Ti27 7% |
| down | 354 | 0.16 | 1.00 | 10 | Se32 26%, Ti25 11%, Se40 6% |
| down | 355 | 0.32 | 1.00 | 9 | Se33 26%, Se34 15%, Ti25 11% |
| down | 356 | 0.53 | 1.00 | 7.4 | Se33 30%, Se32 18%, Se34 8% |
| down | 357 | 0.99 | 0.00 | 4.1 | Ti30 34%, Ti31 33%, Ti27 9% |

But the nominal charges don't describe this state. The highest filled orbital is led by Ti28, where an electron's potential energy has changed by +0.7 eV, so that ion has been reduced.

VASP's potentials at the atoms were these, in eV.

```
       1 -90.6953       2 -90.6120       3 -90.5327       4 -90.3096       5 -90.2448
       6 -90.3196       7 -90.5735       8 -90.6038       9 -90.3604      10 -90.4500
      11 -90.4997      12 -90.5263      13 -90.6639      14 -90.5670      15 -90.4471
      16 -90.3477      17 -90.3012      18 -90.2975      19 -90.5741      20 -90.6025
      21 -90.3924      22 -90.3928      23 -90.5628      24 -90.5385      25 -59.0198
      26 -59.8584      27 -59.9122      28 -59.2480      29 -59.5879      30 -59.9339
      31 -59.9474      32 -58.3388      33 -58.3461      34 -58.8972      35 -59.6867
      36 -59.0961      37 -59.6973      38 -59.7282      39 -59.9380      40 -59.2344
      41 -59.5833      42 -58.9567      43 -59.4493      44 -58.8205      45 -59.9142
      46 -59.3195      47 -59.7232      48 -58.9537      49 -59.4858      50 -59.2921
      51 -59.3030      52 -59.4308      53 -59.6335      54 -59.6029      55 -59.5079
      56 -59.6540      57 -59.6328      58 -59.3042      59 -59.6118      60 -59.6247
      61 -59.6573      62 -59.2078      63 -59.4961      64 -59.4825      65 -59.6504
      66 -58.8251      67 -59.5761      68 -58.9424      69 -59.8154      70 -59.2594
      71 -59.6288      72 -59.4768      73 -59.6465      74 -59.6613      75 -59.8620
      76 -59.1757      77 -59.5499      78 -59.3253      79 -59.4871      80 -58.7912
      81 -59.2243      82 -59.2355      83 -59.7160      84 -58.8962      85 -59.5004
      86 -59.3766      87 -59.3359      88 -59.5112      89 -59.6461      90 -59.5673
      91 -59.5088      92 -59.6433      93 -59.7168      94 -59.5455      95 -59.6298
      96 -59.6310      97 -59.6169      98 -59.0319      99 -59.5584     100 -59.4718
     101 -59.7577     102 -58.8122     103 -59.5651     104-100.5446     105-100.5042
     106-100.5469     107-100.3290     108-100.5206     109-100.5283     110-100.7078
     111-100.7169
```

The point-charge model gives +0.904 eV for the images. Beyond 6.14 Å the 75 far atoms' potentials differ from the model's by +0.009 V, with a scatter of 0.090 V. So E_corr = 0.904 − (−3)(0.009) = +0.930 eV.

E_defect − E_perfect = −1822.1382 − (−1848.8366) = 26.698 eV.

With the second sampling of k the same atoms gave this.

```
   1 F= -.18222755E+04 E0= -.18222755E+04  d E =-.251020E-13  mag=     1.0000
```

There the difference is −1822.2756 − (−1848.9131) = 26.638 eV. The error bar is √(0.061² + 0.269² + 0.002²), which is rounded to 0.28 eV.

Against the pure elements, with E_F = 0, E_f = 26.698 + (0.930) + (−12.697) + (−3)(2.317) = 7.98 ± 0.28 eV. It becomes 7.98 + (−3.85) = 4.13 eV when Se-rich and 7.98 + (−2.35) = 5.63 eV when Se-poor.

##### Charge −3, another start

VASP printed this energy after each step of the relaxation, in eV, and then these last iterations.

```
   1 F= -.18205184E+04 E0= -.18205183E+04  d E =-.225676E-03  mag=     1.0005
   1 F= -.18215660E+04 E0= -.18215660E+04  d E =-.182157E+04  mag=     0.9994
   2 F= -.18217007E+04 E0= -.18217007E+04  d E =-.182170E+04  mag=     1.0003
   3 F= -.18218918E+04 E0= -.18218918E+04  d E =-.182189E+04  mag=     0.9996
   4 F= -.18219359E+04 E0= -.18219359E+04  d E =-.182194E+04  mag=     1.0000
   5 F= -.18219732E+04 E0= -.18219732E+04  d E =-.182197E+04  mag=     1.0009
   6 F= -.18219906E+04 E0= -.18219906E+04  d E =-.182199E+04  mag=     0.9997
   7 F= -.18220070E+04 E0= -.18220070E+04  d E =-.182201E+04  mag=     0.9999
   8 F= -.18220142E+04 E0= -.18220142E+04  d E =-.182201E+04  mag=     1.0000
   9 F= -.18220282E+04 E0= -.18220282E+04  d E =-.182203E+04  mag=     0.9998
  10 F= -.18220007E+04 E0= -.18220007E+04  d E =-.182200E+04  mag=     0.9994
  11 F= -.18220477E+04 E0= -.18220477E+04  d E =-.182205E+04  mag=     0.9990
  12 F= -.18220131E+04 E0= -.18220131E+04  d E =-.182201E+04  mag=     0.9952
  13 F= -.18220665E+04 E0= -.18220665E+04  d E =-.182207E+04  mag=     0.9951
  14 F= -.18220557E+04 E0= -.18220557E+04  d E =-.182206E+04  mag=     1.0035
  15 F= -.18220739E+04 E0= -.18220739E+04  d E =-.182207E+04  mag=     1.0058
  16 F= -.18220730E+04 E0= -.18220730E+04  d E =-.182207E+04  mag=     1.0018
  17 F= -.18220759E+04 E0= -.18220759E+04  d E =-.182208E+04  mag=     1.0005
   1 F= -.18220758E+04 E0= -.18220758E+04  d E =-.381578E-27  mag=     1.0000

       N       E                     dE             d eps       ncg     rms          rms(c)
...
DAV:   4    -0.182208401437E+04    0.22905E-01   -0.30880E-01  2040   0.117E+00    0.788E-01
DAV:   5    -0.182207685195E+04    0.71624E-02   -0.76686E-02  1896   0.627E-01    0.368E-01
DAV:   6    -0.182207687634E+04   -0.24397E-04   -0.21353E-02  1920   0.284E-01    0.281E-01
DAV:   7    -0.182207616053E+04    0.71582E-03   -0.79093E-03  1808   0.187E-01    0.164E-01
DAV:   8    -0.182207588415E+04    0.27637E-03   -0.18102E-03  1452   0.961E-02    0.930E-02
DAV:   9    -0.182207578407E+04    0.10008E-03   -0.10307E-03  1304   0.814E-02
   1 F= -.18220758E+04 E0= -.18220758E+04  d E =-.381578E-27  mag=     1.0000

  free  energy   TOTEN  =     -1822.07578407 eV
  energy  without entropy=    -1822.07578407  energy(sigma->0) =    -1822.07578407
```

It has 1 hole more than the nominal charges would give. It started from the perfect crystal's positions, with the bonds round one or two ions bent to hold the extra charge, slightly shaken. In 19 steps F fell by 1.56 eV, E0 ended at −1822.0758 eV, and the largest force ended at 0.064 eV/Å. The cell's moment is 1.00 μB. The relaxation and the second sampling of k took 42 min of wall time on 16 CPU cores.

Its atoms are Si 1 to 24, Ti 25 to 31, Se 32 to 103 and Pb 104 to 111. These are the relaxed atoms nearest to the defect, and any others that moved far or hold much spin, with the moments that VASP found in their spheres.

| Atom | From the defect (Å) | Offset x, y, z (Å) | Moved (Å) | Moment (μB) |
|---|---|---|---|---|
| Se33 | 1.89 | −1.50 0.75 −0.87 | 0.57 | 0.19 |
| Se36 | 2.30 | 1.85 −1.13 0.76 | 0.35 | 0.00 |
| Se34 | 2.36 | −1.20 0.57 1.95 | 0.30 | 0.27 |
| Se42 | 3.04 | 1.55 0.32 −2.60 | 0.34 | 0.00 |
| Se32 | 3.08 | −1.12 −2.87 −0.22 | 0.62 | 0.01 |
| Ti25 | 3.18 | −2.53 −1.43 −1.30 | 0.33 | 0.05 |
| Si18 | 3.40 | 2.74 0.61 1.92 | 0.11 | 0.00 |
| Se45 | 3.43 | 2.21 2.48 0.83 | 0.79 | 0.00 |
| Ti28 | 3.79 | 3.30 −1.12 −1.49 | 0.18 | 0.00 |
| Si5 | 3.92 | 0.76 −1.55 −3.52 | 0.12 | 0.00 |
| Si6 | 4.00 | −3.45 0.58 1.94 | 0.06 | −0.01 |
| Pb104 | 4.01 | −0.17 3.41 2.11 | 0.34 | 0.00 |
| Pb106 | 4.18 | 0.73 −3.34 2.40 | 0.48 | 0.00 |
| Se46 | 4.26 | 1.78 −3.16 −2.24 | 0.05 | 0.00 |
| Pb107 | 4.26 | −1.01 2.56 −3.26 | 0.54 | 0.04 |
| Se62 | 6.19 | 1.76 4.48 3.89 | 0.36 | 0.00 |

VASP's levels round the last filled one were these, in eV.

```
 spin component 1
 k-point     1 :       0.2300    0.2700   -0.2500
  band No.  band energies     occupation
    352       2.2729      1.00000
    353       2.3467      1.00000
    354       2.4426      1.00000
    355       2.5798      1.00000
    356       2.7015      1.00000
    357       2.9456      1.00000
    358       3.3003      0.00000
    359       3.3536      0.00000
    360       3.5362      0.00000
    361       3.5752      0.00000
    362       3.6790      0.00000
    363       3.7083      0.00000
 spin component 2
 k-point     1 :       0.2300    0.2700   -0.2500
  band No.  band energies     occupation
    351       2.2511      1.00000
    352       2.2988      1.00000
    353       2.3613      1.00000
    354       2.4572      1.00000
    355       2.6075      1.00000
    356       2.7659      1.00000
    357       3.3073      0.00000
    358       3.3531      0.00000
    359       3.5130      0.00000
    360       3.5728      0.00000
    361       3.6170      0.00000
    362       3.6891      0.00000
```

The mean potential at the atoms differs from the perfect cell's so that +0.045 eV is added to each, and the perfect cell's highest filled level, 2.401 eV, is taken away. The shares are from VASP's projections on the atoms.

| Spin | Band | Level (eV) | Filling | Atoms spanned | Largest shares |
|---|---|---|---|---|---|
| up | 355 | 0.22 | 1.00 | 13.5 | Se45 15%, Se62 13%, Se33 11% |
| up | 356 | 0.35 | 1.00 | 14.3 | Se33 17%, Se45 13%, Se62 7% |
| up | 357 | 0.59 | 1.00 | 6.4 | Se34 27%, Se33 26%, Se32 6% |
| up | 358 | 0.94 | 0.00 | 4.8 | Ti30 30%, Ti31 30%, Ti27 12% |
| down | 354 | 0.10 | 1.00 | 16.7 | Se32 17%, Se62 11%, Ti25 8% |
| down | 355 | 0.25 | 1.00 | 10.9 | Se45 21%, Se62 17%, Se32 10% |
| down | 356 | 0.41 | 1.00 | 10.7 | Se33 25%, Se32 9%, Se45 7% |
| down | 357 | 0.95 | 0.00 | 4.4 | Ti30 32%, Ti31 32%, Ti26 10% |

VASP's potentials at the atoms were these, in eV.

```
       1 -90.5516       2 -90.5573       3 -90.3501       4 -90.3485       5 -90.3174
       6 -90.3422       7 -90.5410       8 -90.5786       9 -90.4065      10 -90.4905
      11 -90.5745      12 -90.5314      13 -90.5623      14 -90.5706      15 -90.3212
      16 -90.3797      17 -90.3377      18 -90.1184      19 -90.5918      20 -90.6275
      21 -90.4243      22 -90.4229      23 -90.6131      24 -90.5764      25 -59.1309
      26 -59.9174      27 -59.9710      28 -59.8045      29 -59.6691      30 -59.9696
      31 -60.0028      32 -58.4293      33 -58.8850      34 -59.4095      35 -59.5851
      36 -59.0676      37 -59.4855      38 -59.5914      39 -59.6414      40 -59.3087
      41 -59.4881      42 -59.0859      43 -59.4981      44 -58.9204      45 -58.7383
      46 -59.4502      47 -59.7276      48 -59.0103      49 -59.4811      50 -59.4555
      51 -59.3537      52 -59.4282      53 -59.6318      54 -59.5895      55 -59.5246
      56 -59.5722      57 -59.6375      58 -59.4366      59 -59.6297      60 -59.6982
      61 -59.7082      62 -58.7385      63 -59.5305      64 -59.5782      65 -59.6520
      66 -58.9029      67 -59.5908      68 -59.0437      69 -59.2550      70 -59.2164
      71 -59.6066      72 -59.4713      73 -59.5057      74 -59.6157      75 -59.7476
      76 -59.2950      77 -59.5312      78 -59.2371      79 -59.5348      80 -58.8482
      81 -59.2234      82 -59.3100      83 -59.7500      84 -58.9405      85 -59.4875
      86 -59.4179      87 -59.3494      88 -59.5322      89 -59.6638      90 -59.6038
      91 -59.5014      92 -59.6476      93 -59.7429      94 -59.5300      95 -59.6416
      96 -59.7295      97 -59.6633      98 -58.7567      99 -59.6101     100 -59.4846
     101 -59.7792     102 -58.8674     103 -59.5823     104-100.3357     105-100.6093
     106-100.5399     107-100.6134     108-100.4667     109-100.6510     110-100.7071
     111-100.6818
```

The point-charge model gives +0.904 eV for the images. Beyond 6.14 Å the 76 far atoms' potentials differ from the model's by +0.009 V, with a scatter of 0.057 V. So E_corr = 0.904 − (−3)(0.009) = +0.931 eV.

E_defect − E_perfect = −1822.0758 − (−1848.8366) = 26.761 eV.

With the second sampling of k the same atoms gave this.

```
   1 F= -.18221815E+04 E0= -.18221815E+04  d E =-.192553E-15  mag=     1.0000
```

There the difference is −1822.1815 − (−1848.9131) = 26.732 eV. The error bar is √(0.029² + 0.171² + 0.001²), which is rounded to 0.18 eV.

Against the pure elements, with E_F = 0, E_f = 26.761 + (0.931) + (−12.697) + (−3)(2.317) = 8.04 ± 0.18 eV. It becomes 8.04 + (−3.85) = 4.19 eV when Se-rich and 8.04 + (−2.35) = 5.70 eV when Se-poor. The first start shown for this charge has a formation energy lower by 0.063 eV, and that one counts.

##### Charge −4

VASP printed this energy after each step of the relaxation, in eV, and then these last iterations.

```
   1 F= -.18171441E+04 E0= -.18171395E+04  d E =-.902152E-02
   1 F= -.18183581E+04 E0= -.18183569E+04  d E =-.181836E+04
   2 F= -.18186456E+04 E0= -.18186456E+04  d E =-.181865E+04
   3 F= -.18188358E+04 E0= -.18188358E+04  d E =-.181884E+04
   4 F= -.18189216E+04 E0= -.18189216E+04  d E =-.181892E+04
   5 F= -.18189780E+04 E0= -.18189780E+04  d E =-.181898E+04
   6 F= -.18190021E+04 E0= -.18190021E+04  d E =-.181900E+04
   7 F= -.18190208E+04 E0= -.18190208E+04  d E =-.181902E+04
   8 F= -.18190283E+04 E0= -.18190283E+04  d E =-.181903E+04
   9 F= -.18190342E+04 E0= -.18190342E+04  d E =-.181903E+04
  10 F= -.18190379E+04 E0= -.18190379E+04  d E =-.181904E+04
  11 F= -.18190414E+04 E0= -.18190414E+04  d E =-.181904E+04
  12 F= -.18190437E+04 E0= -.18190437E+04  d E =-.181904E+04
   1 F= -.18190448E+04 E0= -.18190448E+04  d E =-.270613E-12

       N       E                     dE             d eps       ncg     rms          rms(c)
...
DAV:   3    -0.181905716722E+04    0.42378E-01   -0.30754E-01   960   0.133E+00    0.102E+00
DAV:   4    -0.181904822738E+04    0.89398E-02   -0.17214E-01  1000   0.871E-01    0.576E-01
DAV:   5    -0.181904539390E+04    0.28335E-02   -0.48005E-02   920   0.453E-01    0.316E-01
DAV:   6    -0.181904521352E+04    0.18038E-03   -0.12541E-02   944   0.241E-01    0.236E-01
DAV:   7    -0.181904483608E+04    0.37744E-03   -0.43721E-03   864   0.137E-01    0.113E-01
DAV:   8    -0.181904480099E+04    0.35095E-04   -0.55711E-04   484   0.612E-02
   1 F= -.18190448E+04 E0= -.18190448E+04  d E =-.270613E-12

  free  energy   TOTEN  =     -1819.04480099 eV
  energy  without entropy=    -1819.04480099  energy(sigma->0) =    -1819.04480099
```

At this charge every ion could keep its nominal one. It started from the perfect crystal's positions, slightly shaken. In 14 steps F fell by 1.90 eV, E0 ended at −1819.0448 eV, and the largest force ended at 0.039 eV/Å. Its electrons are even in number, and this run had no unpaired spins. The relaxation and the second sampling of k took 40 min of wall time on 16 CPU cores.

Its atoms are Si 1 to 24, Ti 25 to 31, Se 32 to 103 and Pb 104 to 111. These are the relaxed atoms nearest to the defect, and any others that moved far.

| Atom | From the defect (Å) | Offset x, y, z (Å) | Moved (Å) |
|---|---|---|---|
| Se33 | 1.94 | −1.43 0.84 −1.00 | 0.51 |
| Se36 | 2.34 | 1.92 −1.13 0.73 | 0.33 |
| Se34 | 2.81 | −1.14 0.43 2.53 | 0.32 |
| Se32 | 3.01 | −1.06 −2.80 −0.23 | 0.55 |
| Ti25 | 3.08 | −2.45 −1.32 −1.32 | 0.34 |
| Se42 | 3.09 | 1.61 0.31 −2.62 | 0.39 |
| Si18 | 3.46 | 2.81 0.58 1.93 | 0.15 |
| Se45 | 3.49 | 2.32 2.47 0.86 | 0.89 |
| Pb104 | 3.59 | −0.28 3.06 1.87 | 0.62 |
| Ti28 | 3.85 | 3.37 −1.12 −1.48 | 0.13 |
| Si5 | 3.94 | 0.80 −1.56 −3.53 | 0.15 |
| Si6 | 3.97 | −3.33 0.53 2.10 | 0.20 |
| Pb106 | 4.07 | 0.64 −3.27 2.33 | 0.56 |
| Pb107 | 4.23 | −1.05 2.44 −3.30 | 0.62 |
| Se62 | 5.95 | 1.45 4.34 3.80 | 0.45 |

VASP's levels round the last filled one were these, in eV.

```
 k-point     1 :       0.2300    0.2700   -0.2500
  band No.  band energies     occupation
    352       2.3482      2.00000
    353       2.3925      2.00000
    354       2.4921      2.00000
    355       2.6314      2.00000
    356       2.7479      2.00000
    357       2.9053      2.00000
    358       3.3010      0.00000
    359       3.3871      0.00000
    360       3.5470      0.00000
    361       3.5981      0.00000
    362       3.7019      0.00000
    363       3.7191      0.00000
```

The mean potential at the atoms differs from the perfect cell's so that +0.034 eV is added to each, and the perfect cell's highest filled level, 2.401 eV, is taken away. The shares are from VASP's projections on the atoms.

| Band | Level (eV) | Filling | Atoms spanned | Largest shares |
|---|---|---|---|---|
| 354 | 0.13 | 1.00 | 14 | Se32 21%, Ti25 9%, Se34 6% |
| 355 | 0.26 | 1.00 | 11.6 | Se34 19%, Se33 16%, Se45 8% |
| 356 | 0.38 | 1.00 | 12.7 | Se45 16%, Se62 14%, Se33 11% |
| 357 | 0.54 | 1.00 | 13.3 | Se33 19%, Se32 10%, Se45 9% |
| 358 | 0.93 | 0.00 | 3.4 | Ti30 38%, Ti31 38%, Ti26 4% |

VASP's potentials at the atoms were these, in eV.

```
       1 -90.5045       2 -90.5562       3 -90.3019       4 -90.4006       5 -90.3265
       6 -90.2048       7 -90.5994       8 -90.6466       9 -90.4493      10 -90.5313
      11 -90.5686      12 -90.5405      13 -90.5970      14 -90.6043      15 -90.2477
      16 -90.4157      17 -90.3503      18 -90.0788      19 -90.6397      20 -90.6701
      21 -90.4408      22 -90.4671      23 -90.6272      24 -90.5798      25 -59.1109
      26 -59.8686      27 -59.9118      28 -59.7523      29 -59.6756      30 -59.9804
      31 -60.0015      32 -58.3512      33 -58.4162      34 -58.6374      35 -59.5890
      36 -59.0448      37 -59.4501      38 -59.5663      39 -59.5030      40 -59.3057
      41 -59.4187      42 -59.0588      43 -59.5425      44 -58.9538      45 -58.7532
      46 -59.4546      47 -59.7883      48 -59.0368      49 -59.5326      50 -59.3993
      51 -59.3273      52 -59.4261      53 -59.7009      54 -59.5758      55 -59.5864
      56 -59.6453      57 -59.6845      58 -59.3536      59 -59.6658      60 -59.7091
      61 -59.7441      62 -58.6504      63 -59.5587      64 -59.5360      65 -59.6879
      66 -58.9461      67 -59.6530      68 -59.0295      69 -59.2575      70 -59.2005
      71 -59.6350      72 -59.4350      73 -59.4963      74 -59.6405      75 -59.7262
      76 -59.2960      77 -59.3823      78 -59.2723      79 -59.5692      80 -58.7898
      81 -59.1815      82 -59.2956      83 -59.7958      84 -58.9675      85 -59.5104
      86 -59.4349      87 -59.3685      88 -59.5421      89 -59.7241      90 -59.5953
      91 -59.5509      92 -59.7011      93 -59.7657      94 -59.5590      95 -59.6602
      96 -59.7370      97 -59.6922      98 -58.7344      99 -59.5680     100 -59.4904
     101 -59.8097     102 -58.9068     103 -59.6385     104-100.1873     105-100.6307
     106-100.5700     107-100.3973     108-100.4281     109-100.6818     110-100.7279
     111-100.7310
```

The point-charge model gives +1.606 eV for the images. Beyond 6.14 Å the 75 far atoms' potentials differ from the model's by −0.010 V, with a scatter of 0.071 V. So E_corr = 1.606 − (−4)(−0.010) = +1.565 eV.

E_defect − E_perfect = −1819.0448 − (−1848.8366) = 29.792 eV.

With the second sampling of k the same atoms gave this.

```
   1 F= -.18191486E+04 E0= -.18191486E+04  d E =-.574714E-15
```

There the difference is −1819.1486 − (−1848.9131) = 29.765 eV. The error bar is √(0.027² + 0.283² + 0.001²), which is rounded to 0.29 eV.

Against the pure elements, with E_F = 0, E_f = 29.792 + (1.565) + (−12.697) + (−4)(2.317) = 9.39 ± 0.29 eV. It becomes 9.39 + (−3.85) = 5.54 eV when Se-rich and 9.39 + (−2.35) = 7.05 eV when Se-poor.

##### Its transition levels

Its lowest states cross where E_F = (6.32 − (4.33))/2 = 1.00 eV, from 0 to −2.

#### The Ti interstitial, from void 7

##### Charge +4

VASP printed this energy after each step of the relaxation, in eV, and then these last iterations.

```
   1 F= -.18741014E+04 E0= -.18741014E+04  d E =-.145589E-07
   1 F= -.18743417E+04 E0= -.18743417E+04  d E =-.187434E+04
   2 F= -.18747120E+04 E0= -.18747120E+04  d E =-.187471E+04
   3 F= -.18747435E+04 E0= -.18747435E+04  d E =-.187474E+04
   4 F= -.18748448E+04 E0= -.18748448E+04  d E =-.187484E+04
   5 F= -.18748539E+04 E0= -.18748539E+04  d E =-.187485E+04
   6 F= -.18748995E+04 E0= -.18748995E+04  d E =-.187490E+04
   7 F= -.18749196E+04 E0= -.18749196E+04  d E =-.187492E+04
   8 F= -.18749396E+04 E0= -.18749396E+04  d E =-.187494E+04
   9 F= -.18749505E+04 E0= -.18749505E+04  d E =-.187495E+04
  10 F= -.18749593E+04 E0= -.18749593E+04  d E =-.187496E+04
  11 F= -.18749645E+04 E0= -.18749645E+04  d E =-.187496E+04
  12 F= -.18749673E+04 E0= -.18749673E+04  d E =-.187497E+04
  13 F= -.18749548E+04 E0= -.18749548E+04  d E =-.187495E+04
  14 F= -.18749661E+04 E0= -.18749661E+04  d E =-.187497E+04
  15 F= -.18749622E+04 E0= -.18749622E+04  d E =-.187496E+04
  16 F= -.18749647E+04 E0= -.18749647E+04  d E =-.187496E+04
  17 F= -.18749726E+04 E0= -.18749726E+04  d E =-.187497E+04
  18 F= -.18749637E+04 E0= -.18749637E+04  d E =-.187496E+04
  19 F= -.18749754E+04 E0= -.18749754E+04  d E =-.187498E+04
  20 F= -.18749614E+04 E0= -.18749614E+04  d E =-.187496E+04
  21 F= -.18749743E+04 E0= -.18749743E+04  d E =-.187497E+04
  22 F= -.18749599E+04 E0= -.18749599E+04  d E =-.187496E+04
  23 F= -.18749787E+04 E0= -.18749787E+04  d E =-.187498E+04
  24 F= -.18749557E+04 E0= -.18749557E+04  d E =-.187496E+04
  25 F= -.18749780E+04 E0= -.18749780E+04  d E =-.187498E+04
   1 F= -.18749789E+04 E0= -.18749789E+04  d E =-.550788E-49

       N       E                     dE             d eps       ncg     rms          rms(c)
...
DAV:   4    -0.187498142332E+04   -0.36980E-02   -0.15207E-01  1040   0.732E-01    0.619E-01
DAV:   5    -0.187498035019E+04    0.10731E-02   -0.59449E-02   984   0.544E-01    0.413E-01
DAV:   6    -0.187497915899E+04    0.11912E-02   -0.12874E-02  1016   0.250E-01    0.261E-01
DAV:   7    -0.187497919436E+04   -0.35364E-04   -0.79826E-03   960   0.169E-01    0.168E-01
DAV:   8    -0.187497895176E+04    0.24260E-03   -0.35775E-03   872   0.135E-01    0.765E-02
DAV:   9    -0.187497893008E+04    0.21681E-04   -0.60975E-04   512   0.626E-02
   1 F= -.18749789E+04 E0= -.18749789E+04  d E =-.550788E-49

  free  energy   TOTEN  =     -1874.97893008 eV
  energy  without entropy=    -1874.97893008  energy(sigma->0) =    -1874.97893008
```

At this charge every ion could keep its nominal one. It started from PET-MAD's structure, slightly shaken. In 27 steps F fell by 0.88 eV, E0 ended at −1874.9789 eV, and the largest force ended at 0.025 eV/Å. Its electrons are even in number, and this run had no unpaired spins. The relaxation and the second sampling of k took 77 min of wall time on 16 CPU cores.

Its atoms are Si 1 to 24, Ti 25 to 33, Se 34 to 105 and Pb 106 to 113. These are the relaxed atoms nearest to the defect, and any others that moved far.

| Atom | From the defect (Å) | Offset x, y, z (Å) | Moved (Å) |
|---|---|---|---|
| Ti33 (the defect's) | 0.00 | 0.00 0.00 0.00 |  |
| Se74 | 2.38 | −1.94 1.11 −0.82 | 0.28 |
| Se46 | 2.48 | −0.66 −0.39 2.36 | 0.11 |
| Se65 | 2.52 | −0.75 −2.27 −0.80 | 0.47 |
| Se34 | 2.54 | 1.41 0.10 −2.11 | 0.27 |
| Se36 | 2.78 | 1.08 2.51 0.50 | 0.67 |
| Si6 | 3.28 | −1.15 3.06 0.27 | 0.18 |
| Pb108 | 3.53 | 3.17 −1.27 0.89 | 0.24 |
| Ti25 | 3.68 | −0.36 1.26 −3.43 | 0.17 |
| Ti26 | 3.92 | 2.38 2.55 −1.81 | 0.07 |
| Si12 | 4.03 | 0.16 −4.01 0.41 | 0.23 |
| Si9 | 4.21 | −0.11 −2.31 3.52 | 0.14 |
| Pb112 | 4.23 | −3.96 −0.84 1.23 | 0.97 |
| Se79 | 4.33 | −1.88 3.07 2.41 | 0.12 |
| Se90 | 5.33 | −3.84 −3.66 0.53 | 0.33 |

These pairs are much closer than any of their kind in the perfect crystal: Pb–Ti at 3.53 Å.

VASP's levels round the last filled one were these, in eV.

```
 k-point     1 :       0.2300    0.2700   -0.2500
  band No.  band energies     occupation
    358       2.3092      2.00000
    359       2.3586      2.00000
    360       2.3692      2.00000
    361       2.4184      2.00000
    362       2.4403      2.00000
    363       2.4780      2.00000
    364       3.1085      0.00000
    365       3.2728      0.00000
    366       3.3071      0.00000
    367       3.3752      0.00000
    368       3.4615      0.00000
    369       3.4867      0.00000
```

The mean potential at the atoms differs from the perfect cell's so that −0.035 eV is added to each, and the perfect cell's highest filled level, 2.401 eV, is taken away. The shares are from VASP's projections on the atoms.

| Band | Level (eV) | Filling | Atoms spanned | Largest shares |
|---|---|---|---|---|
| 363 | 0.04 | 1.00 | 20.2 | Se50 17%, Se66 8%, Se88 4% |
| 364 | 0.67 | 0.00 | 2 | Ti33 69%, Ti25 6%, Ti26 4% |
| 365 | 0.84 | 0.00 | 5 | Ti33 35%, Ti25 19%, Ti26 19% |
| 366 | 0.87 | 0.00 | 8.2 | Ti33 21%, Ti29 17%, Ti26 15% |

VASP's potentials at the atoms were these, in eV.

```
       1 -90.1630       2 -90.1039       3 -90.1906       4 -90.0275       5 -90.3933
       6 -90.7890       7 -90.2269       8 -90.1299       9 -90.4781      10 -90.0160
      11 -90.2485      12 -90.4004      13 -90.2125      14 -90.1383      15 -90.1620
      16 -90.0445      17 -90.3399      18 -90.4785      19 -90.3420      20 -90.1919
      21 -90.3892      22 -90.0182      23 -90.2955      24 -90.4582      25 -60.0851
      26 -60.1047      27 -59.8496      28 -59.8742      29 -60.0522      30 -59.8137
      31 -59.8554      32 -59.8702      33 -60.4011      34 -59.6670      35 -59.3827
      36 -59.7910      37 -59.1509      38 -59.6821      39 -59.1765      40 -59.1687
      41 -59.4761      42 -59.5530      43 -59.4446      44 -59.6022      45 -59.3340
      46 -59.4650      47 -59.6049      48 -59.3949      49 -59.3893      50 -58.5901
      51 -59.0779      52 -59.2546      53 -59.1589      54 -59.4335      55 -59.1916
      56 -59.3947      57 -59.3853      58 -59.2021      59 -59.6225      60 -59.2473
      61 -59.5754      62 -59.5532      63 -59.2629      64 -58.8751      65 -59.6736
      66 -59.1913      67 -59.3691      68 -58.6091      69 -59.0995      70 -59.2988
      71 -59.3442      72 -59.4117      73 -59.1795      74 -60.4490      75 -59.1998
      76 -59.2340      77 -59.5401      78 -59.4067      79 -59.5395      80 -59.5733
      81 -59.3050      82 -59.5135      83 -59.4768      84 -59.4066      85 -59.4182
      86 -58.5924      87 -59.0761      88 -59.3344      89 -59.0815      90 -59.6084
      91 -59.2800      92 -59.4801      93 -59.2912      94 -59.2860      95 -59.7933
      96 -59.2674      97 -59.5394      98 -59.5053      99 -59.2520     100 -58.7080
     101 -59.5310     102 -59.1716     103 -59.3950     104 -58.6881     105 -59.1230
     106-100.6229     107-100.4607     108-100.6703     109-100.3106     110-100.4723
     111-100.4193     112-100.9713     113-100.2920
```

The point-charge model gives +1.606 eV for the images. Beyond 6.14 Å the 73 far atoms' potentials differ from the model's by +0.028 V, with a scatter of 0.072 V. So E_corr = 1.606 − (+4)(0.028) = +1.495 eV.

E_defect − E_perfect = −1874.9789 − (−1848.8366) = −26.142 eV.

With the second sampling of k the same atoms gave this.

```
   1 F= -.18750445E+04 E0= -.18750445E+04  d E =-.251255E-45
```

There the difference is −1875.0445 − (−1848.9131) = −26.131 eV. The error bar is √(0.011² + 0.288² + 0.002²), which is rounded to 0.29 eV.

Against the pure elements, with E_F = 0, E_f = −26.142 + (1.495) − (−12.697) + (+4)(2.317) = −2.68 ± 0.29 eV. It becomes −2.68 − (−3.85) = 1.17 eV when Se-rich and −2.68 − (−2.35) = −0.34 eV when Se-poor.

##### Charge +3

VASP printed this energy after each step of the relaxation, in eV, and then these last iterations.

```
   1 F= -.18713979E+04 E0= -.18713979E+04  d E =-.109815E-27  mag=     1.0006
   1 F= -.18719003E+04 E0= -.18719003E+04  d E =-.187190E+04  mag=    -0.9932
   2 F= -.18720568E+04 E0= -.18720568E+04  d E =-.187206E+04  mag=    -1.0046
   3 F= -.18721033E+04 E0= -.18721033E+04  d E =-.187210E+04  mag=    -0.9991
   4 F= -.18721224E+04 E0= -.18721224E+04  d E =-.187212E+04  mag=    -0.9989
   5 F= -.18721437E+04 E0= -.18721437E+04  d E =-.187214E+04  mag=    -0.9998
   6 F= -.18721552E+04 E0= -.18721552E+04  d E =-.187216E+04  mag=    -1.0011
   7 F= -.18721583E+04 E0= -.18721583E+04  d E =-.187216E+04  mag=    -1.0002
   8 F= -.18721622E+04 E0= -.18721622E+04  d E =-.187216E+04  mag=    -1.0025
   9 F= -.18721691E+04 E0= -.18721691E+04  d E =-.187217E+04  mag=    -1.0020
  10 F= -.18721730E+04 E0= -.18721730E+04  d E =-.187217E+04  mag=    -1.0000
  11 F= -.18721786E+04 E0= -.18721786E+04  d E =-.187218E+04  mag=    -1.0001
  12 F= -.18721832E+04 E0= -.18721832E+04  d E =-.187218E+04  mag=    -0.9993
  13 F= -.18721844E+04 E0= -.18721844E+04  d E =-.187218E+04  mag=    -0.9997
  14 F= -.18721892E+04 E0= -.18721892E+04  d E =-.187219E+04  mag=    -1.0006
  15 F= -.18721905E+04 E0= -.18721905E+04  d E =-.187219E+04  mag=    -1.0001
  16 F= -.18721896E+04 E0= -.18721896E+04  d E =-.187219E+04  mag=    -0.9999
  17 F= -.18721919E+04 E0= -.18721919E+04  d E =-.187219E+04  mag=    -1.0001
  18 F= -.18721919E+04 E0= -.18721919E+04  d E =-.187219E+04  mag=    -0.9998
  19 F= -.18721914E+04 E0= -.18721914E+04  d E =-.187219E+04  mag=    -1.0000
  20 F= -.18721930E+04 E0= -.18721930E+04  d E =-.187219E+04  mag=    -1.0000
  21 F= -.18721922E+04 E0= -.18721922E+04  d E =-.187219E+04  mag=    -0.9999
   1 F= -.18721914E+04 E0= -.18721914E+04  d E =-.330932E-39  mag=    -1.0000

       N       E                     dE             d eps       ncg     rms          rms(c)
...
DAV:   5    -0.187220938547E+04    0.99537E-02   -0.59883E-01  2032   0.139E+00    0.107E+00
DAV:   6    -0.187219579951E+04    0.13586E-01   -0.12253E-01  1856   0.683E-01    0.590E-01
DAV:   7    -0.187219365800E+04    0.21415E-02   -0.43698E-02  1952   0.369E-01    0.330E-01
DAV:   8    -0.187219211695E+04    0.15411E-02   -0.18478E-02  1920   0.269E-01    0.207E-01
DAV:   9    -0.187219148304E+04    0.63390E-03   -0.39629E-03  1696   0.139E-01    0.118E-01
DAV:  10    -0.187219136058E+04    0.12246E-03   -0.20356E-03  1528   0.939E-02
   1 F= -.18721914E+04 E0= -.18721914E+04  d E =-.330932E-39  mag=    -1.0000

  free  energy   TOTEN  =     -1872.19136058 eV
  energy  without entropy=    -1872.19136058  energy(sigma->0) =    -1872.19136058
```

It has 1 electron more than the nominal charges would give. It started from PET-MAD's structure, with the bonds round one or two ions bent to hold the extra charge, slightly shaken. In 23 steps F fell by 0.79 eV, E0 ended at −1872.1914 eV, and the largest force ended at 0.029 eV/Å. The cell's moment is −1.00 μB. The relaxation and the second sampling of k took 125 min of wall time on 16 CPU cores.

Its atoms are Si 1 to 24, Ti 25 to 33, Se 34 to 105 and Pb 106 to 113. These are the relaxed atoms nearest to the defect, and any others that moved far or hold much spin, with the moments that VASP found in their spheres.

| Atom | From the defect (Å) | Offset x, y, z (Å) | Moved (Å) | Moment (μB) |
|---|---|---|---|---|
| Ti33 (the defect's) | 0.00 | 0.00 0.00 0.00 |  | −0.91 |
| Se74 | 2.47 | −1.99 1.20 −0.84 | 0.22 | 0.01 |
| Se34 | 2.54 | 1.34 0.15 −2.16 | 0.29 | 0.02 |
| Se46 | 2.58 | −0.92 −0.36 2.39 | 0.17 | 0.02 |
| Se65 | 2.61 | −0.95 −2.29 −0.83 | 0.37 | 0.01 |
| Se36 | 2.82 | 0.97 2.61 0.48 | 0.63 | 0.01 |
| Si6 | 3.40 | −1.27 3.14 0.18 | 0.15 | −0.01 |
| Pb108 | 3.41 | 3.08 −1.17 0.88 | 0.20 | 0.00 |
| Ti25 | 3.70 | −0.47 1.32 −3.42 | 0.15 | −0.01 |
| Ti26 | 3.87 | 2.25 2.58 −1.79 | 0.10 | −0.01 |
| Si12 | 3.99 | 0.03 −3.98 0.36 | 0.21 | −0.01 |
| Pb112 | 4.10 | −3.81 −0.88 1.24 | 0.72 | 0.00 |
| Si9 | 4.17 | −0.28 −2.28 3.49 | 0.07 | 0.00 |
| Se79 | 4.40 | −2.00 3.15 2.34 | 0.11 | 0.00 |

These pairs are much closer than any of their kind in the perfect crystal: Pb–Ti at 3.41 Å.

VASP's levels round the last filled one were these, in eV.

```
 spin component 1
 k-point     1 :       0.2300    0.2700   -0.2500
  band No.  band energies     occupation
    358       2.2900      1.00000
    359       2.3358      1.00000
    360       2.3540      1.00000
    361       2.3968      1.00000
    362       2.4044      1.00000
    363       2.4685      1.00000
    364       3.3125      0.00000
    365       3.3965      0.00000
    366       3.4699      0.00000
    367       3.5146      0.00000
    368       3.5254      0.00000
    369       3.5853      0.00000
 spin component 2
 k-point     1 :       0.2300    0.2700   -0.2500
  band No.  band energies     occupation
    359       2.3342      1.00000
    360       2.3514      1.00000
    361       2.3964      1.00000
    362       2.4039      1.00000
    363       2.4647      1.00000
    364       2.6275      1.00000
    365       3.2869      0.00000
    366       3.3816      0.00000
    367       3.4355      0.00000
    368       3.4966      0.00000
    369       3.5121      0.00000
    370       3.5283      0.00000
```

The mean potential at the atoms differs from the perfect cell's so that −0.047 eV is added to each, and the perfect cell's highest filled level, 2.401 eV, is taken away. The shares are from VASP's projections on the atoms.

| Spin | Band | Level (eV) | Filling | Atoms spanned | Largest shares |
|---|---|---|---|---|---|
| up | 363 | 0.02 | 1.00 | 29.2 | Se50 10%, Se66 7%, Se88 5% |
| up | 364 | 0.86 | 0.00 | 3.8 | Ti25 36%, Ti26 36%, Se35 4% |
| down | 364 | 0.18 | 1.00 | 1.7 | Ti33 78%, Se65 3% |
| down | 365 | 0.84 | 0.00 | 4.4 | Ti25 33%, Ti26 32%, Ti33 11% |

VASP's potentials at the atoms were these, in eV.

```
       1 -90.1980       2 -90.1449       3 -90.1939       4 -90.0610       5 -90.3719
       6 -90.5653       7 -90.2707       8 -90.1906       9 -90.4366      10 -90.0688
      11 -90.2755      12 -90.3003      13 -90.2328      14 -90.1737      15 -90.1503
      16 -90.0753      17 -90.3409      18 -90.4441      19 -90.3630      20 -90.2409
      21 -90.3648      22 -90.0708      23 -90.3126      24 -90.4542      25 -60.0794
      26 -60.0689      27 -59.8199      28 -59.8523      29 -59.9810      30 -59.8187
      31 -59.8352      32 -59.9025      33 -59.3183      34 -59.5633      35 -59.3588
      36 -59.6287      37 -59.1912      38 -59.6342      39 -59.2005      40 -59.2047
      41 -59.4840      42 -59.5055      43 -59.4379      44 -59.5188      45 -59.3509
      46 -59.3688      47 -59.5571      48 -59.3905      49 -59.4095      50 -58.6236
      51 -59.1110      52 -59.2386      53 -59.1439      54 -59.3719      55 -59.2418
      56 -59.3707      57 -59.3710      58 -59.2496      59 -59.6132      60 -59.2511
      61 -59.4834      62 -59.5530      63 -59.3056      64 -58.8622      65 -59.4583
      66 -59.2069      67 -59.4172      68 -58.6388      69 -59.1495      70 -59.2235
      71 -59.3054      72 -59.3542      73 -59.2116      74 -60.0769      75 -59.2042
      76 -59.2561      77 -59.5145      78 -59.3965      79 -59.4654      80 -59.5376
      81 -59.3295      82 -59.3557      83 -59.3694      84 -59.4081      85 -59.4402
      86 -58.6348      87 -59.1095      88 -59.3112      89 -59.0974      90 -59.5941
      91 -59.3175      92 -59.4749      93 -59.2904      94 -59.3196      95 -59.8196
      96 -59.2768      97 -59.5335      98 -59.4938      99 -59.2976     100 -58.6940
     101 -59.5238     102 -59.1947     103 -59.4304     104 -58.7040     105 -59.1739
     106-100.6083     107-100.4691     108-100.6554     109-100.3568     110-100.4276
     111-100.4373     112-100.9055     113-100.3320
```

The point-charge model gives +0.904 eV for the images. Beyond 6.14 Å the 74 far atoms' potentials differ from the model's by +0.005 V, with a scatter of 0.064 V. So E_corr = 0.904 − (+3)(0.005) = +0.888 eV.

E_defect − E_perfect = −1872.1914 − (−1848.8366) = −23.355 eV.

With the second sampling of k the same atoms gave this.

```
   1 F= -.18722602E+04 E0= -.18722602E+04  d E =-.432046E-19  mag=    -0.9992
```

There the difference is −1872.2602 − (−1848.9131) = −23.347 eV. The error bar is √(0.008² + 0.191² + 0.004²), which is rounded to 0.19 eV.

Against the pure elements, with E_F = 0, E_f = −23.355 + (0.888) − (−12.697) + (+3)(2.317) = −2.82 ± 0.19 eV. It becomes −2.82 − (−3.85) = 1.03 eV when Se-rich and −2.82 − (−2.35) = −0.47 eV when Se-poor.

##### Charge +2

VASP printed this energy after each step of the relaxation, in eV, and then these last iterations.

```
   1 F= -.18681138E+04 E0= -.18681138E+04  d E =-.154232E-36  mag=     1.9980
   1 F= -.18685355E+04 E0= -.18685355E+04  d E =-.186854E+04  mag=     1.5643
   2 F= -.18687646E+04 E0= -.18687646E+04  d E =-.186876E+04  mag=     2.0001
   3 F= -.18688029E+04 E0= -.18688029E+04  d E =-.186880E+04  mag=     1.9972
   4 F= -.18689015E+04 E0= -.18689015E+04  d E =-.186890E+04  mag=     1.9933
   5 F= -.18688983E+04 E0= -.18688983E+04  d E =-.186890E+04  mag=     1.9902
   6 F= -.18689419E+04 E0= -.18689419E+04  d E =-.186894E+04  mag=     2.0008
   7 F= -.18689709E+04 E0= -.18689709E+04  d E =-.186897E+04  mag=     2.0002
   8 F= -.18690250E+04 E0= -.18690250E+04  d E =-.186903E+04  mag=     2.0003
   9 F= -.18690236E+04 E0= -.18690236E+04  d E =-.186902E+04  mag=     2.0000
  10 F= -.18690511E+04 E0= -.18690511E+04  d E =-.186905E+04  mag=     1.9998
  11 F= -.18690499E+04 E0= -.18690499E+04  d E =-.186905E+04  mag=     2.0001
  12 F= -.18690606E+04 E0= -.18690606E+04  d E =-.186906E+04  mag=     2.0000
  13 F= -.18690611E+04 E0= -.18690611E+04  d E =-.186906E+04  mag=     2.0003
  14 F= -.18690641E+04 E0= -.18690641E+04  d E =-.186906E+04  mag=     2.0004
  15 F= -.18690664E+04 E0= -.18690664E+04  d E =-.186907E+04  mag=     2.0001
  16 F= -.18690572E+04 E0= -.18690572E+04  d E =-.186906E+04  mag=     2.0000
  17 F= -.18690706E+04 E0= -.18690706E+04  d E =-.186907E+04  mag=     2.0000
  18 F= -.18690642E+04 E0= -.18690642E+04  d E =-.186906E+04  mag=     2.0000
  19 F= -.18690685E+04 E0= -.18690685E+04  d E =-.186907E+04  mag=     1.9999
  20 F= -.18690644E+04 E0= -.18690644E+04  d E =-.186906E+04  mag=     2.0000
  21 F= -.18690747E+04 E0= -.18690747E+04  d E =-.186907E+04  mag=     2.0000
  22 F= -.18690725E+04 E0= -.18690725E+04  d E =-.186907E+04  mag=     2.0001
  23 F= -.18690778E+04 E0= -.18690778E+04  d E =-.186908E+04  mag=     2.0000
  24 F= -.18690567E+04 E0= -.18690567E+04  d E =-.186906E+04  mag=     2.0000
  25 F= -.18690801E+04 E0= -.18690801E+04  d E =-.186908E+04  mag=     2.0000
   1 F= -.18690808E+04 E0= -.18690808E+04  d E =-.199697E-48  mag=     2.0000

       N       E                     dE             d eps       ncg     rms          rms(c)
...
DAV:   3    -0.186908998766E+04    0.23636E-01   -0.17123E-01  1956   0.981E-01    0.732E-01
DAV:   4    -0.186908277536E+04    0.72123E-02   -0.98712E-02  2088   0.680E-01    0.478E-01
DAV:   5    -0.186908172132E+04    0.10540E-02   -0.36705E-02  1912   0.414E-01    0.281E-01
DAV:   6    -0.186908114342E+04    0.57790E-03   -0.95610E-03  1936   0.206E-01    0.189E-01
DAV:   7    -0.186908091541E+04    0.22801E-03   -0.24226E-03  1600   0.104E-01    0.113E-01
DAV:   8    -0.186908079456E+04    0.12085E-03   -0.11398E-03  1340   0.741E-02
   1 F= -.18690808E+04 E0= -.18690808E+04  d E =-.199697E-48  mag=     2.0000

  free  energy   TOTEN  =     -1869.08079456 eV
  energy  without entropy=    -1869.08079456  energy(sigma->0) =    -1869.08079456
```

It has 2 electrons more than the nominal charges would give. It started from PET-MAD's structure, with the bonds round one or two ions bent to hold the extra charge, slightly shaken. In 27 steps F fell by 0.97 eV, E0 ended at −1869.0808 eV, and the largest force ended at 0.038 eV/Å. The cell's moment is 2.00 μB. The relaxation and the second sampling of k took 147 min of wall time on 16 CPU cores.

Its atoms are Si 1 to 24, Ti 25 to 33, Se 34 to 105 and Pb 106 to 113. These are the relaxed atoms nearest to the defect, and any others that moved far or hold much spin, with the moments that VASP found in their spheres.

| Atom | From the defect (Å) | Offset x, y, z (Å) | Moved (Å) | Moment (μB) |
|---|---|---|---|---|
| Ti33 (the defect's) | 0.00 | 0.00 0.00 0.00 |  | 0.94 |
| Se74 | 2.48 | −1.99 1.22 −0.83 | 0.20 | −0.02 |
| Se34 | 2.51 | 1.33 0.08 −2.13 | 0.35 | −0.05 |
| Se46 | 2.60 | −0.93 −0.36 2.40 | 0.17 | −0.02 |
| Se65 | 2.64 | −1.02 −2.29 −0.83 | 0.30 | −0.01 |
| Se36 | 2.80 | 0.97 2.58 0.49 | 0.66 | −0.02 |
| Si6 | 3.41 | −1.26 3.16 0.20 | 0.14 | 0.02 |
| Pb108 | 3.42 | 3.12 −1.09 0.86 | 0.20 | 0.00 |
| Ti25 | 3.68 | −0.44 1.40 −3.37 | 0.08 | 0.52 |
| Ti26 | 3.76 | 2.18 2.46 −1.83 | 0.24 | 0.44 |
| Si12 | 3.99 | −0.01 −3.97 0.35 | 0.17 | 0.01 |
| Pb112 | 4.08 | −3.80 −0.88 1.21 | 0.69 | 0.00 |
| Si9 | 4.17 | −0.28 −2.27 3.49 | 0.07 | 0.00 |
| Se79 | 4.42 | −2.00 3.17 2.35 | 0.11 | 0.00 |

These pairs are much closer than any of their kind in the perfect crystal: Pb–Ti at 3.42 Å.

VASP's levels round the last filled one were these, in eV.

```
 spin component 1
 k-point     1 :       0.2300    0.2700   -0.2500
  band No.  band energies     occupation
    360       2.3494      1.00000
    361       2.3849      1.00000
    362       2.3957      1.00000
    363       2.4546      1.00000
    364       2.6467      1.00000
    365       2.9656      1.00000
    366       3.4196      0.00000
    367       3.4351      0.00000
    368       3.4858      0.00000
    369       3.5259      0.00000
    370       3.6277      0.00000
    371       3.6455      0.00000
 spin component 2
 k-point     1 :       0.2300    0.2700   -0.2500
  band No.  band energies     occupation
    358       2.2837      1.00000
    359       2.3173      1.00000
    360       2.3556      1.00000
    361       2.3863      1.00000
    362       2.3993      1.00000
    363       2.4598      1.00000
    364       3.4359      0.00000
    365       3.4747      0.00000
    366       3.4971      0.00000
    367       3.6417      0.00000
    368       3.6876      0.00000
    369       3.7635      0.00000
```

The mean potential at the atoms differs from the perfect cell's so that −0.064 eV is added to each, and the perfect cell's highest filled level, 2.401 eV, is taken away. The shares are from VASP's projections on the atoms.

| Spin | Band | Level (eV) | Filling | Atoms spanned | Largest shares |
|---|---|---|---|---|---|
| up | 364 | 0.18 | 1.00 | 1.8 | Ti33 75%, Ti25 3% |
| up | 365 | 0.50 | 1.00 | 3.5 | Ti25 39%, Ti26 35%, Ti33 9% |
| up | 366 | 0.95 | 0.00 | 7.6 | Ti28 22%, Ti27 21%, Ti32 12% |
| down | 363 | −0.01 | 1.00 | 42.4 | Se50 6%, Se83 5%, Se35 5% |
| down | 364 | 0.97 | 0.00 | 8.2 | Ti28 16%, Ti27 16%, Ti31 15% |

VASP's potentials at the atoms were these, in eV.

```
       1 -90.2126       2 -90.1606       3 -90.1914       4 -90.0592       5 -90.3146
       6 -90.5413       7 -90.3189       8 -90.2259       9 -90.4677      10 -90.1163
      11 -90.3015      12 -90.3293      13 -90.2558      14 -90.1995      15 -90.1557
      16 -90.0790      17 -90.2527      18 -90.3292      19 -90.4109      20 -90.2857
      21 -90.4194      22 -90.0993      23 -90.3450      24 -90.5006      25 -59.4372
      26 -59.4268      27 -59.8229      28 -59.8665      29 -59.9403      30 -59.7452
      31 -59.8649      32 -59.9433      33 -59.2045      34 -59.3955      35 -58.9952
      36 -59.5452      37 -59.2105      38 -59.4888      39 -59.2077      40 -59.2249
      41 -59.4675      42 -59.3505      43 -59.4006      44 -59.4271      45 -59.3224
      46 -59.3581      47 -59.3202      48 -59.3540      49 -59.3981      50 -58.6638
      51 -59.1357      52 -59.2767      53 -59.1659      54 -59.3658      55 -59.2855
      56 -59.3885      57 -59.4139      58 -59.2947      59 -59.6295      60 -59.2390
      61 -59.5113      62 -59.5774      63 -59.3545      64 -58.8343      65 -59.4741
      66 -59.2524      67 -59.3963      68 -58.6207      69 -59.1960      70 -59.1843
      71 -59.2674      72 -59.2745      73 -59.2391      74 -60.0325      75 -59.2245
      76 -59.2802      77 -59.5154      78 -59.3365      79 -59.4490      80 -59.4077
      81 -59.3027      82 -59.3820      83 -59.3258      84 -59.2454      85 -59.4499
      86 -58.6567      87 -59.1213      88 -59.3399      89 -59.1396      90 -59.6308
      91 -59.3740      92 -59.5066      93 -59.3537      94 -59.3750      95 -59.8480
      96 -59.3036      97 -59.5876      98 -59.5079      99 -59.3305     100 -58.6817
     101 -59.5779     102 -59.2280     103 -59.4604     104 -58.6861     105 -59.2206
     106-100.5162     107-100.3960     108-100.6740     109-100.3422     110-100.3979
     111-100.4283     112-100.9493     113-100.3661
```

The point-charge model gives +0.402 eV for the images. Beyond 6.14 Å the 73 far atoms' potentials differ from the model's by −0.026 V, with a scatter of 0.069 V. So E_corr = 0.402 − (+2)(−0.026) = +0.454 eV.

E_defect − E_perfect = −1869.0808 − (−1848.8366) = −20.244 eV.

With the second sampling of k the same atoms gave this.

```
   1 F= -.18691589E+04 E0= -.18691589E+04  d E =-.175358E-23  mag=     2.0000
```

There the difference is −1869.1589 − (−1848.9131) = −20.246 eV. The error bar is √(0.002² + 0.138² + 0.001²), which is rounded to 0.14 eV.

Against the pure elements, with E_F = 0, E_f = −20.244 + (0.454) − (−12.697) + (+2)(2.317) = −2.46 ± 0.14 eV. It becomes −2.46 − (−3.85) = 1.39 eV when Se-rich and −2.46 − (−2.35) = −0.11 eV when Se-poor.

##### Its transition levels

Its lowest states cross where E_F = (−2.46 − (−2.82))/1 = 0.36 eV, from +3 to +2.

#### The Ti-on-Si antisite, on site Si5

##### Charge +2, started with one Pb oxidised by two

VASP printed this energy after each step of the relaxation, in eV, and then these last iterations.

```
   1 F= -.18538823E+04 E0= -.18538823E+04  d E =-.742457E-11
   1 F= -.18563768E+04 E0= -.18563725E+04  d E =-.185638E+04
   2 F= -.18577227E+04 E0= -.18577186E+04  d E =-.185772E+04
   3 F= -.18585033E+04 E0= -.18585002E+04  d E =-.185850E+04
   4 F= -.18589526E+04 E0= -.18589504E+04  d E =-.185895E+04
   5 F= -.18590292E+04 E0= -.18590290E+04  d E =-.185903E+04
   6 F= -.18591890E+04 E0= -.18591889E+04  d E =-.185919E+04
   7 F= -.18592570E+04 E0= -.18592570E+04  d E =-.185926E+04
   8 F= -.18593111E+04 E0= -.18593110E+04  d E =-.185931E+04
   9 F= -.18593311E+04 E0= -.18593311E+04  d E =-.185933E+04
  10 F= -.18593497E+04 E0= -.18593497E+04  d E =-.185935E+04
  11 F= -.18593652E+04 E0= -.18593652E+04  d E =-.185937E+04
  12 F= -.18593753E+04 E0= -.18593753E+04  d E =-.185938E+04
  13 F= -.18593809E+04 E0= -.18593809E+04  d E =-.185938E+04
  14 F= -.18593845E+04 E0= -.18593844E+04  d E =-.185938E+04
  15 F= -.18593868E+04 E0= -.18593868E+04  d E =-.185939E+04
  16 F= -.18593890E+04 E0= -.18593890E+04  d E =-.185939E+04
  17 F= -.18593949E+04 E0= -.18593949E+04  d E =-.185939E+04
  18 F= -.18593828E+04 E0= -.18593828E+04  d E =-.185938E+04
  19 F= -.18594132E+04 E0= -.18594132E+04  d E =-.185941E+04
  20 F= -.18594119E+04 E0= -.18594119E+04  d E =-.185941E+04
  21 F= -.18594476E+04 E0= -.18594476E+04  d E =-.185945E+04
  22 F= -.18594854E+04 E0= -.18594854E+04  d E =-.185949E+04
  23 F= -.18595057E+04 E0= -.18595057E+04  d E =-.185951E+04
  24 F= -.18596873E+04 E0= -.18596873E+04  d E =-.185969E+04
  25 F= -.18597193E+04 E0= -.18597193E+04  d E =-.185972E+04
  26 F= -.18597904E+04 E0= -.18597904E+04  d E =-.185979E+04
  27 F= -.18597990E+04 E0= -.18597990E+04  d E =-.185980E+04
  28 F= -.18598345E+04 E0= -.18598345E+04  d E =-.185983E+04
  29 F= -.18598525E+04 E0= -.18598525E+04  d E =-.185985E+04
  30 F= -.18598791E+04 E0= -.18598791E+04  d E =-.185988E+04
  31 F= -.18599222E+04 E0= -.18599222E+04  d E =-.185992E+04
  32 F= -.18599579E+04 E0= -.18599579E+04  d E =-.185996E+04
  33 F= -.18599890E+04 E0= -.18599890E+04  d E =-.185999E+04
  34 F= -.18598930E+04 E0= -.18598930E+04  d E =-.185989E+04
  35 F= -.18600035E+04 E0= -.18600035E+04  d E =-.186000E+04
  36 F= -.18600093E+04 E0= -.18600093E+04  d E =-.186001E+04
  37 F= -.18600157E+04 E0= -.18600157E+04  d E =-.186002E+04
  38 F= -.18600179E+04 E0= -.18600179E+04  d E =-.186002E+04
  39 F= -.18600193E+04 E0= -.18600193E+04  d E =-.186002E+04
   1 F= -.18600205E+04 E0= -.18600205E+04  d E =-.635404E-17

       N       E                     dE             d eps       ncg     rms          rms(c)
...
DAV:   3    -0.186002066057E+04    0.44563E-01   -0.25602E-01   904   0.119E+00    0.734E-01
DAV:   4    -0.186002336682E+04   -0.27063E-02   -0.12072E-01  1032   0.727E-01    0.523E-01
DAV:   5    -0.186002085843E+04    0.25084E-02   -0.34780E-02   944   0.416E-01    0.279E-01
DAV:   6    -0.186002049307E+04    0.36536E-03   -0.76362E-03   960   0.191E-01    0.158E-01
DAV:   7    -0.186002058106E+04   -0.87993E-04   -0.36258E-03   888   0.112E-01    0.101E-01
DAV:   8    -0.186002048489E+04    0.96174E-04   -0.98098E-04   656   0.741E-02
   1 F= -.18600205E+04 E0= -.18600205E+04  d E =-.635404E-17

  free  energy   TOTEN  =     -1860.02048489 eV
  energy  without entropy=    -1860.02048489  energy(sigma->0) =    -1860.02048489
```

It has 2 holes more than the nominal charges would give. It started from the atoms of charge 0, with that cation's neighbours drawn in. In 41 steps F fell by 6.14 eV, E0 ended at −1860.0205 eV, and the largest force ended at 0.021 eV/Å. Its electrons are even in number, and this run had no unpaired spins. The relaxation and the second sampling of k took 86 min of wall time on 16 CPU cores.

Its atoms are Si 1 to 23, Ti 24 to 32, Se 33 to 104 and Pb 105 to 112. These are the relaxed atoms nearest to the defect, and any others that moved far.

| Atom | From the defect (Å) | Offset x, y, z (Å) | Moved (Å) |
|---|---|---|---|
| Ti24 (the defect's) | 0.00 | 0.00 0.00 0.00 | 0.50 |
| Se43 | 2.37 | 0.96 2.03 0.76 | 0.08 |
| Se41 | 2.47 | −2.23 0.67 −0.84 | 0.70 |
| Se47 | 2.48 | 1.64 −1.57 1.00 | 0.31 |
| Se44 | 2.49 | 0.90 0.33 −2.30 | 0.29 |
| Se33 | 2.72 | −1.21 −0.50 2.39 | 0.53 |
| Ti29 | 3.37 | 2.96 0.48 1.53 | 0.06 |
| Ti25 | 3.48 | −3.11 0.71 1.40 | 0.29 |
| Ti26 | 3.56 | −0.31 1.77 3.07 | 0.13 |
| Si4 | 3.83 | 0.48 −1.57 −3.47 | 0.11 |
| Pb106 | 4.13 | −2.97 −2.72 −0.96 | 0.19 |
| Se77 | 4.21 | 4.15 0.10 −0.69 | 0.05 |
| Se67 | 4.31 | 0.97 −3.45 −2.39 | 0.09 |
| Se34 | 4.33 | −2.24 3.00 2.18 | 0.45 |
| Se35 | 5.88 | −1.29 1.83 5.44 | 0.57 |
| Si5 | 6.64 | −3.52 2.16 5.20 | 0.40 |
| Se82 | 7.26 | −4.00 4.26 4.31 | 1.24 |
| Se78 | 8.74 | −4.46 1.92 7.27 | 0.34 |
| Pb109 | 8.93 | 4.46 5.44 5.50 | 0.84 |
| Se99 | 9.65 | −4.84 5.50 6.29 | 0.67 |

VASP's levels round the last filled one were these, in eV.

```
 k-point     1 :       0.2300    0.2700   -0.2500
  band No.  band energies     occupation
    357       2.2447      2.00000
    358       2.2555      2.00000
    359       2.3023      2.00000
    360       2.3501      2.00000
    361       2.3717      2.00000
    362       2.4365      2.00000
    363       3.1688      0.00000
    364       3.2998      0.00000
    365       3.3718      0.00000
    366       3.4601      0.00000
    367       3.4808      0.00000
    368       3.5089      0.00000
```

The mean potential at the atoms differs from the perfect cell's so that +0.025 eV is added to each, and the perfect cell's highest filled level, 2.401 eV, is taken away. The shares are from VASP's projections on the atoms.

| Band | Level (eV) | Filling | Atoms spanned | Largest shares |
|---|---|---|---|---|
| 362 | 0.06 | 1.00 | 32.3 | Se51 7%, Se101 6%, Se87 5% |
| 363 | 0.79 | 0.00 | 6.1 | Ti26 27%, Ti25 19%, Ti29 17% |

VASP's potentials at the atoms were these, in eV.

```
       1 -90.4814       2 -90.3394       3 -90.4703       4 -90.0772       5 -90.5979
       6 -90.2197       7 -90.2489       8 -90.1472       9 -90.1481      10 -90.3155
      11 -90.3255      12 -90.5519      13 -90.3653      14 -90.6953      15 -90.2605
      16 -90.5648      17 -90.6802      18 -90.2621      19 -90.2817      20 -90.1279
      21 -90.1392      22 -90.3362      23 -90.3318      24 -59.7564      25 -60.0255
      26 -60.1981      27 -59.8510      28 -59.8775      29 -60.0129      30 -59.8978
      31 -59.8046      32 -59.8928      33 -59.5686      34 -59.4852      35 -59.4206
      36 -59.4125      37 -59.7176      38 -59.5179      39 -59.4248      40 -59.8303
      41 -59.2359      42 -59.6894      43 -59.6739      44 -58.9750      45 -58.7375
      46 -59.6873      47 -59.1989      48 -59.5125      49 -58.7220      50 -59.2011
      51 -59.2478      52 -59.1466      53 -59.3358      54 -59.2629      55 -59.4056
      56 -59.1998      57 -59.2702      58 -59.4937      59 -59.3051      60 -59.3768
      61 -59.5499      62 -59.3796      63 -59.3131      64 -59.3482      65 -59.2909
      66 -59.4788      67 -58.6428      68 -59.2370      69 -59.4959      70 -59.3691
      71 -59.7670      72 -59.4651      73 -59.6045      74 -59.7155      75 -59.5183
      76 -59.9164      77 -59.4380      78 -59.7522      79 -59.7135      80 -59.5155
      81 -58.7075      82 -60.4676      83 -59.5677      84 -59.5536      85 -58.7131
      86 -59.2889      87 -59.1707      88 -59.1508      89 -59.3911      90 -59.2955
      91 -59.5067      92 -59.1671      93 -59.3353      94 -59.4903      95 -59.2974
      96 -59.3796      97 -59.4672      98 -59.3536      99 -60.3315     100 -59.3066
     101 -59.2596     102 -59.5143     103 -58.9377     104 -59.2370     105-100.7367
     106-100.6291     107-100.4744     108-100.4393     109-101.0148     110-100.4896
     111-100.4859     112-100.3912
```

Se99, 9.6 Å away, lies 1.6 V from the far atoms' median. So the alignment leaves out Si14, Se82 and Se99.

The point-charge model gives +0.402 eV for the images. Beyond 6.14 Å the 72 remaining far atoms' potentials differ from the model's by +0.066 V, with a scatter of 0.159 V. So E_corr = 0.402 − (+2)(0.066) = +0.269 eV.

E_defect − E_perfect = −1860.0205 − (−1848.8366) = −11.184 eV.

With the second sampling of k the same atoms gave this.

```
   1 F= -.18601375E+04 E0= -.18601375E+04  d E =-.104263E-14
```

There the difference is −1860.1375 − (−1848.9131) = −11.224 eV. The error bar is √(0.041² + 0.319² + 0.001²), which is rounded to 0.32 eV.

Against the pure elements, with E_F = 0, E_f = −11.184 + (0.269) − (−12.697) + (−8.702) + (+2)(2.317) = −2.29 ± 0.32 eV. It becomes −2.29 − (−3.85) + (−1.44) = 0.12 eV when Se-rich and −2.29 − (−2.35) + (0.06) = 0.12 eV when Se-poor.

##### Charge 0

VASP printed this energy after each step of the relaxation, in eV, and then these last iterations.

```
   1 F= -.18544104E+04 E0= -.18544104E+04  d E =-.444417E-30
   1 F= -.18544522E+04 E0= -.18544522E+04  d E =-.185445E+04
   2 F= -.18545054E+04 E0= -.18545054E+04  d E =-.185451E+04
   3 F= -.18545127E+04 E0= -.18545127E+04  d E =-.185451E+04
   4 F= -.18545257E+04 E0= -.18545257E+04  d E =-.185453E+04
   5 F= -.18545274E+04 E0= -.18545274E+04  d E =-.185453E+04
   6 F= -.18545307E+04 E0= -.18545307E+04  d E =-.185453E+04
   7 F= -.18545318E+04 E0= -.18545318E+04  d E =-.185453E+04
   8 F= -.18545332E+04 E0= -.18545332E+04  d E =-.185453E+04
   9 F= -.18545330E+04 E0= -.18545330E+04  d E =-.185453E+04
  10 F= -.18545340E+04 E0= -.18545340E+04  d E =-.185453E+04
   1 F= -.18545339E+04 E0= -.18545339E+04  d E =-.213620E-15

       N       E                     dE             d eps       ncg     rms          rms(c)
...
DAV:   3    -0.185453716005E+04    0.32001E-01   -0.16887E-01   968   0.992E-01    0.676E-01
DAV:   4    -0.185453546687E+04    0.16932E-02   -0.99940E-02  1040   0.661E-01    0.462E-01
DAV:   5    -0.185453441941E+04    0.10475E-02   -0.36172E-02   936   0.387E-01    0.280E-01
DAV:   6    -0.185453407214E+04    0.34727E-03   -0.79770E-03   928   0.198E-01    0.187E-01
DAV:   7    -0.185453394306E+04    0.12908E-03   -0.29100E-03   832   0.105E-01    0.963E-02
DAV:   8    -0.185453390098E+04    0.42075E-04   -0.58054E-04   488   0.671E-02
   1 F= -.18545339E+04 E0= -.18545339E+04  d E =-.213620E-15

  free  energy   TOTEN  =     -1854.53390098 eV
  energy  without entropy=    -1854.53390098  energy(sigma->0) =    -1854.53390098
```

At this charge every ion could keep its nominal one. It started from PET-MAD's structure, slightly shaken. In 12 steps F fell by 0.12 eV, E0 ended at −1854.5339 eV, and the largest force ended at 0.014 eV/Å. Its electrons are even in number, and this run had no unpaired spins. The relaxation and the second sampling of k took 48 min of wall time on 16 CPU cores.

Its atoms are Si 1 to 23, Ti 24 to 32, Se 33 to 104 and Pb 105 to 112. These are the relaxed atoms nearest to the defect, and any others that moved far.

| Atom | From the defect (Å) | Offset x, y, z (Å) | Moved (Å) |
|---|---|---|---|
| Ti24 (the defect's) | 0.00 | 0.00 0.00 0.00 | 0.51 |
| Se43 | 2.35 | 0.93 2.04 0.70 | 0.07 |
| Se47 | 2.45 | 1.62 −1.55 0.99 | 0.35 |
| Se41 | 2.49 | −2.25 0.48 −0.96 | 0.52 |
| Se44 | 2.51 | 0.87 0.32 −2.34 | 0.30 |
| Se33 | 2.73 | −1.29 −0.44 2.37 | 0.51 |
| Ti29 | 3.41 | 2.99 0.53 1.56 | 0.04 |
| Ti25 | 3.47 | −3.15 0.70 1.27 | 0.33 |
| Ti26 | 3.57 | −0.43 1.91 2.98 | 0.15 |
| Si4 | 3.85 | 0.40 −1.56 −3.50 | 0.10 |
| Pb106 | 4.13 | −2.99 −2.66 −1.02 | 0.18 |
| Se77 | 4.14 | 4.07 0.14 −0.73 | 0.07 |
| Se34 | 4.18 | −2.26 2.98 1.85 | 0.20 |
| Se67 | 4.29 | 0.89 −3.44 −2.40 | 0.07 |

VASP's levels round the last filled one were these, in eV.

```
 k-point     1 :       0.2300    0.2700   -0.2500
  band No.  band energies     occupation
    358       2.2028      2.00000
    359       2.2426      2.00000
    360       2.2530      2.00000
    361       2.2932      2.00000
    362       2.3249      2.00000
    363       2.4192      2.00000
    364       3.3252      0.00000
    365       3.4034      0.00000
    366       3.4101      0.00000
    367       3.4352      0.00000
    368       3.5056      0.00000
    369       3.5769      0.00000
```

The mean potential at the atoms differs from the perfect cell's so that +0.003 eV is added to each, and the perfect cell's highest filled level, 2.401 eV, is taken away. The shares are from VASP's projections on the atoms.

| Band | Level (eV) | Filling | Atoms spanned | Largest shares |
|---|---|---|---|---|
| 363 | 0.02 | 1.00 | 47.5 | Se47 6%, Se34 4%, Se44 4% |
| 364 | 0.93 | 0.00 | 7.9 | Ti30 20%, Ti29 18%, Ti26 16% |

E_defect − E_perfect = −1854.5339 − (−1848.8366) = −5.697 eV.

With the second sampling of k the same atoms gave this.

```
   1 F= -.18546347E+04 E0= -.18546347E+04  d E =-.966230E-23
```

There the difference is −1854.6347 − (−1848.9131) = −5.722 eV. The error bar is √(0.024² + 0.000²), which is rounded to 0.03 eV.

Against the pure elements, with E_F = 0, E_f = −5.697 − (−12.697) + (−8.702) = −1.70 ± 0.03 eV. It becomes −1.70 − (−3.85) + (−1.44) = 0.70 eV when Se-rich and −1.70 − (−2.35) + (0.06) = 0.70 eV when Se-poor.

##### Its transition levels

Its lowest states cross where E_F = (−1.70 − (−2.29))/2 = 0.29 eV, from +2 to 0.

#### The Ti-on-Pb antisite, on site Pb1

##### Charge +2

VASP printed this energy after each step of the relaxation, in eV, and then these last iterations.

```
   1 F= -.18092933E+04 E0= -.18092933E+04  d E =-.129636E-05
   1 F= -.18106501E+04 E0= -.18106501E+04  d E =-.181065E+04
   2 F= -.18112214E+04 E0= -.18112214E+04  d E =-.181122E+04
   3 F= -.18113627E+04 E0= -.18113627E+04  d E =-.181136E+04
   4 F= -.18110962E+04 E0= -.18110962E+04  d E =-.181110E+04
   5 F= -.18116231E+04 E0= -.18116231E+04  d E =-.181162E+04
   6 F= -.18117116E+04 E0= -.18117116E+04  d E =-.181171E+04
   7 F= -.18118253E+04 E0= -.18118253E+04  d E =-.181183E+04
   8 F= -.18118084E+04 E0= -.18118084E+04  d E =-.181181E+04
   9 F= -.18118611E+04 E0= -.18118611E+04  d E =-.181186E+04
  10 F= -.18118512E+04 E0= -.18118512E+04  d E =-.181185E+04
  11 F= -.18118994E+04 E0= -.18118994E+04  d E =-.181190E+04
  12 F= -.18118943E+04 E0= -.18118943E+04  d E =-.181189E+04
  13 F= -.18119117E+04 E0= -.18119117E+04  d E =-.181191E+04
  14 F= -.18119049E+04 E0= -.18119049E+04  d E =-.181190E+04
  15 F= -.18119177E+04 E0= -.18119177E+04  d E =-.181192E+04
  16 F= -.18119063E+04 E0= -.18119063E+04  d E =-.181191E+04
  17 F= -.18119209E+04 E0= -.18119209E+04  d E =-.181192E+04
  18 F= -.18119094E+04 E0= -.18119094E+04  d E =-.181191E+04
  19 F= -.18119223E+04 E0= -.18119223E+04  d E =-.181192E+04
  20 F= -.18119136E+04 E0= -.18119136E+04  d E =-.181191E+04
  21 F= -.18119226E+04 E0= -.18119226E+04  d E =-.181192E+04
  22 F= -.18119138E+04 E0= -.18119138E+04  d E =-.181191E+04
   1 F= -.18119145E+04 E0= -.18119145E+04  d E =-.107848E-43

       N       E                     dE             d eps       ncg     rms          rms(c)
DAV:   1    -0.181191445932E+04   -0.18119E+04   -0.72894E-05   424   0.132E-02    0.147E-02
DAV:   2    -0.181191446096E+04   -0.16446E-05   -0.19851E-05   408   0.950E-03    0.991E-03
DAV:   3    -0.181191446149E+04   -0.52398E-06   -0.76996E-06   384   0.563E-03
   1 F= -.18119145E+04 E0= -.18119145E+04  d E =-.107848E-43

  free  energy   TOTEN  =     -1811.91446149 eV
  energy  without entropy=    -1811.91446149  energy(sigma->0) =    -1811.91446149
```

At this charge every ion could keep its nominal one. It started from the perfect crystal's positions, slightly shaken. In 24 steps F fell by 2.62 eV, E0 ended at −1811.9145 eV, and the largest force ended at 0.137 eV/Å. Its electrons are even in number, and this run had no unpaired spins. The relaxation and the second sampling of k took 133 min of wall time on 16 CPU cores.

Its atoms are Si 1 to 24, Ti 25 to 33, Se 34 to 105 and Pb 106 to 112. These are the relaxed atoms nearest to the defect, and any others that moved far.

| Atom | From the defect (Å) | Offset x, y, z (Å) | Moved (Å) |
|---|---|---|---|
| Ti29 (the defect's) | 0.00 | 0.00 0.00 0.00 | 0.90 |
| Se64 | 2.38 | 1.34 1.00 1.69 | 0.27 |
| Se52 | 2.38 | 0.04 1.78 −1.58 | 0.56 |
| Se47 | 2.44 | 1.72 −1.21 −1.24 | 0.41 |
| Se36 | 2.57 | −1.34 −2.18 0.22 | 0.52 |
| Ti26 | 3.73 | −0.18 −3.18 −1.93 | 0.15 |
| Si3 | 3.75 | 2.05 −0.71 3.06 | 0.11 |
| Se41 | 3.85 | −1.87 0.06 3.37 | 0.13 |
| Si18 | 3.86 | 2.63 −2.83 0.20 | 0.29 |
| Se43 | 3.99 | 1.67 −2.82 2.27 | 0.10 |
| Se56 | 4.26 | −2.99 2.93 −0.77 | 0.15 |
| Se35 | 4.34 | −1.97 −2.16 −3.21 | 0.15 |
| Se92 | 4.40 | 3.22 2.90 −0.79 | 0.11 |
| Si6 | 4.43 | −3.68 −2.47 0.06 | 0.22 |
| Se60 | 5.69 | −0.36 2.35 −5.17 | 0.39 |
| Pb108 | 5.76 | −0.91 −0.53 −5.66 | 0.34 |
| Se53 | 5.95 | −0.60 5.17 −2.89 | 0.30 |

VASP's levels round the last filled one were these, in eV.

```
 k-point     1 :       0.2300    0.2700   -0.2500
  band No.  band energies     occupation
    352       2.1585      2.00000
    353       2.1812      2.00000
    354       2.2198      2.00000
    355       2.2327      2.00000
    356       2.2732      2.00000
    357       2.3401      2.00000
    358       3.2332      0.00000
    359       3.2493      0.00000
    360       3.2805      0.00000
    361       3.3096      0.00000
    362       3.3695      0.00000
    363       3.3921      0.00000
```

The mean potential at the atoms differs from the perfect cell's so that +0.077 eV is added to each, and the perfect cell's highest filled level, 2.401 eV, is taken away. The shares are from VASP's projections on the atoms.

| Band | Level (eV) | Filling | Atoms spanned | Largest shares |
|---|---|---|---|---|
| 357 | 0.02 | 1.00 | 23.8 | Se50 12%, Se66 11%, Se100 6% |
| 358 | 0.91 | 0.00 | 10.7 | Ti29 17%, Ti28 13%, Ti31 10% |

VASP's potentials at the atoms were these, in eV.

```
       1 -90.3507       2 -90.3168       3 -90.6498       4 -90.2063       5 -90.4930
       6 -90.7008       7 -90.3854       8 -90.4116       9 -90.2515      10 -90.2402
      11 -90.4893      12 -90.5029      13 -90.4292      14 -90.3388      15 -90.2312
      16 -90.1975      17 -90.4287      18 -90.6529      19 -90.3301      20 -90.3363
      21 -90.2731      22 -90.2881      23 -90.4281      24 -90.5639      25 -60.0826
      26 -60.0166      27 -60.0785      28 -60.3043      29 -60.2534      30 -60.0615
      31 -60.0051      32 -59.9485      33 -60.0077      34 -59.3985      35 -59.4136
      36 -59.8945      37 -59.3413      38 -59.7072      39 -59.5165      40 -59.3763
      41 -59.4398      42 -59.4797      43 -59.7810      44 -59.6867      45 -59.4633
      46 -58.8562      47 -60.0540      48 -59.4620      49 -59.5506      50 -58.8252
      51 -59.2635      52 -59.7394      53 -59.3517      54 -59.5847      55 -59.4376
      56 -59.5954      57 -59.2768      58 -59.4313      59 -59.6562      60 -59.5468
      61 -59.4928      62 -59.7261      63 -59.4734      64 -59.6738      65 -59.5059
      66 -59.3165      67 -59.7033      68 -58.7686      69 -59.3570      70 -59.3471
      71 -59.4125      72 -59.5413      73 -59.3753      74 -59.7084      75 -59.3563
      76 -59.4106      77 -59.7720      78 -59.4621      79 -59.5759      80 -59.5614
      81 -59.4450      82 -58.8648      83 -59.5173      84 -59.4696      85 -59.5450
      86 -58.8857      87 -59.2292      88 -59.4083      89 -59.2792      90 -59.5302
      91 -59.3774      92 -59.7393      93 -59.3251      94 -59.3421      95 -59.5965
      96 -59.4707      97 -59.5276      98 -59.6665      99 -59.5283     100 -58.8361
     101 -59.6980     102 -59.4164     103 -59.5962     104 -58.8093     105 -59.3380
     106-100.5780     107-100.7093     108-100.5851     109-100.5123     110-100.5875
     111-100.6323     112-100.5614
```

The point-charge model gives +0.402 eV for the images. Beyond 6.14 Å the 71 far atoms' potentials differ from the model's by +0.107 V, with a scatter of 0.051 V. So E_corr = 0.402 − (+2)(0.107) = +0.187 eV.

E_defect − E_perfect = −1811.9145 − (−1848.8366) = 36.922 eV.

With the second sampling of k the same atoms gave this.

```
   1 F= -.18119833E+04 E0= -.18119833E+04  d E =-.262024E-42
```

There the difference is −1811.9833 − (−1848.9131) = 36.930 eV. The error bar is √(0.008² + 0.102² + 0.014²), which is rounded to 0.11 eV.

Against the pure elements, with E_F = 0, E_f = 36.922 + (0.187) − (−12.697) + (−55.900) + (+2)(2.317) = −1.46 ± 0.11 eV. It becomes −1.46 − (−3.85) + (−1.34) = 1.04 eV when Se-rich and −1.46 − (−2.35) + (−0.59) = 0.29 eV when Se-poor.

##### Charge +1

VASP printed this energy after each step of the relaxation, in eV, and then these last iterations.

```
   1 F= -.18067169E+04 E0= -.18067163E+04  d E =-.133546E-02  mag=     1.0276
   1 F= -.18081192E+04 E0= -.18081192E+04  d E =-.463019E-16  mag=    -0.9989
   1 F= -.18086476E+04 E0= -.18086476E+04  d E =-.227507E-46  mag=     1.0000
   1 F= -.18084218E+04 E0= -.18084218E+04  d E =-.271483E-13  mag=     0.9996
   1 F= -.18087808E+04 E0= -.18087808E+04  d E =-.556635E-41  mag=     0.9993
   1 F= -.18088982E+04 E0= -.18088982E+04  d E =-.262479E-44  mag=     0.9915
   1 F= -.18089144E+04 E0= -.18089144E+04  d E =-.337185E-46  mag=     0.9929
   1 F= -.18089432E+04 E0= -.18089432E+04  d E =-.123169E-19  mag=     1.0000
   1 F= -.18089499E+04 E0= -.18089499E+04  d E =-.821900E-16  mag=     1.0000
   1 F= -.18089715E+04 E0= -.18089715E+04  d E =-.684330E-13  mag=     1.0000
   1 F= -.18089757E+04 E0= -.18089757E+04  d E =-.762669E-13  mag=     1.0000
   1 F= -.18089830E+04 E0= -.18089830E+04  d E =-.164382E-12  mag=     1.0000
   1 F= -.18089837E+04 E0= -.18089837E+04  d E =-.498852E-40  mag=     1.0000
   1 F= -.18089884E+04 E0= -.18089884E+04  d E =-.123197E-11  mag=     1.0000

       N       E                     dE             d eps       ncg     rms          rms(c)
...
DAV:   5    -0.180899330977E+04    0.74606E-02   -0.17856E-01  1880   0.846E-01    0.604E-01
DAV:   6    -0.180899064192E+04    0.26678E-02   -0.53341E-02  1920   0.445E-01    0.394E-01
DAV:   7    -0.180898927101E+04    0.13709E-02   -0.88860E-03  1832   0.198E-01    0.231E-01
DAV:   8    -0.180898876118E+04    0.50983E-03   -0.60132E-03  1896   0.159E-01    0.147E-01
DAV:   9    -0.180898844706E+04    0.31412E-03   -0.36820E-03  1808   0.135E-01    0.908E-02
DAV:  10    -0.180898839102E+04    0.56041E-04   -0.86911E-04  1152   0.684E-02
   1 F= -.18089884E+04 E0= -.18089884E+04  d E =-.123197E-11  mag=     1.0000

  free  energy   TOTEN  =     -1808.98839102 eV
  energy  without entropy=    -1808.98839102  energy(sigma->0) =    -1808.98839102
```

It has 1 electron more than the nominal charges would give. It started from the perfect crystal's positions, with the bonds round one or two ions bent to hold the extra charge, slightly shaken. In 14 steps F fell by 2.27 eV, E0 ended at −1808.9884 eV, and the largest force ended at 0.043 eV/Å. The cell's moment is 1.00 μB. The relaxation and the second sampling of k took 220 min of wall time on 16 CPU cores.

Its atoms are Si 1 to 24, Ti 25 to 33, Se 34 to 105 and Pb 106 to 112. These are the relaxed atoms nearest to the defect, and any others that moved far or hold much spin, with the moments that VASP found in their spheres.

| Atom | From the defect (Å) | Offset x, y, z (Å) | Moved (Å) | Moment (μB) |
|---|---|---|---|---|
| Ti29 (the defect's) | 0.00 | 0.00 0.00 0.00 | 0.69 | 0.91 |
| Se64 | 2.43 | 1.57 1.07 1.53 | 0.17 | −0.04 |
| Se47 | 2.53 | 1.72 −1.20 −1.43 | 0.25 | −0.02 |
| Se36 | 2.62 | −1.23 −2.31 0.05 | 0.40 | −0.02 |
| Se52 | 2.63 | 0.27 1.88 −1.82 | 0.43 | −0.04 |
| Se41 | 3.51 | −1.68 0.02 3.07 | 0.19 | 0.00 |
| Si3 | 3.68 | 2.24 −0.66 2.84 | 0.03 | 0.00 |
| Ti26 | 3.85 | −0.05 −3.21 −2.12 | 0.12 | 0.01 |
| Si18 | 3.88 | 2.70 −2.78 −0.05 | 0.18 | 0.01 |
| Se43 | 3.88 | 1.80 −2.76 2.05 | 0.04 | 0.00 |
| Se56 | 4.16 | −2.83 2.89 −0.96 | 0.15 | 0.00 |
| Si6 | 4.37 | −3.55 −2.55 −0.15 | 0.17 | 0.00 |
| Se35 | 4.46 | −1.86 −2.22 −3.39 | 0.11 | 0.00 |
| Se92 | 4.58 | 3.42 2.88 −1.00 | 0.09 | 0.00 |

VASP's levels round the last filled one were these, in eV.

```
 spin component 1
 k-point     1 :       0.2300    0.2700   -0.2500
  band No.  band energies     occupation
    353       2.1770      1.00000
    354       2.1989      1.00000
    355       2.2280      1.00000
    356       2.2633      1.00000
    357       2.3305      1.00000
    358       2.6549      1.00000
    359       3.2016      0.00000
    360       3.2791      0.00000
    361       3.3203      0.00000
    362       3.3993      0.00000
    363       3.4685      0.00000
    364       3.4993      0.00000
 spin component 2
 k-point     1 :       0.2300    0.2700   -0.2500
  band No.  band energies     occupation
    352       2.1546      1.00000
    353       2.1785      1.00000
    354       2.2100      1.00000
    355       2.2304      1.00000
    356       2.2642      1.00000
    357       2.3464      1.00000
    358       3.2523      0.00000
    359       3.3040      0.00000
    360       3.3309      0.00000
    361       3.4059      0.00000
    362       3.4918      0.00000
    363       3.5571      0.00000
```

The mean potential at the atoms differs from the perfect cell's so that +0.063 eV is added to each, and the perfect cell's highest filled level, 2.401 eV, is taken away. The shares are from VASP's projections on the atoms.

| Spin | Band | Level (eV) | Filling | Atoms spanned | Largest shares |
|---|---|---|---|---|---|
| up | 358 | 0.32 | 1.00 | 2.2 | Ti29 67%, Ti28 6%, Se52 4% |
| up | 359 | 0.86 | 0.00 | 5.1 | Ti28 33%, Ti27 27%, Ti29 7% |
| down | 357 | 0.01 | 1.00 | 38.1 | Se66 7%, Se100 6%, Se88 5% |
| down | 358 | 0.91 | 0.00 | 7 | Ti28 25%, Ti27 22%, Ti26 9% |

VASP's potentials at the atoms were these, in eV.

```
       1 -90.4486       2 -90.3672       3 -90.5996       4 -90.2443       5 -90.5049
       6 -90.6540       7 -90.3791       8 -90.4225       9 -90.2424      10 -90.2761
      11 -90.4386      12 -90.4595      13 -90.4782      14 -90.3785      15 -90.3002
      16 -90.2498      17 -90.4589      18 -90.5758      19 -90.3537      20 -90.3719
      21 -90.2692      22 -90.2961      23 -90.4550      24 -90.4763      25 -60.0447
      26 -60.0194      27 -60.0114      28 -60.1029      29 -59.4966      30 -60.0382
      31 -59.9967      32 -59.9109      33 -59.9703      34 -59.3630      35 -59.4110
      36 -59.7881      37 -59.4204      38 -59.7065      39 -59.5226      40 -59.4351
      41 -59.6270      42 -59.4731      43 -59.7355      44 -59.6537      45 -59.5025
      46 -58.8060      47 -59.7638      48 -59.4970      49 -59.5424      50 -58.8346
      51 -59.3063      52 -59.5216      53 -59.3249      54 -59.5119      55 -59.4426
      56 -59.5104      57 -59.2865      58 -59.4321      59 -59.6126      60 -59.4248
      61 -59.4777      62 -59.6834      63 -59.4966      64 -59.4384      65 -59.4690
      66 -59.3488      67 -59.6809      68 -58.8094      69 -59.3856      70 -59.3488
      71 -59.3931      72 -59.4890      73 -59.4305      74 -59.7016      75 -59.4016
      76 -59.4491      77 -59.7828      78 -59.4726      79 -59.5868      80 -59.5581
      81 -59.4849      82 -58.8416      83 -59.4866      84 -59.5000      85 -59.5606
      86 -58.8617      87 -59.2915      88 -59.3514      89 -59.2325      90 -59.4613
      91 -59.4122      92 -59.5878      93 -59.3075      94 -59.3815      95 -59.5963
      96 -59.4381      97 -59.5063      98 -59.5992      99 -59.5159     100 -58.8456
     101 -59.5231     102 -59.3624     103 -59.6147     104 -58.8426     105 -59.3728
     106-100.6017     107-100.6095     108-100.5518     109-100.5394     110-100.6021
     111-100.6137     112-100.5447
```

The point-charge model gives +0.100 eV for the images. Beyond 6.14 Å the 72 far atoms' potentials differ from the model's by +0.069 V, with a scatter of 0.032 V. So E_corr = 0.100 − (+1)(0.069) = +0.032 eV.

E_defect − E_perfect = −1808.9884 − (−1848.8366) = 39.848 eV.

With the second sampling of k the same atoms gave this.

```
   1 F= -.18090529E+04 E0= -.18090529E+04  d E =-.235433E-13  mag=     1.0000
```

There the difference is −1809.0529 − (−1848.9131) = 39.860 eV. The error bar is √(0.012² + 0.032² + 0.004²), which is rounded to 0.04 eV.

Against the pure elements, with E_F = 0, E_f = 39.848 + (0.032) − (−12.697) + (−55.900) + (+1)(2.317) = −1.01 ± 0.04 eV. It becomes −1.01 − (−3.85) + (−1.34) = 1.50 eV when Se-rich and −1.01 − (−2.35) + (−0.59) = 0.75 eV when Se-poor.

##### Charge 0

VASP printed this energy after each step of the relaxation, in eV, and then these last iterations.

```
   1 F= -.18051249E+04 E0= -.18051249E+04  d E =-.318128E-06  mag=     1.9987
   1 F= -.18055736E+04 E0= -.18055736E+04  d E =-.180557E+04  mag=     2.1921
   2 F= -.18056854E+04 E0= -.18056854E+04  d E =-.180569E+04  mag=     2.1032
   3 F= -.18057005E+04 E0= -.18057005E+04  d E =-.180570E+04  mag=     1.9890
   4 F= -.18057672E+04 E0= -.18057672E+04  d E =-.180577E+04  mag=     1.9995
   5 F= -.18057848E+04 E0= -.18057848E+04  d E =-.180578E+04  mag=     1.9978
   6 F= -.18058252E+04 E0= -.18058252E+04  d E =-.180583E+04  mag=     1.9972
   7 F= -.18058280E+04 E0= -.18058280E+04  d E =-.180583E+04  mag=     1.9996
   8 F= -.18058427E+04 E0= -.18058427E+04  d E =-.180584E+04  mag=     1.9984
   9 F= -.18058456E+04 E0= -.18058456E+04  d E =-.180585E+04  mag=     2.0012
  10 F= -.18058530E+04 E0= -.18058530E+04  d E =-.180585E+04  mag=     2.0019
  11 F= -.18058540E+04 E0= -.18058540E+04  d E =-.180585E+04  mag=     2.0001
  12 F= -.18058571E+04 E0= -.18058571E+04  d E =-.180586E+04  mag=     1.9997
  13 F= -.18058580E+04 E0= -.18058580E+04  d E =-.180586E+04  mag=     1.9995
  14 F= -.18058594E+04 E0= -.18058594E+04  d E =-.180586E+04  mag=     1.9996
   1 F= -.18058599E+04 E0= -.18058599E+04  d E =-.389468E-10  mag=     2.0000

       N       E                     dE             d eps       ncg     rms          rms(c)
...
DAV:   3    -0.180588155093E+04    0.28836E-01   -0.36180E-01  1904   0.128E+00    0.111E+00
DAV:   4    -0.180586215914E+04    0.19392E-01   -0.18267E-01  2016   0.894E-01    0.533E-01
DAV:   5    -0.180586089052E+04    0.12686E-02   -0.43248E-02  1892   0.417E-01    0.319E-01
DAV:   6    -0.180586030810E+04    0.58242E-03   -0.13960E-02  1904   0.261E-01    0.217E-01
DAV:   7    -0.180586002958E+04    0.27852E-03   -0.44985E-03  1712   0.143E-01    0.128E-01
DAV:   8    -0.180585990437E+04    0.12521E-03   -0.17092E-03  1488   0.929E-02
   1 F= -.18058599E+04 E0= -.18058599E+04  d E =-.389468E-10  mag=     2.0000

  free  energy   TOTEN  =     -1805.85990437 eV
  energy  without entropy=    -1805.85990437  energy(sigma->0) =    -1805.85990437
```

It has 2 electrons more than the nominal charges would give. It started from PET-MAD's structure, with the bonds round one or two ions bent to hold the extra charge, slightly shaken. In 16 steps F fell by 0.73 eV, E0 ended at −1805.8599 eV, and the largest force ended at 0.029 eV/Å. The cell's moment is 2.00 μB. The relaxation and the second sampling of k took 95 min of wall time on 16 CPU cores.

Its atoms are Si 1 to 24, Ti 25 to 33, Se 34 to 105 and Pb 106 to 112. These are the relaxed atoms nearest to the defect, and any others that moved far or hold much spin, with the moments that VASP found in their spheres.

| Atom | From the defect (Å) | Offset x, y, z (Å) | Moved (Å) | Moment (μB) |
|---|---|---|---|---|
| Ti29 (the defect's) | 0.00 | 0.00 0.00 0.00 | 0.77 | 0.91 |
| Se64 | 2.45 | 1.45 1.08 1.65 | 0.30 | −0.04 |
| Se47 | 2.48 | 1.76 −1.17 −1.30 | 0.31 | −0.03 |
| Se36 | 2.60 | −1.22 −2.28 0.27 | 0.37 | −0.03 |
| Se52 | 2.60 | 0.29 1.94 −1.72 | 0.38 | −0.04 |
| Si3 | 3.72 | 2.16 −0.63 2.97 | 0.10 | 0.00 |
| Se41 | 3.74 | −1.76 0.09 3.30 | 0.16 | 0.00 |
| Ti26 | 3.77 | −0.06 −3.22 −1.96 | 0.12 | 0.51 |
| Si18 | 3.87 | 2.72 −2.75 0.10 | 0.21 | 0.02 |
| Se43 | 3.96 | 1.80 −2.75 2.20 | 0.07 | 0.00 |
| Se56 | 4.15 | −2.82 2.93 −0.81 | 0.14 | 0.00 |
| Se35 | 4.21 | −1.83 −2.07 −3.18 | 0.14 | −0.04 |
| Si6 | 4.32 | −3.54 −2.48 0.05 | 0.18 | 0.00 |
| Se92 | 4.58 | 3.42 2.92 −0.85 | 0.09 | 0.00 |
| Ti28 | 4.77 | 1.31 4.29 −1.61 | 0.21 | 0.10 |
| Ti25 | 6.12 | −2.69 −4.36 −3.35 | 0.16 | 0.43 |

VASP's levels round the last filled one were these, in eV.

```
 spin component 1
 k-point     1 :       0.2300    0.2700   -0.2500
  band No.  band energies     occupation
    354       2.1993      1.00000
    355       2.2290      1.00000
    356       2.2362      1.00000
    357       2.3437      1.00000
    358       2.7302      1.00000
    359       3.0175      1.00000
    360       3.1941      0.00000
    361       3.3480      0.00000
    362       3.3860      0.00000
    363       3.4858      0.00000
    364       3.5644      0.00000
    365       3.5891      0.00000
 spin component 2
 k-point     1 :       0.2300    0.2700   -0.2500
  band No.  band energies     occupation
    352       2.1518      1.00000
    353       2.1814      1.00000
    354       2.2151      1.00000
    355       2.2314      1.00000
    356       2.2403      1.00000
    357       2.3617      1.00000
    358       3.2730      0.00000
    359       3.3649      0.00000
    360       3.4010      0.00000
    361       3.5475      0.00000
    362       3.6245      0.00000
    363       3.6797      0.00000
```

The mean potential at the atoms differs from the perfect cell's so that +0.044 eV is added to each, and the perfect cell's highest filled level, 2.401 eV, is taken away. The shares are from VASP's projections on the atoms.

| Spin | Band | Level (eV) | Filling | Atoms spanned | Largest shares |
|---|---|---|---|---|---|
| up | 358 | 0.37 | 1.00 | 2.1 | Ti29 68%, Ti28 7%, Ti27 4% |
| up | 359 | 0.66 | 1.00 | 3.2 | Ti26 42%, Ti25 37%, Se35 3% |
| up | 360 | 0.84 | 0.00 | 3.5 | Ti28 40%, Ti27 36%, Ti29 5% |
| down | 357 | 0.00 | 1.00 | 44.1 | Se100 6%, Se34 4%, Se83 4% |
| down | 358 | 0.92 | 0.00 | 3.6 | Ti28 38%, Ti27 36%, Ti32 3% |

E_defect − E_perfect = −1805.8599 − (−1848.8366) = 42.977 eV.

With the second sampling of k the same atoms gave this.

```
   1 F= -.18059332E+04 E0= -.18059332E+04  d E =-.382241E-10  mag=     2.0000
```

There the difference is −1805.9332 − (−1848.9131) = 42.980 eV. The error bar is √(0.003² + 0.001²), which is rounded to 0.01 eV.

Against the pure elements, with E_F = 0, E_f = 42.977 − (−12.697) + (−55.900) = −0.23 ± 0.01 eV. It becomes −0.23 − (−3.85) + (−1.34) = 2.28 eV when Se-rich and −0.23 − (−2.35) + (−0.59) = 1.53 eV when Se-poor.

##### Its transition levels

Its lowest states cross where E_F = (−1.01 − (−1.46))/1 = 0.45 eV, from +2 to +1 and E_F = (−0.23 − (−1.01))/1 = 0.78 eV, from +1 to 0.

#### The Si vacancy, on site Si3

##### Charge 0, from the atoms of charge −1

VASP printed this energy after each step of the relaxation, in eV, and then these last iterations.

```
   1 F= -.18357112E+04 E0= -.18357074E+04  d E =-.758446E-02
   1 F= -.18365665E+04 E0= -.18365665E+04  d E =-.183657E+04
   2 F= -.18370532E+04 E0= -.18370532E+04  d E =-.183705E+04
   3 F= -.18371063E+04 E0= -.18371063E+04  d E =-.183711E+04
   4 F= -.18371526E+04 E0= -.18371526E+04  d E =-.183715E+04
   5 F= -.18373748E+04 E0= -.18373748E+04  d E =-.183737E+04
   6 F= -.18374574E+04 E0= -.18374574E+04  d E =-.183746E+04
   7 F= -.18375074E+04 E0= -.18375074E+04  d E =-.183751E+04
   8 F= -.18375306E+04 E0= -.18375306E+04  d E =-.183753E+04
   9 F= -.18375449E+04 E0= -.18375449E+04  d E =-.183754E+04
  10 F= -.18375516E+04 E0= -.18375516E+04  d E =-.183755E+04
  11 F= -.18375565E+04 E0= -.18375565E+04  d E =-.183756E+04
  12 F= -.18375583E+04 E0= -.18375583E+04  d E =-.183756E+04
  13 F= -.18375603E+04 E0= -.18375603E+04  d E =-.183756E+04
   1 F= -.18375609E+04 E0= -.18375609E+04  d E =-.177376E-15

       N       E                     dE             d eps       ncg     rms          rms(c)
...
DAV:   4    -0.183756510191E+04   -0.42195E-02   -0.21532E-01  1048   0.880E-01    0.687E-01
DAV:   5    -0.183756206319E+04    0.30387E-02   -0.66209E-02   920   0.576E-01    0.401E-01
DAV:   6    -0.183756102784E+04    0.10353E-02   -0.14697E-02   956   0.281E-01    0.262E-01
DAV:   7    -0.183756091845E+04    0.10939E-03   -0.72407E-03   920   0.169E-01    0.139E-01
DAV:   8    -0.183756085210E+04    0.66354E-04   -0.23128E-03   856   0.970E-02    0.821E-02
DAV:   9    -0.183756085797E+04   -0.58771E-05   -0.35635E-04   456   0.544E-02
   1 F= -.18375609E+04 E0= -.18375609E+04  d E =-.177376E-15

  free  energy   TOTEN  =     -1837.56085797 eV
  energy  without entropy=    -1837.56085797  energy(sigma->0) =    -1837.56085797
```

It has 4 holes more than the nominal charges would give. It started from an earlier relaxed structure of charge −1, whose atoms had ended in other places. In 15 steps F fell by 1.85 eV, E0 ended at −1837.5609 eV, and the largest force ended at 0.044 eV/Å. Its electrons are even in number, and this run had no unpaired spins. The relaxation and the second sampling of k took 60 min of wall time on 16 CPU cores.

Its atoms are Si 1 to 23, Ti 24 to 31, Se 32 to 103 and Pb 104 to 111. These are the relaxed atoms nearest to the defect, and any others that moved far.

| Atom | From the defect (Å) | Offset x, y, z (Å) | Moved (Å) |
|---|---|---|---|
| Se62 | 1.07 | −0.73 −0.20 −0.75 | 2.04 |
| Se37 | 1.80 | −0.79 −0.06 1.62 | 0.50 |
| Se75 | 2.52 | 2.30 0.93 0.41 | 0.32 |
| Se41 | 2.77 | −0.48 −2.59 −0.86 | 0.51 |
| Si1 | 3.53 | −2.90 −0.92 1.78 | 0.05 |
| Si12 | 3.66 | 3.15 −0.65 1.73 | 0.27 |
| Si17 | 3.77 | 0.43 −2.31 −2.95 | 0.31 |
| Pb104 | 3.97 | −3.19 0.75 −2.24 | 0.57 |
| Pb108 | 4.02 | 3.18 0.81 −2.33 | 0.36 |
| Se39 | 4.12 | −4.02 0.69 0.56 | 0.22 |
| Se45 | 4.12 | −0.66 −0.61 −4.02 | 0.31 |
| Se74 | 4.21 | 2.88 −2.86 1.10 | 0.21 |
| Se70 | 4.31 | 2.67 −2.19 −2.59 | 0.22 |
| Se71 | 4.53 | 2.25 −0.80 3.86 | 0.23 |

These pairs are much closer than any of their kind in the perfect crystal: Se–Se at 2.37 Å and Se–Se at 2.40 Å.

VASP's levels round the last filled one were these, in eV.

```
 k-point     1 :       0.2300    0.2700   -0.2500
  band No.  band energies     occupation
    353       2.1789      2.00000
    354       2.1913      2.00000
    355       2.2189      2.00000
    356       2.2661      2.00000
    357       2.3574      2.00000
    358       2.5973      2.00000
    359       3.3269      0.00000
    360       3.3745      0.00000
    361       3.3926      0.00000
    362       3.4424      0.00000
    363       3.5186      0.00000
    364       3.5777      0.00000
```

The mean potential at the atoms differs from the perfect cell's so that +0.077 eV is added to each, and the perfect cell's highest filled level, 2.401 eV, is taken away. The shares are from VASP's projections on the atoms.

| Band | Level (eV) | Filling | Atoms spanned | Largest shares |
|---|---|---|---|---|
| 358 | 0.27 | 1.00 | 4.3 | Se75 44%, Se73 13%, Se62 10% |
| 359 | 1.00 | 0.00 | 4.7 | Ti25 32%, Ti24 32%, Ti26 5% |

E_defect − E_perfect = −1837.5609 − (−1848.8366) = 11.276 eV.

With the second sampling of k the same atoms gave this.

```
   1 F= -.18376512E+04 E0= -.18376512E+04  d E =-.750880E-28
```

There the difference is −1837.6512 − (−1848.9131) = 11.262 eV. The error bar is √(0.014² + 0.001²), which is rounded to 0.02 eV.

Against the pure elements, with E_F = 0, E_f = 11.276 + (−8.702) = 2.57 ± 0.02 eV. It becomes 2.57 + (−1.44) = 1.13 eV when Se-rich and 2.57 + (0.06) = 2.63 eV when Se-poor.

Another start ended at nearly the same energy, in 32 min of wall time on 16 CPU cores.

```
1 F= -.18375604E+04 E0= -.18375604E+04  d E =-.611802E-15  mag=    -0.0000
```

##### Charge −1, from the atoms of charge 0

VASP printed this energy after each step of the relaxation, in eV, and then these last iterations.

```
   1 F= -.18342272E+04 E0= -.18342239E+04  d E =-.657553E-02  mag=     0.5927
   1 F= -.18342899E+04 E0= -.18342899E+04  d E =-.183429E+04  mag=     1.0073
   2 F= -.18343673E+04 E0= -.18343673E+04  d E =-.183437E+04  mag=     1.0029
   3 F= -.18343685E+04 E0= -.18343685E+04  d E =-.183437E+04  mag=     1.0017
   4 F= -.18343857E+04 E0= -.18343857E+04  d E =-.183439E+04  mag=     0.9992
   5 F= -.18343872E+04 E0= -.18343872E+04  d E =-.183439E+04  mag=     1.0013
   6 F= -.18343920E+04 E0= -.18343920E+04  d E =-.183439E+04  mag=     0.9999
   7 F= -.18343935E+04 E0= -.18343935E+04  d E =-.183439E+04  mag=     0.9987
   8 F= -.18343947E+04 E0= -.18343947E+04  d E =-.183439E+04  mag=     1.0004
   9 F= -.18343952E+04 E0= -.18343952E+04  d E =-.183440E+04  mag=     0.9998
   1 F= -.18343969E+04 E0= -.18343969E+04  d E =-.795404E-30  mag=     1.0000
   1 F= -.18343912E+04 E0= -.18343912E+04  d E =-.603592E-30  mag=     0.9966
   1 F= -.18343979E+04 E0= -.18343979E+04  d E =-.124204E-31  mag=     1.0000

       N       E                     dE             d eps       ncg     rms          rms(c)
...
DAV:   6    -0.183440726182E+04    0.78738E-02   -0.19247E-01  1892   0.771E-01    0.776E-01
DAV:   7    -0.183440134678E+04    0.59150E-02   -0.37265E-02  1824   0.402E-01    0.443E-01
DAV:   8    -0.183439930160E+04    0.20452E-02   -0.19762E-02  1904   0.288E-01    0.243E-01
DAV:   9    -0.183439828454E+04    0.10171E-02   -0.10185E-02  1832   0.209E-01    0.157E-01
DAV:  10    -0.183439808142E+04    0.20312E-03   -0.38035E-03  1760   0.138E-01    0.130E-01
DAV:  11    -0.183439791638E+04    0.16504E-03   -0.13244E-03  1384   0.830E-02
   1 F= -.18343979E+04 E0= -.18343979E+04  d E =-.124204E-31  mag=     1.0000

  free  energy   TOTEN  =     -1834.39791638 eV
  energy  without entropy=    -1834.39791638  energy(sigma->0) =    -1834.39791638
```

It has 3 holes more than the nominal charges would give. It started from an earlier relaxed structure of charge 0, whose atoms had ended in other places. In 13 steps F fell by 0.17 eV, E0 ended at −1834.3979 eV, and the largest force ended at 0.017 eV/Å. The cell's moment is 1.00 μB. The relaxation and the second sampling of k took 63 min of wall time on 16 CPU cores.

Its atoms are Si 1 to 23, Ti 24 to 31, Se 32 to 103 and Pb 104 to 111. These are the relaxed atoms nearest to the defect, and any others that moved far or hold much spin, with the moments that VASP found in their spheres.

| Atom | From the defect (Å) | Offset x, y, z (Å) | Moved (Å) | Moment (μB) |
|---|---|---|---|---|
| Se62 | 1.03 | −0.68 −0.25 −0.73 | 2.06 | 0.00 |
| Se37 | 1.82 | −0.79 −0.08 1.64 | 0.49 | 0.00 |
| Se75 | 2.53 | 2.31 0.91 0.46 | 0.34 | 0.00 |
| Se41 | 2.81 | −0.46 −2.64 −0.85 | 0.53 | 0.00 |
| Si1 | 3.54 | −2.92 −0.92 1.77 | 0.05 | 0.00 |
| Si12 | 3.70 | 3.19 −0.66 1.76 | 0.27 | 0.00 |
| Si17 | 3.78 | 0.43 −2.33 −2.94 | 0.31 | 0.00 |
| Pb104 | 3.88 | −3.04 0.58 −2.35 | 0.48 | 0.00 |
| Pb108 | 3.98 | 3.16 0.78 −2.30 | 0.39 | 0.00 |
| Se39 | 4.08 | −3.99 0.67 0.50 | 0.15 | 0.00 |
| Se45 | 4.10 | −0.65 −0.63 −4.00 | 0.32 | −0.01 |
| Se74 | 4.24 | 2.91 −2.87 1.13 | 0.22 | 0.00 |
| Se70 | 4.32 | 2.67 −2.21 −2.58 | 0.23 | 0.00 |
| Se56 | 4.52 | −1.65 3.95 1.45 | 0.07 | 0.00 |
| Ti25 | 6.05 | −2.36 −2.69 −4.88 | 0.11 | 0.49 |
| Ti24 | 8.90 | −4.97 −3.76 −6.36 | 0.15 | 0.50 |

These pairs are much closer than any of their kind in the perfect crystal: Se–Se at 2.37 Å and Se–Se at 2.40 Å.

VASP's levels round the last filled one were these, in eV.

```
 spin component 1
 k-point     1 :       0.2300    0.2700   -0.2500
  band No.  band energies     occupation
    354       2.1954      1.00000
    355       2.2197      1.00000
    356       2.2777      1.00000
    357       2.3933      1.00000
    358       2.5837      1.00000
    359       3.0259      1.00000
    360       3.3589      0.00000
    361       3.3935      0.00000
    362       3.4597      0.00000
    363       3.5578      0.00000
    364       3.6590      0.00000
    365       3.7062      0.00000
 spin component 2
 k-point     1 :       0.2300    0.2700   -0.2500
  band No.  band energies     occupation
    353       2.1792      1.00000
    354       2.1952      1.00000
    355       2.2220      1.00000
    356       2.2794      1.00000
    357       2.4076      1.00000
    358       2.5841      1.00000
    359       3.3610      0.00000
    360       3.3981      0.00000
    361       3.4657      0.00000
    362       3.5620      0.00000
    363       3.6733      0.00000
    364       3.7185      0.00000
```

The mean potential at the atoms differs from the perfect cell's so that +0.057 eV is added to each, and the perfect cell's highest filled level, 2.401 eV, is taken away. The shares are from VASP's projections on the atoms.

| Spin | Band | Level (eV) | Filling | Atoms spanned | Largest shares |
|---|---|---|---|---|---|
| up | 358 | 0.24 | 1.00 | 4.4 | Se75 44%, Se73 12%, Se62 10% |
| up | 359 | 0.68 | 1.00 | 2.8 | Ti24 42%, Ti25 42%, Se33 3% |
| up | 360 | 1.02 | 0.00 | 6.1 | Ti30 21%, Ti31 20%, Ti26 20% |
| down | 358 | 0.24 | 1.00 | 4.5 | Se75 44%, Se73 12%, Se62 10% |
| down | 359 | 1.02 | 0.00 | 6.1 | Ti30 23%, Ti31 22%, Ti26 17% |

But the nominal charges don't describe this state. The highest filled orbital is led by Ti24, where an electron's potential energy has changed by +0.7 eV, so that ion has been reduced.

VASP's potentials at the atoms were these, in eV.

```
       1 -90.5393       2 -90.5161       3 -90.3065       4 -90.4359       5 -90.4816
       6 -90.5372       7 -90.5425       8 -90.3571       9 -90.3866      10 -90.4932
      11 -90.4990      12 -90.1268      13 -90.3279      14 -90.2844      15 -90.2985
      16 -90.4037      17 -90.3697      18 -90.4643      19 -90.4869      20 -90.4390
      21 -90.3640      22 -90.5076      23 -90.4979      24 -59.3174      25 -59.2803
      26 -59.9170      27 -59.9513      28 -59.8858      29 -59.8923      30 -59.9299
      31 -59.9496      32 -58.9611      33 -59.0527      34 -59.6741      35 -59.6335
      36 -59.5785      37 -60.0989      38 -59.5955      39 -59.8523      40 -59.3570
      41 -60.0353      42 -59.4435      43 -59.4976      44 -58.9013      45 -59.3128
      46 -59.4210      47 -59.6549      48 -58.9183      49 -59.3478      50 -59.2970
      51 -59.2702      52 -59.4842      53 -59.5747      54 -59.5247      55 -59.4265
      56 -59.6014      57 -59.6917      58 -59.4106      59 -59.5784      60 -59.6534
      61 -59.5966      62 -60.9331      63 -59.4936      64 -59.4280      65 -59.7007
      66 -58.8422      67 -59.4942      68 -59.2083      69 -59.3062      70 -59.3631
      71 -59.2954      72 -59.6157      73 -59.2275      74 -59.2599      75 -58.5688
      76 -59.4214      77 -59.5273      78 -59.4170      79 -59.5151      80 -59.0225
      81 -59.2708      82 -59.3838      83 -59.5914      84 -58.9205      85 -59.4019
      86 -59.3164      87 -59.2742      88 -59.4741      89 -59.5299      90 -59.5587
      91 -59.4946      92 -59.5020      93 -59.6933      94 -59.4627      95 -59.6058
      96 -59.6400      97 -59.5824      98 -58.8811      99 -59.4899     100 -59.4432
     101 -59.6690     102 -58.8806     103 -59.4606     104-100.8023     105-100.5915
     106-100.6685     107-100.5478     108-100.4304     109-100.6253     110-100.6412
     111-100.6148
```

The point-charge model gives +0.100 eV for the images. Beyond 6.14 Å the 77 far atoms' potentials differ from the model's by 0.000 V, with a scatter of 0.110 V. So E_corr = 0.100 − (−1)(0.000) = +0.100 eV.

E_defect − E_perfect = −1834.3979 − (−1848.8366) = 14.439 eV.

With the second sampling of k the same atoms gave this.

```
   1 F= -.18345046E+04 E0= -.18345046E+04  d E =-.408478E-12  mag=     1.0000
```

There the difference is −1834.5046 − (−1848.9131) = 14.409 eV. The error bar is √(0.030² + 0.110² + 0.002²), which is rounded to 0.12 eV.

Against the pure elements, with E_F = 0, E_f = 14.439 + (0.100) + (−8.702) + (−1)(2.317) = 3.52 ± 0.12 eV. It becomes 3.52 + (−1.44) = 2.08 eV when Se-rich and 3.52 + (0.06) = 3.58 eV when Se-poor.

##### Charge −1, another start

VASP printed this energy after each step of the relaxation, in eV, and then these last iterations.

```
   1 F= -.18315521E+04 E0= -.18315521E+04  d E =-.712931E-13  mag=     3.0008
   1 F= -.18323733E+04 E0= -.18323733E+04  d E =-.183237E+04  mag=     2.9954
   2 F= -.18325617E+04 E0= -.18325617E+04  d E =-.183256E+04  mag=     3.0018
   3 F= -.18327752E+04 E0= -.18327752E+04  d E =-.183278E+04  mag=     2.9972
   4 F= -.18329016E+04 E0= -.18329006E+04  d E =-.183290E+04  mag=     2.9342
   5 F= -.18330024E+04 E0= -.18330024E+04  d E =-.183300E+04  mag=     2.9987
   6 F= -.18330546E+04 E0= -.18330546E+04  d E =-.183305E+04  mag=     3.0011
   7 F= -.18330713E+04 E0= -.18330713E+04  d E =-.183307E+04  mag=     3.0140
   8 F= -.18330871E+04 E0= -.18330871E+04  d E =-.183309E+04  mag=     2.9840
   9 F= -.18330943E+04 E0= -.18330943E+04  d E =-.183309E+04  mag=     2.9973
  10 F= -.18330970E+04 E0= -.18330970E+04  d E =-.183310E+04  mag=     2.9936
  11 F= -.18330992E+04 E0= -.18330992E+04  d E =-.183310E+04  mag=     3.0016
  12 F= -.18331004E+04 E0= -.18331004E+04  d E =-.183310E+04  mag=     3.0063
  13 F= -.18331007E+04 E0= -.18331007E+04  d E =-.183310E+04  mag=     3.0017
   1 F= -.18331011E+04 E0= -.18331011E+04  d E =-.167377E-12  mag=     3.0000

       N       E                     dE             d eps       ncg     rms          rms(c)
...
DAV:   2    -0.183312079579E+04    0.38023E-01   -0.24621E-01  1760   0.122E+00    0.769E-01
DAV:   3    -0.183310384227E+04    0.16954E-01   -0.81490E-02  1816   0.660E-01    0.473E-01
DAV:   4    -0.183310227302E+04    0.15692E-02   -0.49529E-02  2072   0.463E-01    0.329E-01
DAV:   5    -0.183310126992E+04    0.10031E-02   -0.16659E-02  1852   0.293E-01    0.172E-01
DAV:   6    -0.183310118473E+04    0.85192E-04   -0.37908E-03  1856   0.134E-01    0.129E-01
DAV:   7    -0.183310106862E+04    0.11611E-03   -0.14100E-03  1424   0.816E-02
   1 F= -.18331011E+04 E0= -.18331011E+04  d E =-.167377E-12  mag=     3.0000

  free  energy   TOTEN  =     -1833.10106862 eV
  energy  without entropy=    -1833.10106862  energy(sigma->0) =    -1833.10106862
```

It has 3 holes more than the nominal charges would give. It started from the perfect crystal's positions, with the bonds round one or two ions bent to hold the extra charge, slightly shaken. In 15 steps F fell by 1.55 eV, E0 ended at −1833.1011 eV, and the largest force ended at 0.019 eV/Å. The cell's moment is 3.00 μB. The relaxation and the second sampling of k took 59 min of wall time on 16 CPU cores.

Its atoms are Si 1 to 23, Ti 24 to 31, Se 32 to 103 and Pb 104 to 111. These are the relaxed atoms nearest to the defect, and any others that moved far or hold much spin, with the moments that VASP found in their spheres.

| Atom | From the defect (Å) | Offset x, y, z (Å) | Moved (Å) | Moment (μB) |
|---|---|---|---|---|
| Se62 | 0.96 | −0.29 0.61 −0.69 | 1.30 | 0.64 |
| Se37 | 2.25 | −0.90 0.05 2.06 | 0.16 | 0.30 |
| Se41 | 2.44 | −0.53 −2.23 −0.83 | 0.15 | 0.27 |
| Se75 | 2.48 | 2.30 0.86 0.38 | 0.27 | 0.28 |
| Si1 | 3.54 | −2.89 −0.86 1.85 | 0.11 | −0.01 |
| Pb104 | 3.60 | −2.57 0.80 −2.38 | 0.39 | 0.09 |
| Si17 | 3.61 | 0.30 −2.18 −2.86 | 0.16 | 0.00 |
| Si12 | 3.66 | 3.13 −0.78 1.72 | 0.17 | 0.00 |
| Se39 | 4.02 | −3.95 0.63 0.42 | 0.06 | 0.01 |
| Pb108 | 4.13 | 3.19 0.82 −2.49 | 0.22 | 0.00 |
| Se74 | 4.22 | 2.82 −2.95 1.06 | 0.15 | 0.00 |
| Se70 | 4.26 | 2.59 −2.13 −2.63 | 0.12 | 0.00 |
| Se45 | 4.34 | −0.69 −0.60 −4.24 | 0.12 | 0.01 |
| Se56 | 4.46 | −1.60 3.89 1.49 | 0.05 | 0.00 |

VASP's levels round the last filled one were these, in eV.

```
 spin component 1
 k-point     1 :       0.2300    0.2700   -0.2500
  band No.  band energies     occupation
    355       2.2703      1.00000
    356       2.3072      1.00000
    357       2.3713      1.00000
    358       2.6577      1.00000
    359       2.9837      1.00000
    360       3.0870      1.00000
    361       3.2916      0.00000
    362       3.3321      0.00000
    363       3.3621      0.00000
    364       3.4022      0.00000
    365       3.5046      0.00000
    366       3.5586      0.00000
 spin component 2
 k-point     1 :       0.2300    0.2700   -0.2500
  band No.  band energies     occupation
    352       2.1547      1.00000
    353       2.1734      1.00000
    354       2.2097      1.00000
    355       2.3329      1.00000
    356       2.3937      1.00000
    357       2.4766      1.00000
    358       3.3016      0.00000
    359       3.3364      0.00000
    360       3.3740      0.00000
    361       3.3877      0.00000
    362       3.4740      0.00000
    363       3.5235      0.00000
```

The mean potential at the atoms differs from the perfect cell's so that +0.069 eV is added to each, and the perfect cell's highest filled level, 2.401 eV, is taken away. The shares are from VASP's projections on the atoms.

| Spin | Band | Level (eV) | Filling | Atoms spanned | Largest shares |
|---|---|---|---|---|---|
| up | 358 | 0.33 | 1.00 | 6.5 | Se75 29%, Se62 19%, Se73 11% |
| up | 359 | 0.65 | 1.00 | 4.2 | Se62 35%, Se41 33%, Se37 10% |
| up | 360 | 0.76 | 1.00 | 4.4 | Se37 33%, Se62 33%, Se41 7% |
| up | 361 | 0.96 | 0.00 | 6.3 | Ti26 25%, Ti27 25%, Ti30 12% |
| down | 357 | 0.15 | 1.00 | 6.9 | Se37 30%, Se41 21%, Se71 4% |
| down | 358 | 0.97 | 0.00 | 6.7 | Ti26 24%, Ti27 22%, Ti30 14% |

VASP's potentials at the atoms were these, in eV.

```
       1 -90.0999       2 -90.3298       3 -90.3315       4 -90.5078       5 -90.4874
       6 -90.5125       7 -90.5529       8 -90.3735       9 -90.4226      10 -90.5690
      11 -90.5229      12 -90.3340      13 -90.3998      14 -90.2361      15 -90.3251
      16 -90.4962      17 -90.1912      18 -90.5005      19 -90.5365      20 -90.3860
      21 -90.4186      22 -90.5679      23 -90.5355      24 -59.9788      25 -59.9633
      26 -59.9613      27 -60.0043      28 -59.9351      29 -59.9052      30 -59.9776
      31 -60.0065      32 -59.2780      33 -59.3942      34 -59.5328      35 -59.3398
      36 -59.6565      37 -58.7753      38 -59.2914      39 -59.5368      40 -59.5032
      41 -58.9316      42 -59.5710      43 -59.5532      44 -58.9175      45 -59.3859
      46 -59.5010      47 -59.6264      48 -58.9706      49 -59.3511      50 -59.3849
      51 -59.3122      52 -59.4889      53 -59.5654      54 -59.5625      55 -59.4438
      56 -59.5839      57 -59.6854      58 -59.4905      59 -59.5960      60 -59.7087
      61 -59.6435      62 -59.6445      63 -59.5425      64 -59.4729      65 -59.7397
      66 -58.8974      67 -59.5110      68 -59.2625      69 -59.3753      70 -59.3771
      71 -59.3904      72 -59.6793      73 -59.3946      74 -59.4213      75 -59.4396
      76 -59.4829      77 -59.5094      78 -59.5313      79 -59.5610      80 -58.9516
      81 -59.3570      82 -59.5323      83 -59.6329      84 -58.9679      85 -59.3588
      86 -59.3818      87 -59.3222      88 -59.5200      89 -59.5673      90 -59.6113
      91 -59.4515      92 -59.5490      93 -59.6995      94 -59.5113      95 -59.6239
      96 -59.7130      97 -59.6366      98 -58.8030      99 -59.5374     100 -59.4926
     101 -59.7325     102 -58.9197     103 -59.5070     104-100.5971     105-100.6776
     106-100.6760     107-100.6390     108-100.4933     109-100.6651     110-100.6873
     111-100.6501
```

The point-charge model gives +0.100 eV for the images. Beyond 6.14 Å the 77 far atoms' potentials differ from the model's by +0.059 V, with a scatter of 0.039 V. So E_corr = 0.100 − (−1)(0.059) = +0.160 eV.

E_defect − E_perfect = −1833.1011 − (−1848.8366) = 15.736 eV.

With the second sampling of k the same atoms gave this.

```
   1 F= -.18331828E+04 E0= -.18331828E+04  d E =-.162442E-11  mag=     3.0001
```

There the difference is −1833.1828 − (−1848.9131) = 15.730 eV. The error bar is √(0.005² + 0.039² + 0.001²), which is rounded to 0.04 eV.

Against the pure elements, with E_F = 0, E_f = 15.736 + (0.160) + (−8.702) + (−1)(2.317) = 4.88 ± 0.04 eV. It becomes 4.88 + (−1.44) = 3.43 eV when Se-rich and 4.88 + (0.06) = 4.94 eV when Se-poor. The first start shown for this charge has a formation energy lower by 1.356 eV, and that one counts.

##### Charge −2

VASP printed this energy after each step of the relaxation, in eV, and then these last iterations.

```
   1 F= -.18285635E+04 E0= -.18285583E+04  d E =-.105530E-01  mag=     1.9905
   1 F= -.18294762E+04 E0= -.18294762E+04  d E =-.182948E+04  mag=     1.9989
   2 F= -.18296485E+04 E0= -.18296485E+04  d E =-.182965E+04  mag=     1.9993
   3 F= -.18298510E+04 E0= -.18298510E+04  d E =-.182985E+04  mag=     2.0000
   4 F= -.18299873E+04 E0= -.18299873E+04  d E =-.182999E+04  mag=     2.0001
   5 F= -.18300745E+04 E0= -.18300736E+04  d E =-.183007E+04  mag=     2.0005
   6 F= -.18303653E+04 E0= -.18303649E+04  d E =-.183037E+04  mag=     2.0069
   7 F= -.18298339E+04 E0= -.18298339E+04  d E =-.182983E+04  mag=     1.9986
   8 F= -.18304405E+04 E0= -.18304405E+04  d E =-.183044E+04  mag=     2.0010
   9 F= -.18306231E+04 E0= -.18306231E+04  d E =-.183062E+04  mag=     2.0000
  10 F= -.18306733E+04 E0= -.18306733E+04  d E =-.183067E+04  mag=     1.9994
  11 F= -.18307016E+04 E0= -.18307016E+04  d E =-.183070E+04  mag=     1.9989
  12 F= -.18307129E+04 E0= -.18307129E+04  d E =-.183071E+04  mag=     2.0005
  13 F= -.18307235E+04 E0= -.18307235E+04  d E =-.183072E+04  mag=     1.9990
  14 F= -.18307272E+04 E0= -.18307272E+04  d E =-.183073E+04  mag=     2.0005
  15 F= -.18307314E+04 E0= -.18307314E+04  d E =-.183073E+04  mag=     2.0001
  16 F= -.18307325E+04 E0= -.18307325E+04  d E =-.183073E+04  mag=     1.9999
   1 F= -.18307337E+04 E0= -.18307337E+04  d E =-.200354E-16  mag=     2.0000

       N       E                     dE             d eps       ncg     rms          rms(c)
...
DAV:   3    -0.183073895192E+04    0.46955E-01   -0.20041E-01  1912   0.104E+00    0.759E-01
DAV:   4    -0.183073847272E+04    0.47920E-03   -0.13887E-01  2032   0.765E-01    0.644E-01
DAV:   5    -0.183073428871E+04    0.41840E-02   -0.53646E-02  1904   0.492E-01    0.288E-01
DAV:   6    -0.183073393608E+04    0.35264E-03   -0.86792E-03  1816   0.201E-01    0.178E-01
DAV:   7    -0.183073385893E+04    0.77142E-04   -0.33293E-03  1728   0.125E-01    0.117E-01
DAV:   8    -0.183073372157E+04    0.13736E-03   -0.13348E-03  1480   0.898E-02
   1 F= -.18307337E+04 E0= -.18307337E+04  d E =-.200354E-16  mag=     2.0000

  free  energy   TOTEN  =     -1830.73372157 eV
  energy  without entropy=    -1830.73372157  energy(sigma->0) =    -1830.73372157
```

It has 2 holes more than the nominal charges would give. It started from the perfect crystal's positions, with the bonds round one or two ions bent to hold the extra charge, slightly shaken. In 18 steps F fell by 2.17 eV, E0 ended at −1830.7337 eV, and the largest force ended at 0.032 eV/Å. The cell's moment is 2.00 μB. The relaxation and the second sampling of k took 52 min of wall time on 16 CPU cores.

Its atoms are Si 1 to 23, Ti 24 to 31, Se 32 to 103 and Pb 104 to 111. These are the relaxed atoms nearest to the defect, and any others that moved far or hold much spin, with the moments that VASP found in their spheres.

| Atom | From the defect (Å) | Offset x, y, z (Å) | Moved (Å) | Moment (μB) |
|---|---|---|---|---|
| Se62 | 1.28 | −0.62 0.47 −1.02 | 1.30 | 0.21 |
| Se41 | 2.11 | −0.43 −1.88 −0.86 | 0.25 | −0.01 |
| Se37 | 2.12 | −0.88 0.06 1.93 | 0.24 | 0.34 |
| Se75 | 2.46 | 2.25 0.83 0.55 | 0.28 | 0.00 |
| Si1 | 3.51 | −2.88 −0.87 1.82 | 0.10 | −0.01 |
| Si17 | 3.67 | 0.36 −2.07 −3.00 | 0.09 | 0.00 |
| Si12 | 3.74 | 3.22 −0.74 1.76 | 0.19 | 0.00 |
| Pb108 | 3.81 | 3.00 0.91 −2.17 | 0.57 | 0.00 |
| Pb104 | 4.01 | −3.02 0.74 −2.54 | 0.27 | 0.00 |
| Se39 | 4.04 | −3.97 0.62 0.40 | 0.05 | 0.00 |
| Se70 | 4.25 | 2.62 −2.02 −2.67 | 0.05 | 0.00 |
| Se74 | 4.27 | 2.89 −2.94 1.10 | 0.15 | 0.00 |
| Se45 | 4.43 | −0.72 −0.56 −4.33 | 0.08 | 0.02 |
| Se56 | 4.48 | −1.61 3.91 1.47 | 0.03 | 0.00 |
| Ti27 | 6.96 | −1.00 4.96 −4.78 | 0.14 | 0.50 |
| Ti26 | 8.15 | −3.56 3.87 −6.22 | 0.09 | 0.48 |

These pairs are much closer than any of their kind in the perfect crystal: Se–Se at 2.36 Å.

VASP's levels round the last filled one were these, in eV.

```
 spin component 1
 k-point     1 :       0.2300    0.2700   -0.2500
  band No.  band energies     occupation
    355       2.2474      1.00000
    356       2.2883      1.00000
    357       2.3840      1.00000
    358       2.6269      1.00000
    359       2.8138      1.00000
    360       3.0661      1.00000
    361       3.3250      0.00000
    362       3.3716      0.00000
    363       3.4383      0.00000
    364       3.5108      0.00000
    365       3.6262      0.00000
    366       3.6610      0.00000
 spin component 2
 k-point     1 :       0.2300    0.2700   -0.2500
  band No.  band energies     occupation
    353       2.1840      1.00000
    354       2.2312      1.00000
    355       2.2868      1.00000
    356       2.3173      1.00000
    357       2.4045      1.00000
    358       2.6669      1.00000
    359       3.3393      0.00000
    360       3.3822      0.00000
    361       3.4412      0.00000
    362       3.5222      0.00000
    363       3.6089      0.00000
    364       3.6570      0.00000
```

The mean potential at the atoms differs from the perfect cell's so that +0.046 eV is added to each, and the perfect cell's highest filled level, 2.401 eV, is taken away. The shares are from VASP's projections on the atoms.

| Spin | Band | Level (eV) | Filling | Atoms spanned | Largest shares |
|---|---|---|---|---|---|
| up | 358 | 0.27 | 1.00 | 5.3 | Se75 39%, Se62 12%, Se73 11% |
| up | 359 | 0.46 | 1.00 | 4.5 | Se37 35%, Se62 30%, Se45 6% |
| up | 360 | 0.71 | 1.00 | 2.9 | Ti27 42%, Ti26 41%, Se50 3% |
| up | 361 | 0.97 | 0.00 | 4 | Ti25 36%, Ti24 33%, Ti29 7% |
| down | 358 | 0.31 | 1.00 | 5.3 | Se75 39%, Se62 12%, Se73 11% |
| down | 359 | 0.98 | 0.00 | 5.5 | Ti25 28%, Ti24 27%, Ti29 13% |

But the nominal charges don't describe this state. The highest filled orbital is led by Ti27, where an electron's potential energy has changed by +0.7 eV, so that ion has been reduced.

VASP's potentials at the atoms were these, in eV.

```
       1 -90.1848       2 -90.3988       3 -90.3520       4 -90.5138       5 -90.4993
       6 -90.5607       7 -90.5918       8 -90.3932       9 -90.4347      10 -90.5042
      11 -90.4726      12 -90.1321      13 -90.3620      14 -90.1991      15 -90.3462
      16 -90.5432      17 -90.4454      18 -90.5392      19 -90.5676      20 -90.4489
      21 -90.4014      22 -90.4713      23 -90.4406      24 -59.9770      25 -59.9667
      26 -59.1782      27 -59.2473      28 -59.9500      29 -59.9640      30 -59.9016
      31 -59.9298      32 -59.3149      33 -59.4384      34 -59.6149      35 -59.4270
      36 -59.7186      37 -58.9279      38 -59.3766      39 -59.5886      40 -59.5221
      41 -59.9533      42 -59.5592      43 -59.5800      44 -58.9291      45 -59.4437
      46 -59.5389      47 -59.6342      48 -58.9473      49 -59.3732      50 -58.9241
      51 -58.8690      52 -59.4018      53 -59.6074      54 -59.4484      55 -59.4806
      56 -59.6399      57 -59.7194      58 -59.3677      59 -59.5892      60 -59.5543
      61 -59.6172      62 -59.9735      63 -59.4904      64 -59.3134      65 -59.7395
      66 -58.9214      67 -59.5370      68 -59.2643      69 -59.4057      70 -59.5025
      71 -59.3118      72 -59.7242      73 -59.2169      74 -59.3019      75 -58.5935
      76 -59.5303      77 -59.4963      78 -59.5883      79 -59.5976      80 -58.9671
      81 -59.2998      82 -59.5815      83 -59.6244      84 -58.9524      85 -59.3899
      86 -59.2850      87 -59.2477      88 -59.4632      89 -59.6000      90 -59.4523
      91 -59.5106      92 -59.5797      93 -59.7376      94 -59.4426      95 -59.6082
      96 -59.6126      97 -59.6062      98 -58.8272      99 -59.3672     100 -59.4375
     101 -59.7546     102 -58.9023     103 -59.5057     104-100.5444     105-100.6858
     106-100.6466     107-100.5784     108-100.3986     109-100.7038     110-100.6660
     111-100.6262
```

The point-charge model gives +0.402 eV for the images. Beyond 6.14 Å the 78 far atoms' potentials differ from the model's by −0.016 V, with a scatter of 0.159 V. So E_corr = 0.402 − (−2)(−0.016) = +0.370 eV.

E_defect − E_perfect = −1830.7337 − (−1848.8366) = 18.103 eV.

With the second sampling of k the same atoms gave this.

```
   1 F= -.18308110E+04 E0= -.18308110E+04  d E =-.852167E-15  mag=     2.0000
```

There the difference is −1830.8110 − (−1848.9131) = 18.102 eV. The error bar is √(0.001² + 0.317² + 0.002²), which is rounded to 0.32 eV.

Against the pure elements, with E_F = 0, E_f = 18.103 + (0.370) + (−8.702) + (−2)(2.317) = 5.14 ± 0.32 eV. It becomes 5.14 + (−1.44) = 3.69 eV when Se-rich and 5.14 + (0.06) = 5.20 eV when Se-poor.

##### Charge −2, another start, started with one Pb oxidised by two

VASP printed this energy after each step of the relaxation, in eV, and then these last iterations.

```
   1 F= -.18234938E+04 E0= -.18234834E+04  d E =-.207271E-01
   1 F= -.18271100E+04 E0= -.18270998E+04  d E =-.182711E+04
   2 F= -.18288163E+04 E0= -.18288073E+04  d E =-.182882E+04
   3 F= -.18296390E+04 E0= -.18296312E+04  d E =-.182964E+04
   4 F= -.18300815E+04 E0= -.18300758E+04  d E =-.183008E+04
   5 F= -.18303241E+04 E0= -.18303220E+04  d E =-.183032E+04
   6 F= -.18302734E+04 E0= -.18302701E+04  d E =-.183027E+04
   7 F= -.18304784E+04 E0= -.18304744E+04  d E =-.183048E+04
   8 F= -.18305122E+04 E0= -.18305122E+04  d E =-.183051E+04
   9 F= -.18305782E+04 E0= -.18305780E+04  d E =-.183058E+04
  10 F= -.18305867E+04 E0= -.18305866E+04  d E =-.183059E+04
  11 F= -.18306131E+04 E0= -.18306131E+04  d E =-.183061E+04
  12 F= -.18306198E+04 E0= -.18306198E+04  d E =-.183062E+04
  13 F= -.18306312E+04 E0= -.18306312E+04  d E =-.183063E+04
  14 F= -.18306334E+04 E0= -.18306334E+04  d E =-.183063E+04
  15 F= -.18306380E+04 E0= -.18306380E+04  d E =-.183064E+04
  16 F= -.18306393E+04 E0= -.18306393E+04  d E =-.183064E+04
  17 F= -.18306417E+04 E0= -.18306417E+04  d E =-.183064E+04
  18 F= -.18306417E+04 E0= -.18306417E+04  d E =-.183064E+04
  19 F= -.18306423E+04 E0= -.18306423E+04  d E =-.183064E+04
  20 F= -.18306438E+04 E0= -.18306438E+04  d E =-.183064E+04
   1 F= -.18306447E+04 E0= -.18306447E+04  d E =-.475260E-08

       N       E                     dE             d eps       ncg     rms          rms(c)
...
DAV:   4    -0.183065116873E+04    0.39439E-02   -0.32045E-01  1008   0.108E+00    0.846E-01
DAV:   5    -0.183064582346E+04    0.53453E-02   -0.10742E-01   960   0.686E-01    0.444E-01
DAV:   6    -0.183064528073E+04    0.54273E-03   -0.22050E-02   960   0.306E-01    0.314E-01
DAV:   7    -0.183064485942E+04    0.42131E-03   -0.10495E-02   936   0.228E-01    0.171E-01
DAV:   8    -0.183064468042E+04    0.17900E-03   -0.24200E-03   824   0.110E-01    0.808E-02
DAV:   9    -0.183064470593E+04   -0.25513E-04   -0.56804E-04   480   0.613E-02
   1 F= -.18306447E+04 E0= -.18306447E+04  d E =-.475260E-08

  free  energy   TOTEN  =     -1830.64470593 eV
  energy  without entropy=    -1830.64470593  energy(sigma->0) =    -1830.64470593
```

It has 2 holes more than the nominal charges would give. It started from the atoms of charge −3, with that cation's neighbours drawn in. In 22 steps F fell by 7.15 eV, E0 ended at −1830.6447 eV, and the largest force ended at 0.034 eV/Å. Its electrons are even in number, and this run had no unpaired spins. The relaxation and the second sampling of k took 77 min of wall time on 16 CPU cores.

Its atoms are Si 1 to 23, Ti 24 to 31, Se 32 to 103 and Pb 104 to 111. These are the relaxed atoms nearest to the defect, and any others that moved far.

| Atom | From the defect (Å) | Offset x, y, z (Å) | Moved (Å) |
|---|---|---|---|
| Se41 | 1.63 | −0.44 −1.35 −0.80 | 0.78 |
| Se62 | 1.68 | −0.40 0.95 −1.33 | 0.77 |
| Se37 | 2.33 | −0.77 −0.06 2.20 | 0.14 |
| Se75 | 2.49 | 2.27 0.82 0.63 | 0.34 |
| Si17 | 3.49 | 0.25 −1.86 −2.94 | 0.20 |
| Si1 | 3.49 | −2.72 −0.92 1.98 | 0.31 |
| Pb108 | 3.80 | 3.04 1.01 −2.04 | 0.64 |
| Si12 | 3.83 | 3.29 −0.77 1.80 | 0.22 |
| Se39 | 3.87 | −3.81 0.52 0.47 | 0.17 |
| Pb104 | 3.94 | −2.93 0.80 −2.50 | 0.17 |
| Se70 | 4.15 | 2.55 −1.86 −2.70 | 0.19 |
| Se74 | 4.28 | 2.89 −2.95 1.11 | 0.16 |
| Se56 | 4.45 | −1.64 3.85 1.50 | 0.07 |
| Se38 | 4.56 | −3.15 −3.08 1.19 | 0.15 |

These pairs are much closer than any of their kind in the perfect crystal: Se–Se at 2.36 Å.

VASP's levels round the last filled one were these, in eV.

```
 k-point     1 :       0.2300    0.2700   -0.2500
  band No.  band energies     occupation
    354       2.2718      2.00000
    355       2.3770      2.00000
    356       2.4813      2.00000
    357       2.6542      2.00000
    358       2.8930      2.00000
    359       3.0885      2.00000
    360       3.2454      0.00000
    361       3.2918      0.00000
    362       3.3861      0.00000
    363       3.4394      0.00000
    364       3.4613      0.00000
    365       3.5664      0.00000
```

The mean potential at the atoms differs from the perfect cell's so that +0.059 eV is added to each, and the perfect cell's highest filled level, 2.401 eV, is taken away. The shares are from VASP's projections on the atoms.

| Band | Level (eV) | Filling | Atoms spanned | Largest shares |
|---|---|---|---|---|
| 356 | 0.14 | 1.00 | 8.5 | Se41 28%, Se62 15%, Se81 8% |
| 357 | 0.31 | 1.00 | 7.4 | Se75 31%, Se37 12%, Se73 12% |
| 358 | 0.55 | 1.00 | 3.8 | Se37 49%, Se75 11%, Se62 4% |
| 359 | 0.75 | 1.00 | 3 | Se37 56%, Se62 9%, Se35 8% |
| 360 | 0.90 | 0.00 | 5.4 | Ti26 27%, Ti27 26%, Ti30 14% |

VASP's potentials at the atoms were these, in eV.

```
       1 -89.6866       2 -90.2217       3 -90.3148       4 -90.4740       5 -90.4155
       6 -90.5745       7 -90.6123       8 -90.4474       9 -90.4989      10 -90.6368
      11 -90.6099      12 -90.0250      13 -90.2979      14 -90.0353      15 -90.3147
      16 -90.5115      17 -90.3267      18 -90.5621      19 -90.5961      20 -90.4994
      21 -90.4563      22 -90.6460      23 -90.6197      24 -59.9360      25 -59.8787
      26 -60.0297      27 -60.0693      28 -59.9476      29 -59.9249      30 -60.0192
      31 -60.0403      32 -59.2492      33 -59.3873      34 -59.4600      35 -59.0720
      36 -59.6664      37 -57.7260      38 -59.1063      39 -59.2913      40 -59.5363
      41 -59.7470      42 -59.5214      43 -59.5402      44 -59.0025      45 -59.3497
      46 -59.5359      47 -59.6013      48 -59.0465      49 -59.3003      50 -59.4510
      51 -59.3873      52 -59.5849      53 -59.6336      54 -59.6461      55 -59.5204
      56 -59.6394      57 -59.7582      58 -59.5672      59 -59.6826      60 -59.7533
      61 -59.7195      62 -59.2923      63 -59.6176      64 -59.5574      65 -59.7806
      66 -58.9223      67 -59.5754      68 -59.2306      69 -59.3833      70 -59.4537
      71 -59.2111      72 -59.7120      73 -59.0898      74 -59.2273      75 -58.5097
      76 -59.5459      77 -59.3673      78 -59.5493      79 -59.5621      80 -59.0289
      81 -59.2336      82 -59.5280      83 -59.5979      84 -59.0234      85 -59.3106
      86 -59.4136      87 -59.3786      88 -59.5892      89 -59.6360      90 -59.6603
      91 -59.5402      92 -59.6037      93 -59.7682      94 -59.5695      95 -59.7114
      96 -59.7710      97 -59.6958      98 -58.6504      99 -59.6334     100 -59.5522
     101 -59.7996     102 -58.9349     103 -59.5354     104-100.4471     105-100.7140
     106-100.7801     107-100.7271     108-100.2609     109-100.7036     110-100.7450
     111-100.7204
```

The point-charge model gives +0.402 eV for the images. Beyond 6.14 Å the 77 far atoms' potentials differ from the model's by +0.058 V, with a scatter of 0.079 V. So E_corr = 0.402 − (−2)(0.058) = +0.517 eV.

E_defect − E_perfect = −1830.6447 − (−1848.8366) = 18.192 eV.

With the second sampling of k the same atoms gave this.

```
   1 F= -.18307087E+04 E0= -.18307087E+04  d E =-.363929E-07
```

There the difference is −1830.7087 − (−1848.9131) = 18.204 eV. The error bar is √(0.013² + 0.158² + 0.001²), which is rounded to 0.16 eV.

Against the pure elements, with E_F = 0, E_f = 18.192 + (0.517) + (−8.702) + (−2)(2.317) = 5.37 ± 0.16 eV. It becomes 5.37 + (−1.44) = 3.93 eV when Se-rich and 5.37 + (0.06) = 5.43 eV when Se-poor. The first start shown for this charge has a formation energy lower by 0.236 eV, and that one counts.

##### Charge −3

VASP printed this energy after each step of the relaxation, in eV, and then these last iterations.

```
   1 F= -.18255986E+04 E0= -.18255970E+04  d E =-.319605E-02  mag=     1.0000
   1 F= -.18262900E+04 E0= -.18262882E+04  d E =-.182629E+04  mag=     1.0000
   2 F= -.18263369E+04 E0= -.18263366E+04  d E =-.182634E+04  mag=     1.0000
   3 F= -.18266150E+04 E0= -.18266150E+04  d E =-.182661E+04  mag=     1.0000
   4 F= -.18267223E+04 E0= -.18267223E+04  d E =-.182672E+04  mag=     1.0000
   5 F= -.18268473E+04 E0= -.18268472E+04  d E =-.182685E+04  mag=     1.0000
   6 F= -.18268963E+04 E0= -.18268924E+04  d E =-.182690E+04  mag=     1.0000
   7 F= -.18270978E+04 E0= -.18270970E+04  d E =-.182710E+04  mag=     1.0000
   8 F= -.18272225E+04 E0= -.18272218E+04  d E =-.182722E+04  mag=     1.0183
   9 F= -.18271889E+04 E0= -.18271889E+04  d E =-.182719E+04  mag=     1.0000
  10 F= -.18274336E+04 E0= -.18274336E+04  d E =-.182743E+04  mag=     1.0000
  11 F= -.18271860E+04 E0= -.18271860E+04  d E =-.182719E+04  mag=     1.0000
  12 F= -.18275299E+04 E0= -.18275299E+04  d E =-.182753E+04  mag=     1.0000
  13 F= -.18275291E+04 E0= -.18275291E+04  d E =-.182753E+04  mag=     1.0000
  14 F= -.18275520E+04 E0= -.18275520E+04  d E =-.182755E+04  mag=     1.0000
  15 F= -.18275487E+04 E0= -.18275487E+04  d E =-.182755E+04  mag=     1.0000
  16 F= -.18275605E+04 E0= -.18275605E+04  d E =-.182756E+04  mag=     1.0000
  17 F= -.18275548E+04 E0= -.18275548E+04  d E =-.182755E+04  mag=     1.0000
  18 F= -.18275619E+04 E0= -.18275619E+04  d E =-.182756E+04  mag=     1.0000
  19 F= -.18275575E+04 E0= -.18275575E+04  d E =-.182756E+04  mag=     1.0000
  20 F= -.18275633E+04 E0= -.18275633E+04  d E =-.182756E+04  mag=     1.0000
  21 F= -.18275573E+04 E0= -.18275573E+04  d E =-.182756E+04  mag=     1.0000
  22 F= -.18275648E+04 E0= -.18275648E+04  d E =-.182756E+04  mag=     1.0000
  23 F= -.18275603E+04 E0= -.18275603E+04  d E =-.182756E+04  mag=     1.0000
   1 F= -.18275608E+04 E0= -.18275608E+04  d E =-.232476E-17  mag=     1.0000

       N       E                     dE             d eps       ncg     rms          rms(c)
DAV:   1    -0.182756076357E+04   -0.18276E+04   -0.16586E-04   832   0.153E-02    0.196E-02
DAV:   2    -0.182756076645E+04   -0.28765E-05   -0.37954E-05   768   0.121E-02    0.185E-02
DAV:   3    -0.182756076683E+04   -0.38936E-06   -0.11441E-05   768   0.702E-03
   1 F= -.18275608E+04 E0= -.18275608E+04  d E =-.232476E-17  mag=     1.0000

  free  energy   TOTEN  =     -1827.56076683 eV
  energy  without entropy=    -1827.56076683  energy(sigma->0) =    -1827.56076683
```

It has 1 hole more than the nominal charges would give. It started from the perfect crystal's positions, with the bonds round one or two ions bent to hold the extra charge, slightly shaken. In 25 steps F fell by 1.96 eV, E0 ended at −1827.5608 eV, and the largest force ended at 0.086 eV/Å. The cell's moment is 1.00 μB. The relaxation and the second sampling of k took 234 min of wall time on 16 CPU cores.

Its atoms are Si 1 to 23, Ti 24 to 31, Se 32 to 103 and Pb 104 to 111. These are the relaxed atoms nearest to the defect, and any others that moved far or hold much spin, with the moments that VASP found in their spheres.

| Atom | From the defect (Å) | Offset x, y, z (Å) | Moved (Å) | Moment (μB) |
|---|---|---|---|---|
| Se62 | 1.28 | −0.62 0.48 −1.00 | 1.29 | 0.21 |
| Se41 | 2.09 | −0.42 −1.86 −0.86 | 0.26 | −0.01 |
| Se37 | 2.14 | −0.86 0.04 1.95 | 0.21 | 0.34 |
| Se75 | 2.49 | 2.27 0.85 0.55 | 0.30 | 0.00 |
| Si1 | 3.51 | −2.86 −0.88 1.82 | 0.11 | −0.01 |
| Si17 | 3.66 | 0.34 −2.04 −3.02 | 0.09 | 0.01 |
| Si12 | 3.76 | 3.23 −0.73 1.77 | 0.20 | 0.00 |
| Pb108 | 3.87 | 3.05 0.92 −2.20 | 0.51 | 0.00 |
| Pb104 | 3.98 | −2.95 0.64 −2.60 | 0.30 | 0.00 |
| Se39 | 4.01 | −3.95 0.58 0.39 | 0.02 | 0.00 |
| Se70 | 4.23 | 2.60 −1.99 −2.68 | 0.04 | 0.00 |
| Se74 | 4.27 | 2.91 −2.93 1.11 | 0.16 | 0.00 |
| Se45 | 4.46 | −0.77 −0.56 −4.35 | 0.08 | 0.02 |
| Se56 | 4.47 | −1.60 3.91 1.47 | 0.04 | 0.00 |
| Ti25 | 6.10 | −2.38 −2.68 −4.94 | 0.10 | 0.49 |
| Ti30 | 7.77 | 2.58 3.87 −6.22 | 0.09 | −0.48 |
| Ti31 | 8.59 | 5.12 4.97 −4.78 | 0.15 | −0.51 |
| Ti24 | 8.93 | −4.97 −3.78 −6.38 | 0.12 | 0.51 |

These pairs are much closer than any of their kind in the perfect crystal: Se–Se at 2.35 Å.

VASP's levels round the last filled one were these, in eV.

```
 spin component 1
 k-point     1 :       0.2300    0.2700   -0.2500
  band No.  band energies     occupation
    355       2.2561      1.00000
    356       2.3143      1.00000
    357       2.4250      1.00000
    358       2.6423      1.00000
    359       2.7964      1.00000
    360       3.0099      1.00000
    361       3.3768      0.00000
    362       3.4540      0.00000
    363       3.6270      0.00000
    364       3.6546      0.00000
    365       3.7648      0.00000
    366       3.8032      0.00000
 spin component 2
 k-point     1 :       0.2300    0.2700   -0.2500
  band No.  band energies     occupation
    354       2.2531      1.00000
    355       2.3007      1.00000
    356       2.3178      1.00000
    357       2.4506      1.00000
    358       2.6814      1.00000
    359       3.0587      1.00000
    360       3.3769      0.00000
    361       3.4513      0.00000
    362       3.6222      0.00000
    363       3.6457      0.00000
    364       3.7015      0.00000
    365       3.7725      0.00000
```

The mean potential at the atoms differs from the perfect cell's so that +0.027 eV is added to each, and the perfect cell's highest filled level, 2.401 eV, is taken away. The shares are from VASP's projections on the atoms.

| Spin | Band | Level (eV) | Filling | Atoms spanned | Largest shares |
|---|---|---|---|---|---|
| up | 358 | 0.27 | 1.00 | 5.6 | Se75 38%, Se62 13%, Se73 10% |
| up | 359 | 0.42 | 1.00 | 4.2 | Se37 36%, Se62 31%, Se45 7% |
| up | 360 | 0.64 | 1.00 | 2.9 | Ti24 42%, Ti25 41%, Se32 3% |
| up | 361 | 1.00 | 0.00 | 2.9 | Ti26 42%, Ti27 40%, Se50 3% |
| down | 358 | 0.31 | 1.00 | 5.5 | Se75 38%, Se62 12%, Se73 10% |
| down | 359 | 0.68 | 1.00 | 2.8 | Ti31 43%, Ti30 41%, Se86 4% |
| down | 360 | 1.00 | 0.00 | 3 | Ti26 41%, Ti27 40%, Se50 3% |

But the nominal charges don't describe this state. The highest filled orbital is led by Ti31, where an electron's potential energy has changed by +0.7 eV, so that ion has been reduced.

VASP's potentials at the atoms were these, in eV.

```
       1 -90.2043       2 -90.4346       3 -90.3534       4 -90.4648       5 -90.4523
       6 -90.6307       7 -90.6610       8 -90.4410       9 -90.4860      10 -90.4815
      11 -90.4616      12 -90.1349      13 -90.3826      14 -90.1842      15 -90.3734
      16 -90.4618      17 -90.3412      18 -90.5798      19 -90.6058      20 -90.4802
      21 -90.4453      22 -90.5517      23 -90.4990      24 -59.3274      25 -59.2297
      26 -59.9337      27 -59.9612      28 -59.8911      29 -59.8970      30 -59.1731
      31 -59.2298      32 -58.9443      33 -59.0920      34 -59.5290      35 -59.4621
      36 -59.5733      37 -58.9333      38 -59.4072      39 -59.5447      40 -59.4209
      41 -59.9149      42 -59.4420      43 -59.5574      44 -58.9590      45 -59.2710
      46 -59.4919      47 -59.6624      48 -59.0030      49 -59.3971      50 -59.3408
      51 -59.2747      52 -59.4647      53 -59.6812      54 -59.4504      55 -59.5324
      56 -59.7084      57 -59.7629      58 -59.4028      59 -59.6268      60 -59.6483
      61 -59.6677      62 -59.9402      63 -59.3963      64 -59.4699      65 -59.7760
      66 -58.8749      67 -59.6073      68 -59.2090      69 -59.3568      70 -59.4074
      71 -59.3343      72 -59.6594      73 -59.2219      74 -59.3142      75 -58.5408
      76 -59.4691      77 -59.4644      78 -59.4632      79 -59.5890      80 -58.9606
      81 -59.2294      82 -59.4334      83 -59.6391      84 -58.9686      85 -59.4279
      86 -58.9078      87 -58.9024      88 -59.4078      89 -59.6480      90 -59.5009
      91 -59.5753      92 -59.6275      93 -59.7581      94 -59.4104      95 -59.6469
      96 -59.5900      97 -59.6454      98 -58.7953      99 -59.5136     100 -59.3363
     101 -59.7611     102 -58.9450     103 -59.5464     104-100.4698     105-100.6666
     106-100.7087     107-100.6136     108-100.3900     109-100.6690     110-100.6418
     111-100.6086
```

The point-charge model gives +0.904 eV for the images. Beyond 6.14 Å the 78 far atoms' potentials differ from the model's by −0.073 V, with a scatter of 0.207 V. So E_corr = 0.904 − (−3)(−0.073) = +0.685 eV.

E_defect − E_perfect = −1827.5608 − (−1848.8366) = 21.276 eV.

With the second sampling of k the same atoms gave this.

```
   1 F= -.18276566E+04 E0= -.18276566E+04  d E =-.400343E-13  mag=     1.0000
```

There the difference is −1827.6566 − (−1848.9131) = 21.256 eV. The error bar is √(0.019² + 0.621² + 0.010²), which is rounded to 0.62 eV.

Against the pure elements, with E_F = 0, E_f = 21.276 + (0.685) + (−8.702) + (−3)(2.317) = 6.31 ± 0.62 eV. It becomes 6.31 + (−1.44) = 4.87 eV when Se-rich and 6.31 + (0.06) = 6.37 eV when Se-poor.

##### Charge −4

VASP printed this energy after each step of the relaxation, in eV, and then these last iterations.

```
   1 F= -.18219342E+04 E0= -.18219245E+04  d E =-.193596E-01
   1 F= -.18227612E+04 E0= -.18227566E+04  d E =-.182276E+04
   2 F= -.18229338E+04 E0= -.18229313E+04  d E =-.182293E+04
   3 F= -.18231288E+04 E0= -.18231287E+04  d E =-.182313E+04
   4 F= -.18231854E+04 E0= -.18231854E+04  d E =-.182319E+04
   5 F= -.18233163E+04 E0= -.18233159E+04  d E =-.182332E+04
   6 F= -.18234075E+04 E0= -.18234075E+04  d E =-.182341E+04
   7 F= -.18234547E+04 E0= -.18234547E+04  d E =-.182345E+04
   8 F= -.18234633E+04 E0= -.18234633E+04  d E =-.182346E+04
   9 F= -.18234861E+04 E0= -.18234861E+04  d E =-.182349E+04
  10 F= -.18234920E+04 E0= -.18234920E+04  d E =-.182349E+04
  11 F= -.18235045E+04 E0= -.18235045E+04  d E =-.182350E+04
  12 F= -.18235672E+04 E0= -.18235672E+04  d E =-.182357E+04
  13 F= -.18235645E+04 E0= -.18235645E+04  d E =-.182356E+04
  14 F= -.18236327E+04 E0= -.18236327E+04  d E =-.182363E+04
  15 F= -.18236602E+04 E0= -.18236602E+04  d E =-.182366E+04
  16 F= -.18236818E+04 E0= -.18236818E+04  d E =-.182368E+04
  17 F= -.18237069E+04 E0= -.18237069E+04  d E =-.182371E+04
  18 F= -.18237131E+04 E0= -.18237131E+04  d E =-.182371E+04
  19 F= -.18237281E+04 E0= -.18237281E+04  d E =-.182373E+04
  20 F= -.18237483E+04 E0= -.18237483E+04  d E =-.182375E+04
  21 F= -.18237563E+04 E0= -.18237563E+04  d E =-.182376E+04
  22 F= -.18237980E+04 E0= -.18237980E+04  d E =-.182380E+04
  23 F= -.18238391E+04 E0= -.18238391E+04  d E =-.182384E+04
  24 F= -.18238550E+04 E0= -.18238550E+04  d E =-.182385E+04
  25 F= -.18238637E+04 E0= -.18238637E+04  d E =-.182386E+04
  26 F= -.18238801E+04 E0= -.18238801E+04  d E =-.182388E+04
  27 F= -.18238936E+04 E0= -.18238936E+04  d E =-.182389E+04
  28 F= -.18238995E+04 E0= -.18238995E+04  d E =-.182390E+04
  29 F= -.18239062E+04 E0= -.18239062E+04  d E =-.182391E+04
  30 F= -.18239077E+04 E0= -.18239077E+04  d E =-.182391E+04
  31 F= -.18239106E+04 E0= -.18239106E+04  d E =-.182391E+04
  32 F= -.18239118E+04 E0= -.18239118E+04  d E =-.182391E+04
   1 F= -.18239130E+04 E0= -.18239130E+04  d E =-.420501E-13

       N       E                     dE             d eps       ncg     rms          rms(c)
...
DAV:   4    -0.182392670428E+04    0.28950E-01   -0.37527E-01   984   0.120E+00    0.116E+00
DAV:   5    -0.182391826143E+04    0.84429E-02   -0.14375E-01   968   0.712E-01    0.645E-01
DAV:   6    -0.182391335381E+04    0.49076E-02   -0.36935E-02   912   0.380E-01    0.319E-01
DAV:   7    -0.182391315984E+04    0.19397E-03   -0.11866E-02   912   0.226E-01    0.215E-01
DAV:   8    -0.182391295102E+04    0.20881E-03   -0.32848E-03   888   0.117E-01    0.887E-02
DAV:   9    -0.182391298857E+04   -0.37546E-04   -0.10189E-03   616   0.801E-02
   1 F= -.18239130E+04 E0= -.18239130E+04  d E =-.420501E-13

  free  energy   TOTEN  =     -1823.91298857 eV
  energy  without entropy=    -1823.91298857  energy(sigma->0) =    -1823.91298857
```

It started from the perfect crystal's positions, slightly shaken. In 34 steps F fell by 1.98 eV, E0 ended at −1823.9130 eV, and the largest force ended at 0.024 eV/Å. Its electrons are even in number, and this run had no unpaired spins. The relaxation and the second sampling of k took 78 min of wall time on 16 CPU cores.

Its atoms are Si 1 to 23, Ti 24 to 31, Se 32 to 103 and Pb 104 to 111. These are the relaxed atoms nearest to the defect, and any others that moved far.

| Atom | From the defect (Å) | Offset x, y, z (Å) | Moved (Å) |
|---|---|---|---|
| Pb104 | 1.89 | −1.43 0.34 −1.20 | 2.12 |
| Se37 | 2.00 | −0.97 0.14 1.75 | 0.44 |
| Se75 | 2.38 | 2.19 0.66 0.66 | 0.30 |
| Se41 | 2.49 | −0.41 −2.30 −0.85 | 0.21 |
| Se62 | 2.80 | 0.70 2.12 −1.70 | 1.34 |
| Si1 | 3.58 | −2.95 −0.78 1.87 | 0.19 |
| Pb108 | 3.67 | 3.02 0.52 −2.02 | 0.79 |
| Si17 | 3.75 | 0.35 −2.33 −2.91 | 0.30 |
| Si12 | 3.82 | 3.22 −0.87 1.85 | 0.11 |
| Se39 | 4.16 | −4.07 0.72 0.50 | 0.22 |
| Se45 | 4.29 | −0.64 −0.70 −4.18 | 0.25 |
| Se74 | 4.40 | 2.95 −3.06 1.15 | 0.11 |
| Se70 | 4.52 | 2.62 −2.52 −2.68 | 0.51 |
| Se56 | 4.52 | −1.64 3.94 1.48 | 0.01 |
| Se34 | 4.92 | −3.62 −1.72 −2.86 | 0.37 |

VASP's levels round the last filled one were these, in eV.

```
 k-point     1 :       0.2300    0.2700   -0.2500
  band No.  band energies     occupation
    355       2.4083      2.00000
    356       2.4938      2.00000
    357       2.6470      2.00000
    358       2.6892      2.00000
    359       2.7934      2.00000
    360       3.2077      2.00000
    361       3.4187      0.00000
    362       3.4706      0.00000
    363       3.5019      0.00000
    364       3.5602      0.00000
    365       3.7007      0.00000
    366       3.7186      0.00000
```

The mean potential at the atoms differs from the perfect cell's so that +0.035 eV is added to each, and the perfect cell's highest filled level, 2.401 eV, is taken away. The shares are from VASP's projections on the atoms.

| Band | Level (eV) | Filling | Atoms spanned | Largest shares |
|---|---|---|---|---|
| 356 | 0.13 | 1.00 | 13.6 | Se41 19%, Se45 12%, Se37 9% |
| 357 | 0.28 | 1.00 | 8.6 | Se75 22%, Se37 21%, Se98 9% |
| 358 | 0.32 | 1.00 | 8.9 | Se62 29%, Pb104 9%, Se37 7% |
| 359 | 0.43 | 1.00 | 11 | Se62 20%, Se98 13%, Se75 11% |
| 360 | 0.84 | 1.00 | 8.6 | Se62 25%, Ti27 14%, Ti30 13% |
| 361 | 1.05 | 0.00 | 7.2 | Ti30 20%, Ti27 19%, Ti31 18% |

The defect, or an ion beside it, has given up one or more of the electrons that its nominal charge would keep. The orbital that holds the electron, or part of it, spans 8.6 atoms and lies near the conduction band's edge, so the electron has gone to the band. From this start the defect doesn't localise that carrier, so this isn't counted as a charge state of its own. The carrier is taken as free, which leaves out any weaker binding.

##### Its transition levels

Its lowest states cross where E_F = (3.52 − (2.57))/1 = 0.95 eV, from 0 to −1.

#### The Si interstitial, from void 7

##### Charge +4

VASP printed this energy after each step of the relaxation, in eV, and then these last iterations.

```
   1 F= -.18674080E+04 E0= -.18674031E+04  d E =-.977766E-02
   1 F= -.18676733E+04 E0= -.18676733E+04  d E =-.186767E+04
   2 F= -.18679072E+04 E0= -.18679072E+04  d E =-.186791E+04
   3 F= -.18680469E+04 E0= -.18680469E+04  d E =-.186805E+04
   4 F= -.18681635E+04 E0= -.18681635E+04  d E =-.186816E+04
   5 F= -.18682264E+04 E0= -.18682264E+04  d E =-.186823E+04
   6 F= -.18682801E+04 E0= -.18682801E+04  d E =-.186828E+04
   7 F= -.18683049E+04 E0= -.18683049E+04  d E =-.186830E+04
   8 F= -.18683258E+04 E0= -.18683258E+04  d E =-.186833E+04
   9 F= -.18683369E+04 E0= -.18683369E+04  d E =-.186834E+04
  10 F= -.18683429E+04 E0= -.18683429E+04  d E =-.186834E+04
  11 F= -.18683408E+04 E0= -.18683408E+04  d E =-.186834E+04
  12 F= -.18683459E+04 E0= -.18683459E+04  d E =-.186835E+04
  13 F= -.18683477E+04 E0= -.18683477E+04  d E =-.186835E+04
  14 F= -.18683514E+04 E0= -.18683514E+04  d E =-.186835E+04
   1 F= -.18683522E+04 E0= -.18683522E+04  d E =-.531445E-40

       N       E                     dE             d eps       ncg     rms          rms(c)
...
DAV:   3    -0.186835903426E+04    0.59601E-01   -0.32480E-01   920   0.130E+00    0.836E-01
DAV:   4    -0.186835607005E+04    0.29642E-02   -0.17505E-01  1024   0.780E-01    0.584E-01
DAV:   5    -0.186835265766E+04    0.34124E-02   -0.51486E-02   928   0.471E-01    0.305E-01
DAV:   6    -0.186835246523E+04    0.19243E-03   -0.94821E-03   936   0.208E-01    0.210E-01
DAV:   7    -0.186835230386E+04    0.16137E-03   -0.46750E-03   896   0.150E-01    0.125E-01
DAV:   8    -0.186835218985E+04    0.11401E-03   -0.11938E-03   688   0.812E-02
   1 F= -.18683522E+04 E0= -.18683522E+04  d E =-.531445E-40

  free  energy   TOTEN  =     -1868.35218985 eV
  energy  without entropy=    -1868.35218985  energy(sigma->0) =    -1868.35218985
```

At this charge every ion could keep its nominal one. It started from PET-MAD's structure, slightly shaken. In 16 steps F fell by 0.94 eV, E0 ended at −1868.3522 eV, and the largest force ended at 0.037 eV/Å. Its electrons are even in number, and this run had no unpaired spins. The relaxation and the second sampling of k took 70 min of wall time on 16 CPU cores.

Its atoms are Si 1 to 25, Ti 26 to 33, Se 34 to 105 and Pb 106 to 113. These are the relaxed atoms nearest to the defect, and any others that moved far.

| Atom | From the defect (Å) | Offset x, y, z (Å) | Moved (Å) |
|---|---|---|---|
| Si25 (the defect's) | 0.00 | 0.00 0.00 0.00 |  |
| Se34 | 2.31 | 1.10 −0.57 −1.95 | 0.50 |
| Se74 | 2.32 | −2.02 0.59 −0.98 | 0.19 |
| Se46 | 2.33 | −0.85 −0.90 1.98 | 0.18 |
| Se36 | 2.37 | 0.85 2.19 0.35 | 0.49 |
| Si6 | 3.04 | −1.48 2.65 0.01 | 0.22 |
| Se65 | 3.56 | −1.51 −3.00 −1.19 | 0.08 |
| Ti26 | 3.59 | −0.66 0.69 −3.46 | 0.21 |
| Pb108 | 3.62 | 3.10 −1.73 0.70 | 0.32 |
| Ti27 | 3.65 | 2.27 2.02 −2.03 | 0.13 |
| Se79 | 4.00 | −2.17 2.58 2.15 | 0.15 |
| Si9 | 4.30 | −0.24 −2.92 3.15 | 0.28 |
| Se35 | 4.33 | 0.36 2.90 −3.20 | 0.24 |
| Pb112 | 4.35 | −3.87 −1.81 0.77 | 0.59 |
| Se42 | 5.51 | 0.62 0.04 −5.47 | 0.47 |
| Se82 | 5.96 | 5.52 −1.05 1.98 | 0.34 |

VASP's levels round the last filled one were these, in eV.

```
 k-point     1 :       0.2300    0.2700   -0.2500
  band No.  band energies     occupation
    355       2.3280      2.00000
    356       2.3579      2.00000
    357       2.4065      2.00000
    358       2.4320      2.00000
    359       2.4881      2.00000
    360       2.5717      2.00000
    361       3.1511      0.00000
    362       3.2852      0.00000
    363       3.3763      0.00000
    364       3.4723      0.00000
    365       3.5645      0.00000
    366       3.5768      0.00000
```

The mean potential at the atoms differs from the perfect cell's so that −0.041 eV is added to each, and the perfect cell's highest filled level, 2.401 eV, is taken away. The shares are from VASP's projections on the atoms.

| Band | Level (eV) | Filling | Atoms spanned | Largest shares |
|---|---|---|---|---|
| 360 | 0.13 | 1.00 | 21.7 | Se86 9%, Se102 9%, Se50 8% |
| 361 | 0.71 | 0.00 | 4.1 | Ti27 44%, Ti26 17%, Ti30 9% |
| 362 | 0.84 | 0.00 | 3.3 | Ti27 44%, Ti26 32%, Se35 4% |

VASP's potentials at the atoms were these, in eV.

```
       1 -90.1646       2 -90.1123       3 -90.2030       4 -90.0236       5 -90.4408
       6 -90.9142       7 -90.2461       8 -90.1198       9 -90.6465      10 -89.9895
      11 -90.1739      12 -90.2625      13 -90.1816      14 -90.1061      15 -90.1649
      16 -90.0540      17 -90.3402      18 -90.5622      19 -90.3113      20 -90.1553
      21 -90.3165      22 -89.9847      23 -90.1974      24 -90.3421      25 -91.3435
      26 -60.1572      27 -60.2861      28 -59.7303      29 -59.8149      30 -60.0771
      31 -59.7931      32 -59.7539      33 -59.7646      34 -60.1244      35 -59.4418
      36 -60.3566      37 -59.1495      38 -59.8454      39 -59.1763      40 -59.1781
      41 -59.4708      42 -59.6000      43 -59.4861      44 -59.7646      45 -59.3621
      46 -60.0329      47 -59.8133      48 -59.4269      49 -59.3567      50 -58.5631
      51 -59.0670      52 -59.1849      53 -59.0365      54 -59.2816      55 -59.2023
      56 -59.3230      57 -59.5152      58 -59.2089      59 -59.6930      60 -59.2004
      61 -59.5641      62 -59.4497      63 -59.2190      64 -58.9137      65 -59.1859
      66 -59.1238      67 -59.3505      68 -58.6037      69 -59.0982      70 -59.3603
      71 -59.4049      72 -59.4312      73 -59.1531      74 -60.5071      75 -59.1943
      76 -59.1840      77 -59.4885      78 -59.4411      79 -59.6113      80 -59.5791
      81 -59.3050      82 -59.1979      83 -59.5304      84 -59.3958      85 -59.4078
      86 -58.5679      87 -59.0836      88 -59.1211      89 -59.0151      90 -59.5060
      91 -59.2541      92 -59.3673      93 -59.2675      94 -59.2642      95 -59.7390
      96 -59.2054      97 -59.4827      98 -59.3903      99 -59.2021     100 -58.7087
     101 -59.4625     102 -59.1007     103 -59.3687     104 -58.6984     105 -59.0946
     106-100.6722     107-100.4604     108-100.5063     109-100.2662     110-100.4646
     111-100.4472     112-100.8133     113-100.2430
```

The point-charge model gives +1.606 eV for the images. Beyond 6.14 Å the 74 far atoms' potentials differ from the model's by −0.003 V, with a scatter of 0.073 V. So E_corr = 1.606 − (+4)(−0.003) = +1.620 eV.

E_defect − E_perfect = −1868.3522 − (−1848.8366) = −19.516 eV.

With the second sampling of k the same atoms gave this.

```
   1 F= -.18684131E+04 E0= -.18684131E+04  d E =-.360019E-14
```

There the difference is −1868.4131 − (−1848.9131) = −19.500 eV. The error bar is √(0.016² + 0.293² + 0.001²), which is rounded to 0.30 eV.

Against the pure elements, with E_F = 0, E_f = −19.516 + (1.620) − (−8.702) + (+4)(2.317) = 0.07 ± 0.30 eV. It becomes 0.07 − (−1.44) = 1.52 eV when Se-rich and 0.07 − (0.06) = 0.01 eV when Se-poor.

##### Charge +3

VASP printed this energy after each step of the relaxation, in eV, and then these last iterations.

```
   1 F= -.18647616E+04 E0= -.18647599E+04  d E =-.333856E-02  mag=     0.9826
   1 F= -.18650082E+04 E0= -.18650082E+04  d E =-.186501E+04  mag=     1.0007
   2 F= -.18652793E+04 E0= -.18652793E+04  d E =-.186528E+04  mag=     1.0000
   3 F= -.18653159E+04 E0= -.18653159E+04  d E =-.186532E+04  mag=     0.9999
   4 F= -.18653717E+04 E0= -.18653717E+04  d E =-.186537E+04  mag=     1.0003
   5 F= -.18653805E+04 E0= -.18653805E+04  d E =-.186538E+04  mag=     1.0001
   6 F= -.18653981E+04 E0= -.18653981E+04  d E =-.186540E+04  mag=     1.0001
   7 F= -.18654023E+04 E0= -.18654023E+04  d E =-.186540E+04  mag=     1.0002
   8 F= -.18654080E+04 E0= -.18654080E+04  d E =-.186541E+04  mag=     1.0001
   9 F= -.18654090E+04 E0= -.18654090E+04  d E =-.186541E+04  mag=     1.0000
  10 F= -.18654115E+04 E0= -.18654115E+04  d E =-.186541E+04  mag=     1.0000
   1 F= -.18654118E+04 E0= -.18654118E+04  d E =-.346466E-39  mag=     1.0000

       N       E                     dE             d eps       ncg     rms          rms(c)
...
DAV:   3    -0.186543950469E+04    0.32484E-01   -0.43714E-01  2008   0.155E+00    0.138E+00
DAV:   4    -0.186541439406E+04    0.25111E-01   -0.26514E-01  2040   0.106E+00    0.610E-01
DAV:   5    -0.186541266052E+04    0.17335E-02   -0.52595E-02  1888   0.459E-01    0.346E-01
DAV:   6    -0.186541222233E+04    0.43819E-03   -0.16481E-02  1904   0.263E-01    0.251E-01
DAV:   7    -0.186541179568E+04    0.42664E-03   -0.44889E-03  1784   0.160E-01    0.121E-01
DAV:   8    -0.186541178805E+04    0.76289E-05   -0.15399E-03  1528   0.826E-02
   1 F= -.18654118E+04 E0= -.18654118E+04  d E =-.346466E-39  mag=     1.0000

  free  energy   TOTEN  =     -1865.41178805 eV
  energy  without entropy=    -1865.41178805  energy(sigma->0) =    -1865.41178805
```

It has 1 electron more than the nominal charges would give. It started from PET-MAD's structure, with the bonds round one or two ions bent to hold the extra charge, slightly shaken. In 12 steps F fell by 0.65 eV, E0 ended at −1865.4118 eV, and the largest force ended at 0.027 eV/Å. The cell's moment is 1.00 μB. The relaxation and the second sampling of k took 61 min of wall time on 16 CPU cores.

Its atoms are Si 1 to 25, Ti 26 to 33, Se 34 to 105 and Pb 106 to 113. These are the relaxed atoms nearest to the defect, and any others that moved far or hold much spin, with the moments that VASP found in their spheres.

| Atom | From the defect (Å) | Offset x, y, z (Å) | Moved (Å) | Moment (μB) |
|---|---|---|---|---|
| Si25 (the defect's) | 0.00 | 0.00 0.00 0.00 |  | 0.12 |
| Se74 | 2.39 | −2.06 0.70 −1.00 | 0.19 | 0.00 |
| Se36 | 2.46 | 0.75 2.32 0.30 | 0.49 | 0.02 |
| Se34 | 2.47 | 1.04 −0.24 −2.23 | 0.22 | 0.06 |
| Se46 | 2.56 | −1.23 −0.76 2.11 | 0.16 | 0.12 |
| Si6 | 3.16 | −1.57 2.74 0.00 | 0.15 | 0.00 |
| Pb108 | 3.29 | 2.82 −1.54 0.71 | 0.22 | 0.01 |
| Se65 | 3.43 | −1.62 −2.80 −1.13 | 0.04 | 0.00 |
| Ti27 | 3.62 | 2.04 2.17 −2.07 | 0.09 | 0.17 |
| Ti26 | 3.77 | −0.75 0.92 −3.58 | 0.08 | 0.07 |
| Se79 | 4.14 | −2.26 2.71 2.15 | 0.09 | 0.00 |
| Se38 | 4.24 | 4.02 0.79 −1.07 | 0.08 | 0.00 |
| Si9 | 4.24 | −0.56 −2.71 3.22 | 0.11 | 0.00 |
| Pb112 | 4.25 | −3.86 −1.61 0.74 | 0.40 | 0.00 |

These pairs are much closer than any of their kind in the perfect crystal: Pb–Si at 3.29 Å.

VASP's levels round the last filled one were these, in eV.

```
 spin component 1
 k-point     1 :       0.2300    0.2700   -0.2500
  band No.  band energies     occupation
    356       2.3339      1.00000
    357       2.3644      1.00000
    358       2.4096      1.00000
    359       2.4358      1.00000
    360       2.4951      1.00000
    361       2.6164      1.00000
    362       3.2935      0.00000
    363       3.3756      0.00000
    364       3.4342      0.00000
    365       3.5097      0.00000
    366       3.5297      0.00000
    367       3.5923      0.00000
 spin component 2
 k-point     1 :       0.2300    0.2700   -0.2500
  band No.  band energies     occupation
    355       2.3045      1.00000
    356       2.3370      1.00000
    357       2.3710      1.00000
    358       2.4133      1.00000
    359       2.4391      1.00000
    360       2.5081      1.00000
    361       3.0002      0.00000
    362       3.3559      0.00000
    363       3.4323      0.00000
    364       3.5152      0.00000
    365       3.5407      0.00000
    366       3.5857      0.00000
```

The mean potential at the atoms differs from the perfect cell's so that −0.051 eV is added to each, and the perfect cell's highest filled level, 2.401 eV, is taken away. The shares are from VASP's projections on the atoms.

| Spin | Band | Level (eV) | Filling | Atoms spanned | Largest shares |
|---|---|---|---|---|---|
| up | 361 | 0.16 | 1.00 | 17.5 | Ti27 13%, Se46 11%, Si25 11% |
| up | 362 | 0.84 | 0.00 | 3.2 | Ti27 39%, Ti26 39%, Se35 4% |
| down | 360 | 0.06 | 1.00 | 25.6 | Se66 8%, Se50 8%, Se102 7% |
| down | 361 | 0.55 | 0.00 | 11 | Ti27 16%, Ti26 14%, Se46 14% |

VASP's potentials at the atoms were these, in eV.

```
       1 -90.1941       2 -90.1409       3 -90.2083       4 -90.0413       5 -90.4005
       6 -90.7829       7 -90.2669       8 -90.1716       9 -90.4989      10 -90.0467
      11 -90.2365      12 -90.3106      13 -90.2147      14 -90.1480      15 -90.1634
      16 -90.0770      17 -90.3518      18 -90.4727      19 -90.2864      20 -90.1934
      21 -90.2438      22 -90.0385      23 -90.2604      24 -90.3593      25 -90.8559
      26 -60.0490      27 -60.0106      28 -59.7852      29 -59.8549      30 -60.0542
      31 -59.7365      32 -59.7964      33 -59.8272      34 -59.8430      35 -59.3800
      36 -60.1664      37 -59.1848      38 -59.6938      39 -59.2031      40 -59.2107
      41 -59.4601      42 -59.5233      43 -59.4532      44 -59.6316      45 -59.3495
      46 -59.7878      47 -59.5755      48 -59.4099      49 -59.3733      50 -58.6118
      51 -59.0954      52 -59.2361      53 -59.0893      54 -59.3350      55 -59.2294
      56 -59.3574      57 -59.4002      58 -59.2347      59 -59.6500      60 -59.2375
      61 -59.4986      62 -59.4884      63 -59.2772      64 -58.9046      65 -59.3161
      66 -59.1819      67 -59.4013      68 -58.6154      69 -59.1418      70 -59.2938
      71 -59.3776      72 -59.3737      73 -59.1968      74 -60.2951      75 -59.2085
      76 -59.2227      77 -59.5176      78 -59.4125      79 -59.5514      80 -59.5516
      81 -59.3291      82 -59.0534      83 -59.4678      84 -59.4021      85 -59.4293
      86 -58.6153      87 -59.1083      88 -59.1895      89 -59.0739      90 -59.4739
      91 -59.2686      92 -59.3960      93 -59.2354      94 -59.2641      95 -59.6588
      96 -59.2434      97 -59.4520      98 -59.4380      99 -59.2656     100 -58.7013
     101 -59.4673     102 -59.1616     103 -59.4114     104 -58.7035     105 -59.1369
     106-100.6014     107-100.4552     108-100.5048     109-100.3275     110-100.4633
     111-100.4543     112-100.7658     113-100.3057
```

The point-charge model gives +0.904 eV for the images. Beyond 6.14 Å the 74 far atoms' potentials differ from the model's by −0.018 V, with a scatter of 0.060 V. So E_corr = 0.904 − (+3)(−0.018) = +0.957 eV.

E_defect − E_perfect = −1865.4118 − (−1848.8366) = −16.575 eV.

With the second sampling of k the same atoms gave this.

```
   1 F= -.18654931E+04 E0= -.18654931E+04  d E =-.324114E-23  mag=     1.0000
```

There the difference is −1865.4931 − (−1848.9131) = −16.580 eV. The error bar is √(0.005² + 0.180² + 0.001²), which is rounded to 0.18 eV.

Against the pure elements, with E_F = 0, E_f = −16.575 + (0.957) − (−8.702) + (+3)(2.317) = 0.03 ± 0.18 eV. It becomes 0.03 − (−1.44) = 1.48 eV when Se-rich and 0.03 − (0.06) = −0.03 eV when Se-poor.

##### Charge +2

VASP printed this energy after each step of the relaxation, in eV, and then these last iterations.

```
   1 F= -.18618486E+04 E0= -.18618486E+04  d E =-.286502E-11  mag=    -0.0001
   1 F= -.18624262E+04 E0= -.18624262E+04  d E =-.511662E-11  mag=     0.0001
   1 F= -.18625646E+04 E0= -.18625646E+04  d E =-.521483E-36  mag=    -0.0000
   1 F= -.18625936E+04 E0= -.18625936E+04  d E =-.262545E-12  mag=    -0.0000
   1 F= -.18626241E+04 E0= -.18626241E+04  d E =-.401914E-13  mag=    -0.0000
   1 F= -.18626333E+04 E0= -.18626333E+04  d E =-.993466E-41  mag=     0.0000
   1 F= -.18626444E+04 E0= -.18626444E+04  d E =-.227089E-11  mag=    -0.0000
   1 F= -.18626485E+04 E0= -.18626485E+04  d E =-.472376E-44  mag=     0.0000
   1 F= -.18626594E+04 E0= -.18626594E+04  d E =-.181948E-11  mag=     0.0000
   1 F= -.18626679E+04 E0= -.18626679E+04  d E =-.272148E-17  mag=     0.0000
   1 F= -.18626754E+04 E0= -.18626754E+04  d E =-.216890E-24  mag=     0.0000
   1 F= -.18626804E+04 E0= -.18626804E+04  d E =-.271590E-35  mag=     0.0000
   1 F= -.18626848E+04 E0= -.18626848E+04  d E =-.213753E-34  mag=     0.0000
   1 F= -.18626873E+04 E0= -.18626873E+04  d E =-.502824E-38  mag=     0.0000
   1 F= -.18626912E+04 E0= -.18626912E+04  d E =-.137081E-11  mag=     0.0000
   1 F= -.18626978E+04 E0= -.18626978E+04  d E =-.364236E-41  mag=    -0.0000
   1 F= -.18627124E+04 E0= -.18627124E+04  d E =-.301738E-13  mag=     0.0000
   1 F= -.18627281E+04 E0= -.18627281E+04  d E =-.152752E-14  mag=     0.0000
   1 F= -.18627573E+04 E0= -.18627573E+04  d E =-.557589E-44  mag=     0.0000
   1 F= -.18628376E+04 E0= -.18628376E+04  d E =-.531895E-15  mag=    -0.0000
   1 F= -.18627888E+04 E0= -.18627888E+04  d E =-.368349E-18  mag=     0.0000
   1 F= -.18630077E+04 E0= -.18630077E+04  d E =-.222701E-37  mag=     0.0000
   1 F= -.18629841E+04 E0= -.18629841E+04  d E =-.407612E-20  mag=    -0.0000
   1 F= -.18630603E+04 E0= -.18630603E+04  d E =-.359536E-44  mag=    -0.0000
   1 F= -.18630611E+04 E0= -.18630611E+04  d E =-.774125E-14  mag=    -0.0000
   1 F= -.18630841E+04 E0= -.18630841E+04  d E =-.273017E-48  mag=    -0.0000
   1 F= -.18630849E+04 E0= -.18630849E+04  d E =-.946750E-43  mag=     0.0000
   1 F= -.18630952E+04 E0= -.18630952E+04  d E =-.681697E-43  mag=     0.0000
   1 F= -.18630979E+04 E0= -.18630979E+04  d E =-.101669E-43  mag=    -0.0000

       N       E                     dE             d eps       ncg     rms          rms(c)
...
DAV:   7    -0.186310176208E+04    0.93712E-02   -0.74519E-02  1920   0.606E-01    0.384E-01
DAV:   8    -0.186309978475E+04    0.19773E-02   -0.27836E-02  1952   0.351E-01    0.314E-01
DAV:   9    -0.186309903639E+04    0.74836E-03   -0.13695E-02  1872   0.262E-01    0.273E-01
DAV:  10    -0.186309818479E+04    0.85160E-03   -0.50629E-03  1728   0.162E-01    0.146E-01
DAV:  11    -0.186309800554E+04    0.17925E-03   -0.26634E-03  1616   0.107E-01    0.842E-02
DAV:  12    -0.186309793635E+04    0.69187E-04   -0.14909E-03  1472   0.847E-02
   1 F= -.18630979E+04 E0= -.18630979E+04  d E =-.101669E-43  mag=    -0.0000

  free  energy   TOTEN  =     -1863.09793635 eV
  energy  without entropy=    -1863.09793635  energy(sigma->0) =    -1863.09793635
```

It has 2 electrons more than the nominal charges would give. It started from PET-MAD's structure, with the bonds round one or two ions bent to hold the extra charge, slightly shaken. In 29 steps F fell by 1.25 eV, E0 ended at −1863.0979 eV, and the largest force ended at 0.103 eV/Å. The cell's moment is 0.00 μB. The relaxation and the second sampling of k took 384 min of wall time on 16 CPU cores.

Its atoms are Si 1 to 25, Ti 26 to 33, Se 34 to 105 and Pb 106 to 113. These are the relaxed atoms nearest to the defect, and any others that moved far or hold much spin, with the moments that VASP found in their spheres.

| Atom | From the defect (Å) | Offset x, y, z (Å) | Moved (Å) | Moment (μB) |
|---|---|---|---|---|
| Si25 (the defect's) | 0.00 | 0.00 0.00 0.00 |  | 0.00 |
| Se46 | 2.36 | −1.18 0.00 2.05 | 0.65 | 0.00 |
| Se65 | 2.44 | −0.77 −1.89 −1.33 | 0.28 | 0.00 |
| Se74 | 2.44 | −1.41 1.60 −1.18 | 0.22 | 0.00 |
| Se34 | 3.19 | 1.71 0.80 −2.56 | 0.16 | 0.00 |
| Pb108 | 3.23 | 3.14 −0.68 0.32 | 0.19 | 0.00 |
| Si12 | 3.57 | 0.21 −3.56 −0.08 | 0.15 | 0.00 |
| Si9 | 3.59 | −0.25 −1.86 3.06 | 0.14 | 0.00 |
| Si6 | 3.71 | −0.81 3.61 −0.20 | 0.12 | 0.00 |
| Se36 | 3.86 | 1.45 3.58 0.02 | 0.11 | 0.00 |
| Se59 | 4.09 | 1.94 −1.19 3.40 | 0.21 | 0.00 |
| Pb112 | 4.13 | −4.08 −0.11 0.61 | 1.24 | 0.00 |
| Ti26 | 4.24 | −0.05 1.81 −3.84 | 0.12 | 0.00 |
| Se54 | 4.34 | 2.46 −3.57 0.21 | 0.18 | 0.00 |
| Se90 | 4.87 | −3.81 −3.03 0.04 | 0.45 | 0.00 |

These pairs are much closer than any of their kind in the perfect crystal: Pb–Si at 3.23 Å.

VASP's levels round the last filled one were these, in eV. The second spin's were the same.

```
 spin component 1
 k-point     1 :       0.2300    0.2700   -0.2500
  band No.  band energies     occupation
    356       2.3096      1.00000
    357       2.3619      1.00000
    358       2.3786      1.00000
    359       2.3952      1.00000
    360       2.4498      1.00000
    361       2.5217      1.00000
    362       3.3972      0.00000
    363       3.4707      0.00000
    364       3.4988      0.00000
    365       3.5355      0.00000
    366       3.6247      0.00000
    367       3.6796      0.00000
```

The mean potential at the atoms differs from the perfect cell's so that −0.060 eV is added to each, and the perfect cell's highest filled level, 2.401 eV, is taken away. The shares are from VASP's projections on the atoms.

| Band | Level (eV) | Filling | Atoms spanned | Largest shares |
|---|---|---|---|---|
| 361 | 0.06 | 1.00 | 28.9 | Si25 11%, Se46 9%, Se65 4% |
| 362 | 0.94 | 0.00 | 3.1 | Ti30 48%, Ti31 29% |

VASP's potentials at the atoms were these, in eV.

```
       1 -90.2280       2 -90.1732       3 -90.1449       4 -90.0748       5 -90.3314
       6 -90.4732       7 -90.3459       8 -90.2466       9 -90.5056      10 -90.1125
      11 -90.2986      12 -90.3792      13 -90.2530      14 -90.2116      15 -90.1497
      16 -90.0862      17 -90.3130      18 -90.3868      19 -90.3176      20 -90.2694
      21 -90.2939      22 -90.0959      23 -90.3170      24 -90.3908      25 -90.0139
      26 -59.8203      27 -59.8328      28 -59.7887      29 -59.8322      30 -60.0416
      31 -59.7774      32 -59.8325      33 -59.8559      34 -59.2191      35 -59.2256
      36 -59.3643      37 -59.2197      38 -59.5760      39 -59.1979      40 -59.2393
      41 -59.4833      42 -59.3677      43 -59.3963      44 -59.4924      45 -59.3331
      46 -59.5952      47 -59.3118      48 -59.3870      49 -59.4228      50 -58.6684
      51 -59.1429      52 -59.2113      53 -59.1382      54 -59.4317      55 -59.2985
      56 -59.3950      57 -59.4013      58 -59.3036      59 -59.6989      60 -59.2550
      61 -59.5154      62 -59.5081      63 -59.3382      64 -58.7122      65 -59.7757
      66 -59.2137      67 -59.4381      68 -58.6396      69 -59.1912      70 -59.2723
      71 -59.3637      72 -59.3635      73 -59.2524      74 -60.1078      75 -59.2120
      76 -59.2930      77 -59.5187      78 -59.3556      79 -59.4284      80 -59.4263
      81 -59.3324      82 -59.2659      83 -59.3322      84 -59.3313      85 -59.4498
      86 -58.6655      87 -59.1329      88 -59.3023      89 -59.1211      90 -59.5290
      91 -59.3221      92 -59.4452      93 -59.3116      94 -59.3223      95 -59.5728
      96 -59.2928      97 -59.4822      98 -59.5130      99 -59.3245     100 -58.7346
     101 -59.3835     102 -59.2358     103 -59.4800     104 -58.6721     105 -59.2056
     106-100.4218     107-100.4347     108-100.5098     109-100.3593     110-100.4577
     111-100.4361     112-100.8768     113-100.3890
```

The point-charge model gives +0.402 eV for the images. Beyond 6.14 Å the 75 far atoms' potentials differ from the model's by −0.034 V, with a scatter of 0.044 V. So E_corr = 0.402 − (+2)(−0.034) = +0.469 eV.

E_defect − E_perfect = −1863.0979 − (−1848.8366) = −14.261 eV.

With the second sampling of k the same atoms gave this.

```
   1 F= -.18631601E+04 E0= -.18631601E+04  d E =-.122955E-28  mag=     0.0000
```

There the difference is −1863.1601 − (−1848.9131) = −14.247 eV. The error bar is √(0.014² + 0.088² + 0.014²), which is rounded to 0.09 eV.

Against the pure elements, with E_F = 0, E_f = −14.261 + (0.469) − (−8.702) + (+2)(2.317) = −0.46 ± 0.09 eV. It becomes −0.46 − (−1.44) = 0.99 eV when Se-rich and −0.46 − (0.06) = −0.52 eV when Se-poor.

##### Its transition levels

Of these states, that at +2 is lowest for every Fermi level in the gap.

#### The Si-on-Ti antisite, on site Ti1

##### Charge +2, started with one Pb oxidised by two

VASP printed this energy after each step of the relaxation, in eV, and then these last iterations.

```
   1 F= -.18410956E+04 E0= -.18410948E+04  d E =-.169339E-02
   1 F= -.18440043E+04 E0= -.18439983E+04  d E =-.184400E+04
   2 F= -.18455510E+04 E0= -.18455441E+04  d E =-.184555E+04
   3 F= -.18463531E+04 E0= -.18463441E+04  d E =-.184635E+04
   4 F= -.18467170E+04 E0= -.18467073E+04  d E =-.184672E+04
   5 F= -.18467884E+04 E0= -.18467837E+04  d E =-.184679E+04
   6 F= -.18468661E+04 E0= -.18468659E+04  d E =-.184687E+04
   7 F= -.18469173E+04 E0= -.18469173E+04  d E =-.184692E+04
   8 F= -.18470657E+04 E0= -.18470657E+04  d E =-.184707E+04
   9 F= -.18472216E+04 E0= -.18472216E+04  d E =-.184722E+04
  10 F= -.18473572E+04 E0= -.18473572E+04  d E =-.184736E+04
  11 F= -.18474312E+04 E0= -.18474312E+04  d E =-.184743E+04
  12 F= -.18474231E+04 E0= -.18474231E+04  d E =-.184742E+04
  13 F= -.18475945E+04 E0= -.18475945E+04  d E =-.184759E+04
  14 F= -.18476397E+04 E0= -.18476397E+04  d E =-.184764E+04
  15 F= -.18476853E+04 E0= -.18476853E+04  d E =-.184769E+04
  16 F= -.18476920E+04 E0= -.18476920E+04  d E =-.184769E+04
  17 F= -.18477113E+04 E0= -.18477113E+04  d E =-.184771E+04
  18 F= -.18477198E+04 E0= -.18477198E+04  d E =-.184772E+04
  19 F= -.18477392E+04 E0= -.18477392E+04  d E =-.184774E+04
  20 F= -.18477788E+04 E0= -.18477788E+04  d E =-.184778E+04
  21 F= -.18478135E+04 E0= -.18478135E+04  d E =-.184781E+04
  22 F= -.18478486E+04 E0= -.18478486E+04  d E =-.184785E+04
  23 F= -.18478291E+04 E0= -.18478291E+04  d E =-.184783E+04
  24 F= -.18476534E+04 E0= -.18476534E+04  d E =-.184765E+04
  25 F= -.18478835E+04 E0= -.18478835E+04  d E =-.184788E+04
  26 F= -.18478862E+04 E0= -.18478862E+04  d E =-.184789E+04
  27 F= -.18478940E+04 E0= -.18478940E+04  d E =-.184789E+04
  28 F= -.18478954E+04 E0= -.18478954E+04  d E =-.184790E+04
  29 F= -.18478983E+04 E0= -.18478983E+04  d E =-.184790E+04
   1 F= -.18478985E+04 E0= -.18478985E+04  d E =-.778211E-44

       N       E                     dE             d eps       ncg     rms          rms(c)
...
DAV:   3    -0.184790596037E+04    0.49917E-01   -0.27556E-01   928   0.123E+00    0.853E-01
DAV:   4    -0.184790146112E+04    0.44993E-02   -0.16434E-01   984   0.847E-01    0.554E-01
DAV:   5    -0.184789903915E+04    0.24220E-02   -0.44049E-02   944   0.442E-01    0.305E-01
DAV:   6    -0.184789889142E+04    0.14773E-03   -0.98912E-03   920   0.232E-01    0.230E-01
DAV:   7    -0.184789859581E+04    0.29561E-03   -0.40536E-03   896   0.133E-01    0.109E-01
DAV:   8    -0.184789854511E+04    0.50700E-04   -0.68799E-04   512   0.676E-02
   1 F= -.18478985E+04 E0= -.18478985E+04  d E =-.778211E-44

  free  energy   TOTEN  =     -1847.89854511 eV
  energy  without entropy=    -1847.89854511  energy(sigma->0) =    -1847.89854511
```

It has 2 holes more than the nominal charges would give. It started from the atoms of charge 0, with that cation's neighbours drawn in. In 31 steps F fell by 6.80 eV, E0 ended at −1847.8985 eV, and the largest force ended at 0.037 eV/Å. Its electrons are even in number, and this run had no unpaired spins. The relaxation and the second sampling of k took 48 min of wall time on 16 CPU cores.

Its atoms are Si 1 to 25, Ti 26 to 32, Se 33 to 104 and Pb 105 to 112. These are the relaxed atoms nearest to the defect, and any others that moved far.

| Atom | From the defect (Å) | Offset x, y, z (Å) | Moved (Å) |
|---|---|---|---|
| Si13 (the defect's) | 0.00 | 0.00 0.00 0.00 | 0.66 |
| Se33 | 2.22 | 1.47 −0.23 1.64 | 0.48 |
| Se83 | 2.33 | −1.49 −1.76 −0.31 | 0.29 |
| Se41 | 2.33 | 1.21 0.01 −1.99 | 0.30 |
| Se79 | 2.36 | −1.69 1.63 −0.18 | 0.51 |
| Si18 | 3.02 | −2.63 −0.07 −1.48 | 0.18 |
| Se73 | 3.66 | −1.54 0.16 3.32 | 0.38 |
| Si5 | 3.79 | 3.49 −0.01 −1.47 | 0.15 |
| Ti26 | 3.85 | 2.63 2.05 1.93 | 0.40 |
| Pb106 | 3.87 | 0.45 −3.03 −2.36 | 0.39 |
| Se34 | 4.06 | 1.33 3.71 0.95 | 1.15 |
| Se80 | 4.14 | −1.97 0.33 −3.63 | 0.10 |
| Ti30 | 4.33 | −3.35 1.54 2.26 | 0.29 |
| Se43 | 4.54 | 4.13 1.84 −0.33 | 0.13 |
| Se49 | 4.94 | −0.26 4.28 −2.46 | 0.74 |
| Pb108 | 5.35 | 2.72 4.34 −1.56 | 0.87 |
| Se65 | 5.68 | −1.15 5.54 −0.53 | 1.22 |
| Si24 | 7.52 | −2.18 −7.05 −1.48 | 0.42 |
| Se87 | 7.63 | −2.88 6.88 1.61 | 0.35 |
| Se95 | 8.30 | −4.42 −6.81 −1.76 | 0.52 |

These pairs are much closer than any of their kind in the perfect crystal: Se–Se at 2.47 Å.

VASP's levels round the last filled one were these, in eV.

```
 k-point     1 :       0.2300    0.2700   -0.2500
  band No.  band energies     occupation
    351       2.2337      2.00000
    352       2.2643      2.00000
    353       2.2848      2.00000
    354       2.3062      2.00000
    355       2.3483      2.00000
    356       2.4528      2.00000
    357       3.2535      0.00000
    358       3.3473      0.00000
    359       3.4633      0.00000
    360       3.5251      0.00000
    361       3.5985      0.00000
    362       3.7032      0.00000
```

The mean potential at the atoms differs from the perfect cell's so that +0.018 eV is added to each, and the perfect cell's highest filled level, 2.401 eV, is taken away. The shares are from VASP's projections on the atoms.

| Band | Level (eV) | Filling | Atoms spanned | Largest shares |
|---|---|---|---|---|
| 356 | 0.07 | 1.00 | 9.5 | Se63 29%, Se46 9%, Se33 7% |
| 357 | 0.87 | 0.00 | 5.4 | Ti31 26%, Ti32 23%, Ti28 20% |

VASP's potentials at the atoms were these, in eV.

```
       1 -90.3080       2 -90.3407       3 -90.0882       4 -90.2505       5 -90.5443
       6 -90.2586       7 -90.2942       8 -90.4197       9 -90.1245      10 -90.6256
      11 -90.5941      12 -90.4849      13 -90.6769      14 -90.2534      15 -90.2446
      16 -90.0962      17 -90.2518      18 -90.6632      19 -90.2498      20 -90.2721
      21 -90.4130      22 -90.1893      23 -90.2950      24 -90.5399      25 -90.4132
      26 -59.6270      27 -59.8470      28 -60.0570      29 -59.9055      30 -59.8804
      31 -60.0373      32 -60.0768      33 -59.2161      34 -58.8027      35 -59.2573
      36 -59.3907      37 -59.3970      38 -59.2079      39 -59.3291      40 -59.5010
      41 -59.9511      42 -59.3179      43 -59.4994      44 -59.5142      45 -58.6844
      46 -59.2304      47 -59.4299      48 -59.6963      49 -60.2653      50 -59.2388
      51 -59.3312      52 -59.4446      53 -59.3880      54 -59.4382      55 -59.6476
      56 -59.2135      57 -59.3664      58 -59.4543      59 -59.6290      60 -59.4201
      61 -59.6424      62 -59.6960      63 -58.5913      64 -59.4219      65 -60.3538
      66 -59.6183      67 -58.8465      68 -59.6191      69 -59.1419      70 -59.2234
      71 -59.3099      72 -59.2820      73 -59.2545      74 -59.2196      75 -59.2785
      76 -59.4576      77 -59.4347      78 -59.3052      79 -60.0185      80 -59.5614
      81 -58.7874      82 -59.3278      83 -59.9731      84 -59.5393      85 -59.0002
      86 -59.2933      87 -59.4072      88 -59.3531      89 -59.3751      90 -59.3665
      91 -59.5974      92 -59.2222      93 -59.3411      94 -59.5155      95 -59.4083
      96 -59.4217      97 -59.6945      98 -59.5571      99 -58.7100     100 -59.4713
     101 -59.5110     102 -59.7723     103 -58.8504     104 -59.4008     105-100.3746
     106-100.7587     107-100.4951     108-100.6995     109-100.4731     110-100.5839
     111-100.3980     112-100.5159
```

The point-charge model gives +0.402 eV for the images. Beyond 6.14 Å the 76 far atoms' potentials differ from the model's by +0.062 V, with a scatter of 0.116 V. So E_corr = 0.402 − (+2)(0.062) = +0.277 eV.

E_defect − E_perfect = −1847.8985 − (−1848.8366) = 0.938 eV.

With the second sampling of k the same atoms gave this.

```
   1 F= -.18479792E+04 E0= -.18479792E+04  d E =-.622912E-38
```

There the difference is −1847.9792 − (−1848.9131) = 0.934 eV. The error bar is √(0.004² + 0.232² + 0.001²), which is rounded to 0.23 eV.

Against the pure elements, with E_F = 0, E_f = 0.938 + (0.277) + (−12.697) − (−8.702) + (+2)(2.317) = 1.85 ± 0.23 eV. It becomes 1.85 + (−3.85) − (−1.44) = −0.55 eV when Se-rich and 1.85 + (−2.35) − (0.06) = −0.55 eV when Se-poor.

##### Charge 0

VASP printed this energy after each step of the relaxation, in eV, and then these last iterations.

```
   1 F= -.18418433E+04 E0= -.18418433E+04  d E =-.548899E-24
   1 F= -.18418452E+04 E0= -.18418452E+04  d E =-.184185E+04
   2 F= -.18419370E+04 E0= -.18419370E+04  d E =-.184194E+04
   3 F= -.18419286E+04 E0= -.18419286E+04  d E =-.184193E+04
   4 F= -.18419627E+04 E0= -.18419627E+04  d E =-.184196E+04
   5 F= -.18419609E+04 E0= -.18419609E+04  d E =-.184196E+04
   6 F= -.18419684E+04 E0= -.18419684E+04  d E =-.184197E+04
   7 F= -.18419686E+04 E0= -.18419686E+04  d E =-.184197E+04
   8 F= -.18419714E+04 E0= -.18419714E+04  d E =-.184197E+04
   9 F= -.18419718E+04 E0= -.18419718E+04  d E =-.184197E+04
  10 F= -.18419726E+04 E0= -.18419726E+04  d E =-.184197E+04
  11 F= -.18419737E+04 E0= -.18419737E+04  d E =-.184197E+04
  12 F= -.18419749E+04 E0= -.18419749E+04  d E =-.184197E+04
  13 F= -.18419776E+04 E0= -.18419776E+04  d E =-.184198E+04
  14 F= -.18419339E+04 E0= -.18419339E+04  d E =-.184193E+04
  15 F= -.18419863E+04 E0= -.18419863E+04  d E =-.184199E+04
  16 F= -.18420011E+04 E0= -.18420011E+04  d E =-.184200E+04
  17 F= -.18420273E+04 E0= -.18420273E+04  d E =-.184203E+04
  18 F= -.18420505E+04 E0= -.18420505E+04  d E =-.184205E+04
  19 F= -.18420582E+04 E0= -.18420582E+04  d E =-.184206E+04
  20 F= -.18420759E+04 E0= -.18420759E+04  d E =-.184208E+04
  21 F= -.18420807E+04 E0= -.18420807E+04  d E =-.184208E+04
  22 F= -.18420841E+04 E0= -.18420841E+04  d E =-.184208E+04
  23 F= -.18420854E+04 E0= -.18420854E+04  d E =-.184209E+04
   1 F= -.18420871E+04 E0= -.18420871E+04  d E =-.484369E-41

       N       E                     dE             d eps       ncg     rms          rms(c)
...
DAV:   3    -0.184210931791E+04    0.38606E-01   -0.32711E-01   936   0.135E+00    0.114E+00
DAV:   4    -0.184208856502E+04    0.20753E-01   -0.19581E-01  1008   0.948E-01    0.553E-01
DAV:   5    -0.184208740475E+04    0.11603E-02   -0.46360E-02   936   0.423E-01    0.286E-01
DAV:   6    -0.184208752779E+04   -0.12304E-03   -0.10763E-02   928   0.214E-01    0.236E-01
DAV:   7    -0.184208714793E+04    0.37986E-03   -0.29364E-03   824   0.116E-01    0.135E-01
DAV:   8    -0.184208706658E+04    0.81343E-04   -0.58591E-04   448   0.567E-02
   1 F= -.18420871E+04 E0= -.18420871E+04  d E =-.484369E-41

  free  energy   TOTEN  =     -1842.08706658 eV
  energy  without entropy=    -1842.08706658  energy(sigma->0) =    -1842.08706658
```

At this charge every ion could keep its nominal one. It started from PET-MAD's structure, slightly shaken. In 25 steps F fell by 0.24 eV, E0 ended at −1842.0871 eV, and the largest force ended at 0.028 eV/Å. Its electrons are even in number, and this run had no unpaired spins. The relaxation and the second sampling of k took 59 min of wall time on 16 CPU cores.

Its atoms are Si 1 to 25, Ti 26 to 32, Se 33 to 104 and Pb 105 to 112. These are the relaxed atoms nearest to the defect, and any others that moved far.

| Atom | From the defect (Å) | Offset x, y, z (Å) | Moved (Å) |
|---|---|---|---|
| Si13 (the defect's) | 0.00 | 0.00 0.00 0.00 | 0.66 |
| Se33 | 2.23 | 1.47 −0.37 1.63 | 0.36 |
| Se41 | 2.32 | 1.20 0.02 −1.99 | 0.27 |
| Se83 | 2.34 | −1.52 −1.75 −0.34 | 0.29 |
| Se79 | 2.37 | −1.71 1.63 −0.19 | 0.51 |
| Si18 | 3.05 | −2.66 −0.05 −1.50 | 0.16 |
| Se34 | 3.51 | 1.07 3.24 0.86 | 0.58 |
| Se73 | 3.62 | −1.54 0.20 3.27 | 0.35 |
| Ti26 | 3.75 | 2.60 1.91 1.92 | 0.24 |
| Si5 | 3.77 | 3.47 0.06 −1.47 | 0.12 |
| Pb106 | 3.87 | 0.38 −3.10 −2.29 | 0.33 |
| Se80 | 4.16 | −1.98 0.31 −3.65 | 0.09 |
| Ti30 | 4.34 | −3.39 1.55 2.22 | 0.26 |
| Se43 | 4.56 | 4.12 1.91 −0.36 | 0.11 |

VASP's levels round the last filled one were these, in eV.

```
 k-point     1 :       0.2300    0.2700   -0.2500
  band No.  band energies     occupation
    352       2.2189      2.00000
    353       2.2351      2.00000
    354       2.2864      2.00000
    355       2.3241      2.00000
    356       2.3736      2.00000
    357       2.4256      2.00000
    358       3.4132      0.00000
    359       3.4434      0.00000
    360       3.4872      0.00000
    361       3.6529      0.00000
    362       3.6725      0.00000
    363       3.7723      0.00000
```

The mean potential at the atoms differs from the perfect cell's so that −0.007 eV is added to each, and the perfect cell's highest filled level, 2.401 eV, is taken away. The shares are from VASP's projections on the atoms.

| Band | Level (eV) | Filling | Atoms spanned | Largest shares |
|---|---|---|---|---|
| 357 | 0.02 | 1.00 | 37.9 | Se51 6%, Se87 5%, Se101 5% |
| 358 | 1.00 | 0.00 | 5.8 | Ti30 26%, Ti29 22%, Ti31 16% |

E_defect − E_perfect = −1842.0871 − (−1848.8366) = 6.750 eV.

With the second sampling of k the same atoms gave this.

```
   1 F= -.18421453E+04 E0= -.18421453E+04  d E =-.494822E-33
```

There the difference is −1842.1453 − (−1848.9131) = 6.768 eV. The error bar is √(0.018² + 0.002²), which is rounded to 0.02 eV.

Against the pure elements, with E_F = 0, E_f = 6.750 + (−12.697) − (−8.702) = 2.75 ± 0.02 eV. It becomes 2.75 + (−3.85) − (−1.44) = 0.35 eV when Se-rich and 2.75 + (−2.35) − (0.06) = 0.35 eV when Se-poor.

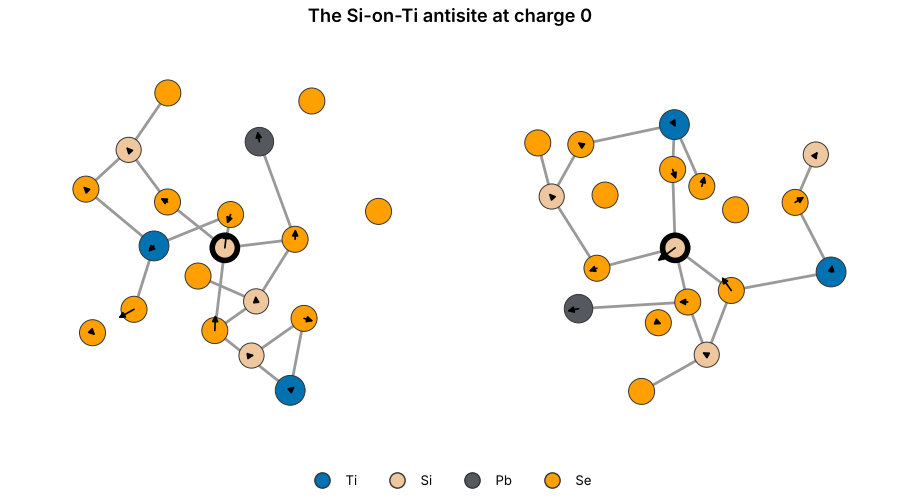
The relaxed atoms within 4.8 Å of the Si-on-Ti antisite at charge 0, in two views. The defect's own atom has a thick black ring. An arrow starts at an atom's new place and shows the move that brought it there, at true scale, where that is over 0.1 Å.

##### Charge −1

VASP printed this energy after each step of the relaxation, in eV, and then these last iterations.

```
   1 F= -.18378690E+04 E0= -.18378690E+04  d E =-.978679E-20  mag=     1.0008
   1 F= -.18381394E+04 E0= -.18381394E+04  d E =-.183814E+04  mag=    -1.0000
   2 F= -.18383659E+04 E0= -.18383659E+04  d E =-.183837E+04  mag=    -1.0019
   3 F= -.18384044E+04 E0= -.18384043E+04  d E =-.183840E+04  mag=    -0.9974
   4 F= -.18384665E+04 E0= -.18384665E+04  d E =-.183847E+04  mag=    -0.9974
   5 F= -.18384875E+04 E0= -.18384875E+04  d E =-.183849E+04  mag=    -1.0013
   6 F= -.18385130E+04 E0= -.18385129E+04  d E =-.183851E+04  mag=    -1.0003
   7 F= -.18385176E+04 E0= -.18385174E+04  d E =-.183852E+04  mag=    -0.9995
   8 F= -.18385256E+04 E0= -.18385254E+04  d E =-.183853E+04  mag=    -0.9995
   9 F= -.18385274E+04 E0= -.18385272E+04  d E =-.183853E+04  mag=    -0.9980
  10 F= -.18385321E+04 E0= -.18385320E+04  d E =-.183853E+04  mag=    -1.0002
  11 F= -.18385937E+04 E0= -.18385937E+04  d E =-.183859E+04  mag=    -1.0001
  12 F= -.18381272E+04 E0= -.18381272E+04  d E =-.183813E+04  mag=    -1.0345
  13 F= -.18386160E+04 E0= -.18386160E+04  d E =-.183862E+04  mag=    -1.0071
  14 F= -.18386337E+04 E0= -.18386337E+04  d E =-.183863E+04  mag=    -0.9973
  15 F= -.18386568E+04 E0= -.18386568E+04  d E =-.183866E+04  mag=    -0.9985
  16 F= -.18386755E+04 E0= -.18386755E+04  d E =-.183868E+04  mag=    -0.9994
  17 F= -.18386840E+04 E0= -.18386840E+04  d E =-.183868E+04  mag=    -1.0004
  18 F= -.18386892E+04 E0= -.18386892E+04  d E =-.183869E+04  mag=    -1.0010
  19 F= -.18386917E+04 E0= -.18386917E+04  d E =-.183869E+04  mag=    -0.9999
  20 F= -.18386942E+04 E0= -.18386942E+04  d E =-.183869E+04  mag=    -0.9975
  21 F= -.18386967E+04 E0= -.18386967E+04  d E =-.183870E+04  mag=    -0.9998
  22 F= -.18387023E+04 E0= -.18387023E+04  d E =-.183870E+04  mag=    -1.0008
  23 F= -.18386968E+04 E0= -.18386968E+04  d E =-.183870E+04  mag=    -0.9993
  24 F= -.18387211E+04 E0= -.18387211E+04  d E =-.183872E+04  mag=    -1.0002
  25 F= -.18387385E+04 E0= -.18387385E+04  d E =-.183874E+04  mag=    -1.0015
  26 F= -.18387504E+04 E0= -.18387504E+04  d E =-.183875E+04  mag=    -1.0018
  27 F= -.18387850E+04 E0= -.18387850E+04  d E =-.183878E+04  mag=    -0.9993
  28 F= -.18387963E+04 E0= -.18387963E+04  d E =-.183880E+04  mag=    -1.0008
  29 F= -.18388179E+04 E0= -.18388179E+04  d E =-.183882E+04  mag=    -0.9992
  30 F= -.18388177E+04 E0= -.18388177E+04  d E =-.183882E+04  mag=    -0.9998
  31 F= -.18388262E+04 E0= -.18388262E+04  d E =-.183883E+04  mag=    -1.0000
  32 F= -.18388261E+04 E0= -.18388261E+04  d E =-.183883E+04  mag=    -1.0009
  33 F= -.18388306E+04 E0= -.18388306E+04  d E =-.183883E+04  mag=    -1.0001
   1 F= -.18388311E+04 E0= -.18388311E+04  d E =-.362257E-17  mag=    -1.0000

       N       E                     dE             d eps       ncg     rms          rms(c)
...
DAV:   4    -0.183883767970E+04    0.18603E-01   -0.28810E-01  2016   0.107E+00    0.717E-01
DAV:   5    -0.183883214748E+04    0.55322E-02   -0.68733E-02  1880   0.544E-01    0.342E-01
DAV:   6    -0.183883208321E+04    0.64273E-04   -0.15731E-02  1912   0.271E-01    0.277E-01
DAV:   7    -0.183883137336E+04    0.70985E-03   -0.66471E-03  1856   0.198E-01    0.154E-01
DAV:   8    -0.183883110590E+04    0.26746E-03   -0.15442E-03  1416   0.933E-02    0.732E-02
DAV:   9    -0.183883105501E+04    0.50893E-04   -0.91602E-04  1216   0.753E-02
   1 F= -.18388311E+04 E0= -.18388311E+04  d E =-.362257E-17  mag=    -1.0000

  free  energy   TOTEN  =     -1838.83105501 eV
  energy  without entropy=    -1838.83105501  energy(sigma->0) =    -1838.83105501
```

It has 1 electron more than the nominal charges would give. It started from the perfect crystal's positions, with the bonds round one or two ions bent to hold the extra charge, slightly shaken. In 35 steps F fell by 0.96 eV, E0 ended at −1838.8311 eV, and the largest force ended at 0.037 eV/Å. The cell's moment is −1.00 μB. The relaxation and the second sampling of k took 186 min of wall time on 16 CPU cores.

Its atoms are Si 1 to 25, Ti 26 to 32, Se 33 to 104 and Pb 105 to 112. These are the relaxed atoms nearest to the defect, and any others that moved far or hold much spin, with the moments that VASP found in their spheres.

| Atom | From the defect (Å) | Offset x, y, z (Å) | Moved (Å) | Moment (μB) |
|---|---|---|---|---|
| Si13 (the defect's) | 0.00 | 0.00 0.00 0.00 | 0.65 | 0.00 |
| Se33 | 2.23 | 1.48 −0.35 1.62 | 0.38 | 0.00 |
| Se41 | 2.33 | 1.22 0.01 −1.98 | 0.27 | 0.00 |
| Se83 | 2.33 | −1.51 −1.75 −0.34 | 0.27 | 0.00 |
| Se79 | 2.36 | −1.70 1.63 −0.19 | 0.51 | 0.00 |
| Si18 | 3.05 | −2.65 −0.04 −1.50 | 0.14 | 0.00 |
| Se34 | 3.57 | 1.09 3.28 0.90 | 0.64 | 0.00 |
| Se73 | 3.61 | −1.55 0.21 3.26 | 0.34 | 0.01 |
| Ti26 | 3.77 | 2.62 1.92 1.93 | 0.26 | 0.00 |
| Si5 | 3.77 | 3.49 0.04 −1.43 | 0.14 | −0.01 |
| Pb106 | 3.84 | 0.40 −3.09 −2.25 | 0.30 | 0.00 |
| Se80 | 4.15 | −1.94 0.29 −3.65 | 0.12 | 0.00 |
| Ti30 | 4.36 | −3.48 1.48 2.17 | 0.25 | −0.45 |
| Se43 | 4.56 | 4.11 1.92 −0.36 | 0.11 | 0.01 |
| Ti29 | 6.09 | −6.04 0.49 0.60 | 0.19 | −0.54 |

VASP's levels round the last filled one were these, in eV.

```
 spin component 1
 k-point     1 :       0.2300    0.2700   -0.2500
  band No.  band energies     occupation
    352       2.2281      1.00000
    353       2.2465      1.00000
    354       2.2916      1.00000
    355       2.3377      1.00000
    356       2.3879      1.00000
    357       2.4415      1.00000
    358       3.4177      0.00000
    359       3.4657      0.00000
    360       3.6600      0.00000
    361       3.7501      0.00000
    362       3.8242      0.00000
    363       3.9008      0.00000
 spin component 2
 k-point     1 :       0.2300    0.2700   -0.2500
  band No.  band energies     occupation
    353       2.2487      1.00000
    354       2.2931      1.00000
    355       2.3378      1.00000
    356       2.3849      1.00000
    357       2.4403      1.00000
    358       3.1177      1.00000
    359       3.4131      0.00000
    360       3.4632      0.00000
    361       3.6555      0.00000
    362       3.7443      0.00000
    363       3.8196      0.00000
    364       3.8957      0.00000
```

The mean potential at the atoms differs from the perfect cell's so that −0.026 eV is added to each, and the perfect cell's highest filled level, 2.401 eV, is taken away. The shares are from VASP's projections on the atoms.

| Spin | Band | Level (eV) | Filling | Atoms spanned | Largest shares |
|---|---|---|---|---|---|
| up | 357 | 0.02 | 1.00 | 40 | Se33 7%, Se63 5%, Se73 4% |
| up | 358 | 0.99 | 0.00 | 4.7 | Ti32 31%, Ti31 29%, Ti27 12% |
| down | 358 | 0.69 | 1.00 | 2.8 | Ti29 45%, Ti30 39%, Se69 4% |
| down | 359 | 0.99 | 0.00 | 4.5 | Ti32 32%, Ti31 31%, Ti27 11% |

VASP's potentials at the atoms were these, in eV.

```
       1 -90.4374       2 -90.4609       3 -90.2365       4 -90.3511       5 -90.4664
       6 -90.1731       7 -90.3858       8 -90.4254       9 -90.2234      10 -90.2934
      11 -90.4571      12 -90.4183      13 -90.7254      14 -90.4243      15 -90.4096
      16 -90.1981      17 -90.3568      18 -90.6768      19 -90.3322      20 -90.3915
      21 -90.4110      22 -90.3072      23 -90.2906      24 -90.3443      25 -90.4104
      26 -59.5066      27 -59.8669      28 -59.8921      29 -59.2589      30 -59.0962
      31 -59.8573      32 -59.9218      33 -59.2751      34 -58.7809      35 -59.1894
      36 -59.4930      37 -59.4168      38 -59.3648      39 -59.4733      40 -59.5900
      41 -59.8841      42 -59.4346      43 -59.2802      44 -59.5613      45 -58.7400
      46 -59.2838      47 -59.3547      48 -59.7427      49 -58.8171      50 -59.3859
      51 -59.2678      52 -59.1758      53 -59.3759      54 -59.4758      55 -59.4859
      56 -59.3355      57 -59.4328      58 -59.5637      59 -59.3462      60 -59.4742
      61 -59.5513      62 -59.4997      63 -58.7186      64 -59.4102      65 -59.2818
      66 -59.5719      67 -58.9099      68 -59.4043      69 -58.7235      70 -58.9369
      71 -59.2072      72 -59.4487      73 -59.0661      74 -59.3572      75 -59.4595
      76 -59.5679      77 -59.3926      78 -59.3615      79 -60.0295      80 -59.6258
      81 -58.8883      82 -59.1438      83 -60.0276      84 -59.6355      85 -58.8238
      86 -59.4207      87 -59.2843      88 -59.2366      89 -59.3672      90 -59.4496
      91 -59.4433      92 -59.3505      93 -59.4375      94 -59.5949      95 -59.3218
      96 -59.5059      97 -59.6114      98 -59.5168      99 -58.7574     100 -59.4432
     101 -59.3827     102 -59.5891     103 -58.9424     104 -59.3973     105-100.4600
     106-100.8042     107-100.5721     108-100.3866     109-100.4372     110-100.5927
     111-100.3987     112-100.4518
```

The point-charge model gives +0.100 eV for the images. Beyond 6.14 Å the 75 far atoms' potentials differ from the model's by −0.046 V, with a scatter of 0.056 V. So E_corr = 0.100 − (−1)(−0.046) = +0.055 eV.

E_defect − E_perfect = −1838.8311 − (−1848.8366) = 10.006 eV.

With the second sampling of k the same atoms gave this.

```
   1 F= -.18389087E+04 E0= -.18389087E+04  d E =-.676596E-17  mag=    -0.9975
```

There the difference is −1838.9087 − (−1848.9131) = 10.004 eV. The error bar is √(0.001² + 0.056² + 0.001²), which is rounded to 0.06 eV.

Against the pure elements, with E_F = 0, E_f = 10.006 + (0.055) + (−12.697) − (−8.702) + (−1)(2.317) = 3.75 ± 0.06 eV. It becomes 3.75 + (−3.85) − (−1.44) = 1.34 eV when Se-rich and 3.75 + (−2.35) − (0.06) = 1.34 eV when Se-poor.

##### Charge −2

VASP printed this energy after each step of the relaxation, in eV, and then these last iterations.

```
   1 F= -.18339659E+04 E0= -.18339626E+04  d E =-.653285E-02  mag=     0.0543
   1 F= -.18347189E+04 E0= -.18347178E+04  d E =-.183472E+04  mag=     0.0768
   2 F= -.18349735E+04 E0= -.18349735E+04  d E =-.183497E+04  mag=    -1.9943
   3 F= -.18350757E+04 E0= -.18350757E+04  d E =-.183508E+04  mag=    -1.9729
   4 F= -.18351558E+04 E0= -.18351558E+04  d E =-.183516E+04  mag=    -1.9921
   5 F= -.18352029E+04 E0= -.18352029E+04  d E =-.183520E+04  mag=    -2.0110
   6 F= -.18352346E+04 E0= -.18352346E+04  d E =-.183523E+04  mag=    -2.0022
   7 F= -.18352454E+04 E0= -.18352454E+04  d E =-.183525E+04  mag=    -1.9987
   8 F= -.18352522E+04 E0= -.18352522E+04  d E =-.183525E+04  mag=    -2.0049
   9 F= -.18352564E+04 E0= -.18352564E+04  d E =-.183526E+04  mag=    -1.9958
  10 F= -.18352584E+04 E0= -.18352584E+04  d E =-.183526E+04  mag=    -1.9975
  11 F= -.18352601E+04 E0= -.18352601E+04  d E =-.183526E+04  mag=    -1.9970
   1 F= -.18352613E+04 E0= -.18352613E+04  d E =-.708292E-05  mag=    -2.0000
   1 F= -.18351581E+04 E0= -.18351581E+04  d E =-.187040E-13  mag=    -1.9725
   1 F= -.18352721E+04 E0= -.18352721E+04  d E =-.131635E-04  mag=     0.0000
   1 F= -.18352486E+04 E0= -.18352486E+04  d E =-.106263E-18  mag=     0.0032
   1 F= -.18353398E+04 E0= -.18353398E+04  d E =-.544141E-11  mag=    -0.0004
   1 F= -.18352223E+04 E0= -.18352223E+04  d E =-.119353E-11  mag=    -0.0316
   1 F= -.18353718E+04 E0= -.18353718E+04  d E =-.455466E-12  mag=    -0.0006
   1 F= -.18353774E+04 E0= -.18353774E+04  d E =-.424531E-22  mag=     0.0000
   1 F= -.18353937E+04 E0= -.18353937E+04  d E =-.109793E-20  mag=     0.0000
   1 F= -.18353979E+04 E0= -.18353979E+04  d E =-.626590E-13  mag=     0.0000
   1 F= -.18354070E+04 E0= -.18354070E+04  d E =-.120670E-22  mag=     0.0000
   1 F= -.18354073E+04 E0= -.18354073E+04  d E =-.300400E-23  mag=     0.0000
   1 F= -.18354123E+04 E0= -.18354123E+04  d E =-.353631E-23  mag=     0.0000
   1 F= -.18354157E+04 E0= -.18354157E+04  d E =-.214229E-22  mag=     0.0002
   1 F= -.18354263E+04 E0= -.18354263E+04  d E =-.271507E-22  mag=     0.0048
   1 F= -.18354304E+04 E0= -.18354304E+04  d E =-.310753E-11  mag=     0.0036
   1 F= -.18354509E+04 E0= -.18354509E+04  d E =-.678258E-11  mag=     0.0000
   1 F= -.18354552E+04 E0= -.18354552E+04  d E =-.299024E-11  mag=    -0.0095
   1 F= -.18355098E+04 E0= -.18355098E+04  d E =-.192626E-15  mag=     0.0023
   1 F= -.18355147E+04 E0= -.18355147E+04  d E =-.810943E-21  mag=    -0.0004
   1 F= -.18355388E+04 E0= -.18355388E+04  d E =-.761708E-11  mag=    -0.0002
   1 F= -.18355442E+04 E0= -.18355442E+04  d E =-.344955E-11  mag=     0.0000
   1 F= -.18355505E+04 E0= -.18355505E+04  d E =-.207890E-23  mag=    -0.0000
   1 F= -.18355538E+04 E0= -.18355538E+04  d E =-.253337E-11  mag=    -0.0000
   1 F= -.18355570E+04 E0= -.18355570E+04  d E =-.135374E-11  mag=     0.0000
   1 F= -.18355556E+04 E0= -.18355556E+04  d E =-.559267E-27  mag=     0.0000

       N       E                     dE             d eps       ncg     rms          rms(c)
...
DAV:   7    -0.183558823527E+04    0.43505E-01   -0.17496E-01  1792   0.823E-01    0.871E-01
DAV:   8    -0.183556835369E+04    0.19882E-01   -0.10336E-01  2024   0.649E-01    0.689E-01
DAV:   9    -0.183555696438E+04    0.11389E-01   -0.69904E-02  1944   0.542E-01    0.321E-01
DAV:  10    -0.183555458094E+04    0.23834E-02   -0.24368E-02  1960   0.311E-01    0.223E-01
DAV:  11    -0.183555560300E+04   -0.10221E-02   -0.12299E-02  1696   0.170E-01    0.216E-01
DAV:  12    -0.183555555655E+04    0.46446E-04   -0.19900E-03  1544   0.889E-02
   1 F= -.18355556E+04 E0= -.18355556E+04  d E =-.559267E-27  mag=     0.0000

  free  energy   TOTEN  =     -1835.55555655 eV
  energy  without entropy=    -1835.55555655  energy(sigma->0) =    -1835.55555655
```

It has 2 electrons more than the nominal charges would give. It started from the perfect crystal's positions, with the bonds round one or two ions bent to hold the extra charge, slightly shaken. In 38 steps F fell by 1.59 eV, E0 ended at −1835.5556 eV, and the largest force ended at 0.055 eV/Å. The cell's moment is 0.00 μB. The relaxation and the second sampling of k took 132 min of wall time on 16 CPU cores.

Its atoms are Si 1 to 25, Ti 26 to 32, Se 33 to 104 and Pb 105 to 112. These are the relaxed atoms nearest to the defect, and any others that moved far or hold much spin, with the moments that VASP found in their spheres.

| Atom | From the defect (Å) | Offset x, y, z (Å) | Moved (Å) | Moment (μB) |
|---|---|---|---|---|
| Si13 (the defect's) | 0.00 | 0.00 0.00 0.00 | 0.66 | 0.00 |
| Se33 | 2.23 | 1.48 −0.34 1.63 | 0.35 | 0.00 |
| Se41 | 2.32 | 1.22 0.01 −1.97 | 0.28 | 0.00 |
| Se83 | 2.34 | −1.52 −1.75 −0.34 | 0.31 | 0.00 |
| Se79 | 2.36 | −1.69 1.63 −0.18 | 0.56 | 0.00 |
| Si18 | 3.04 | −2.65 −0.04 −1.49 | 0.19 | 0.00 |
| Se34 | 3.62 | 1.10 3.32 0.92 | 0.70 | 0.00 |
| Se73 | 3.63 | −1.55 0.21 3.27 | 0.35 | −0.01 |
| Si5 | 3.77 | 3.50 0.05 −1.42 | 0.19 | 0.01 |
| Ti26 | 3.78 | 2.61 1.94 1.94 | 0.26 | 0.00 |
| Pb106 | 3.84 | 0.39 −3.11 −2.23 | 0.32 | 0.00 |
| Se80 | 4.15 | −1.95 0.30 −3.65 | 0.16 | 0.00 |
| Ti30 | 4.39 | −3.48 1.50 2.21 | 0.27 | 0.45 |
| Se43 | 4.56 | 4.12 1.93 −0.36 | 0.15 | −0.01 |
| Se70 | 5.73 | −4.98 2.74 0.73 | 0.34 | −0.04 |
| Ti29 | 6.09 | −6.04 0.51 0.62 | 0.24 | 0.53 |
| Ti32 | 6.43 | −2.70 −5.42 2.17 | 0.13 | −0.51 |
| Ti31 | 8.41 | −5.27 −6.51 0.67 | 0.09 | −0.48 |

VASP's levels round the last filled one were these, in eV.

```
 spin component 1
 k-point     1 :       0.2300    0.2700   -0.2500
  band No.  band energies     occupation
    353       2.2592      1.00000
    354       2.3027      1.00000
    355       2.3510      1.00000
    356       2.4044      1.00000
    357       2.4866      1.00000
    358       3.1306      1.00000
    359       3.5173      0.00000
    360       3.7799      0.00000
    361       3.8930      0.00000
    362       3.9719      0.00000
    363       4.0033      0.00000
    364       4.0242      0.00000
 spin component 2
 k-point     1 :       0.2300    0.2700   -0.2500
  band No.  band energies     occupation
    353       2.2536      1.00000
    354       2.3048      1.00000
    355       2.3529      1.00000
    356       2.4103      1.00000
    357       2.4783      1.00000
    358       3.1512      1.00000
    359       3.5114      0.00000
    360       3.7670      0.00000
    361       3.8877      0.00000
    362       3.9644      0.00000
    363       4.0281      0.00000
    364       4.0997      0.00000
```

The mean potential at the atoms differs from the perfect cell's so that −0.046 eV is added to each, and the perfect cell's highest filled level, 2.401 eV, is taken away. The shares are from VASP's projections on the atoms.

| Spin | Band | Level (eV) | Filling | Atoms spanned | Largest shares |
|---|---|---|---|---|---|
| up | 358 | 0.68 | 1.00 | 2.8 | Ti29 44%, Ti30 39%, Se69 4% |
| up | 359 | 1.07 | 0.00 | 2.8 | Ti27 43%, Ti28 41%, Se51 3% |
| down | 358 | 0.70 | 1.00 | 2.8 | Ti32 43%, Ti31 41%, Se88 3% |
| down | 359 | 1.06 | 0.00 | 2.8 | Ti27 43%, Ti28 41%, Se51 3% |

An extra carrier sits on Ti32, 6.4 Å away, so this state is a polaron at a distance from the defect, and a nearer ion might bind it more strongly.

VASP's potentials at the atoms were these, in eV.

```
       1 -90.4997       2 -90.5171       3 -90.2821       4 -90.3841       5 -90.5046
       6 -90.1784       7 -90.4253       8 -90.4740       9 -90.2196      10 -90.3115
      11 -90.3550      12 -90.3130      13 -90.7543      14 -90.4811      15 -90.4636
      16 -90.2449      17 -90.4058      18 -90.7185      19 -90.3485      20 -90.4219
      21 -90.4423      22 -90.3177      23 -90.3027      24 -90.3024      25 -90.3414
      26 -59.5268      27 -59.8091      28 -59.8335      29 -59.2540      30 -59.0833
      31 -59.1003      32 -59.1749      33 -59.3108      34 -58.8053      35 -59.2101
      36 -59.5530      37 -59.4216      38 -59.4149      39 -59.5395      40 -59.6267
      41 -59.9181      42 -59.4662      43 -59.2986      44 -59.5989      45 -58.7032
      46 -59.3125      47 -59.3919      48 -59.7675      49 -58.8252      50 -59.4374
      51 -59.2236      52 -59.1306      53 -59.3091      54 -59.5176      55 -59.3408
      56 -59.3562      57 -59.4750      58 -59.5838      59 -59.2755      60 -59.4368
      61 -59.4965      62 -59.4958      63 -58.7489      64 -59.2216      65 -59.2408
      66 -59.6097      67 -58.8823      68 -59.4371      69 -58.7366      70 -58.9390
      71 -59.1856      72 -59.5015      73 -59.0451      74 -59.4088      75 -59.5128
      76 -59.5860      77 -59.4156      78 -59.3973      79 -60.0552      80 -59.6767
      81 -58.8860      82 -59.1664      83 -60.0805      84 -59.6590      85 -58.8002
      86 -59.4750      87 -58.9064      88 -58.8231      89 -59.2095      90 -59.4794
      91 -59.3284      92 -59.3778      93 -59.4633      94 -59.6073      95 -59.2015
      96 -59.4870      97 -59.4804      98 -59.4964      99 -58.7931     100 -59.3945
     101 -59.2026     102 -59.5961     103 -58.9717     104 -59.4144     105-100.5020
     106-100.8576     107-100.5626     108-100.3832     109-100.3967     110-100.5954
     111-100.3399     112-100.3812
```

The point-charge model gives +0.402 eV for the images. Beyond 6.14 Å the 75 far atoms' potentials differ from the model's by −0.120 V, with a scatter of 0.152 V. So E_corr = 0.402 − (−2)(−0.120) = +0.161 eV.

E_defect − E_perfect = −1835.5556 − (−1848.8366) = 13.281 eV.

With the second sampling of k the same atoms gave this.

```
   1 F= -.18356502E+04 E0= -.18356502E+04  d E =-.595847E-14  mag=     0.0000
```

There the difference is −1835.6502 − (−1848.9131) = 13.263 eV. The error bar is √(0.018² + 0.304² + 0.004²), which is rounded to 0.31 eV.

Against the pure elements, with E_F = 0, E_f = 13.281 + (0.161) + (−12.697) − (−8.702) + (−2)(2.317) = 4.81 ± 0.31 eV. It becomes 4.81 + (−3.85) − (−1.44) = 2.41 eV when Se-rich and 4.81 + (−2.35) − (0.06) = 2.41 eV when Se-poor.

##### Its transition levels

Its lowest states cross where E_F = (2.75 − (1.85))/2 = 0.45 eV, from +2 to 0, E_F = (3.75 − (2.75))/1 = 0.99 eV, from 0 to −1 and E_F = (4.81 − (3.75))/1 = 1.06 eV, from −1 to −2.

#### The Si-on-Pb antisite, on site Pb1

##### Charge +2

VASP printed this energy after each step of the relaxation, in eV, and then these last iterations.

```
   1 F= -.18035866E+04 E0= -.18035794E+04  d E =-.144651E-01
   1 F= -.18042418E+04 E0= -.18042394E+04  d E =-.180424E+04
   2 F= -.18045613E+04 E0= -.18045613E+04  d E =-.180456E+04
   3 F= -.18046789E+04 E0= -.18046789E+04  d E =-.180468E+04
   4 F= -.18049742E+04 E0= -.18049742E+04  d E =-.180497E+04
   5 F= -.18052324E+04 E0= -.18052324E+04  d E =-.180523E+04
   6 F= -.18053251E+04 E0= -.18053251E+04  d E =-.180533E+04
   7 F= -.18054243E+04 E0= -.18054243E+04  d E =-.180542E+04
   8 F= -.18055019E+04 E0= -.18055019E+04  d E =-.180550E+04
   9 F= -.18056809E+04 E0= -.18056809E+04  d E =-.180568E+04
  10 F= -.18057279E+04 E0= -.18057279E+04  d E =-.180573E+04
  11 F= -.18057948E+04 E0= -.18057948E+04  d E =-.180579E+04
  12 F= -.18058037E+04 E0= -.18058037E+04  d E =-.180580E+04
  13 F= -.18058301E+04 E0= -.18058301E+04  d E =-.180583E+04
  14 F= -.18058333E+04 E0= -.18058333E+04  d E =-.180583E+04
  15 F= -.18058484E+04 E0= -.18058484E+04  d E =-.180585E+04
  16 F= -.18058520E+04 E0= -.18058520E+04  d E =-.180585E+04
  17 F= -.18058591E+04 E0= -.18058591E+04  d E =-.180586E+04
  18 F= -.18058618E+04 E0= -.18058618E+04  d E =-.180586E+04
  19 F= -.18058647E+04 E0= -.18058647E+04  d E =-.180586E+04
  20 F= -.18058670E+04 E0= -.18058670E+04  d E =-.180587E+04
  21 F= -.18058699E+04 E0= -.18058699E+04  d E =-.180587E+04
  22 F= -.18058719E+04 E0= -.18058719E+04  d E =-.180587E+04
   1 F= -.18058740E+04 E0= -.18058740E+04  d E =-.791037E-13

       N       E                     dE             d eps       ncg     rms          rms(c)
...
DAV:   3    -0.180589126292E+04    0.64428E-01   -0.42177E-01   952   0.146E+00    0.106E+00
DAV:   4    -0.180587676123E+04    0.14502E-01   -0.23039E-01  1016   0.967E-01    0.632E-01
DAV:   5    -0.180587510713E+04    0.16541E-02   -0.70964E-02   920   0.511E-01    0.370E-01
DAV:   6    -0.180587447250E+04    0.63463E-03   -0.15388E-02   928   0.258E-01    0.282E-01
DAV:   7    -0.180587397796E+04    0.49454E-03   -0.55407E-03   920   0.149E-01    0.150E-01
DAV:   8    -0.180587395276E+04    0.25203E-04   -0.20178E-03   792   0.939E-02
   1 F= -.18058740E+04 E0= -.18058740E+04  d E =-.791037E-13

  free  energy   TOTEN  =     -1805.87395276 eV
  energy  without entropy=    -1805.87395276  energy(sigma->0) =    -1805.87395276
```

At this charge every ion could keep its nominal one. It started from the perfect crystal's positions, slightly shaken. In 24 steps F fell by 2.29 eV, E0 ended at −1805.8739 eV, and the largest force ended at 0.060 eV/Å. Its electrons are even in number, and this run had no unpaired spins. The relaxation and the second sampling of k took 32 min of wall time on 16 CPU cores.

Its atoms are Si 1 to 25, Ti 26 to 33, Se 34 to 105 and Pb 106 to 112. These are the relaxed atoms nearest to the defect, and any others that moved far.

| Atom | From the defect (Å) | Offset x, y, z (Å) | Moved (Å) |
|---|---|---|---|
| Si13 (the defect's) | 0.00 | 0.00 0.00 0.00 | 1.13 |
| Se64 | 2.26 | 0.85 1.02 1.83 | 0.58 |
| Se52 | 2.29 | −0.16 1.49 −1.73 | 0.75 |
| Se47 | 2.32 | 1.65 −1.20 −1.10 | 0.53 |
| Se36 | 2.41 | −1.38 −1.95 0.33 | 0.74 |
| Ti27 | 3.63 | −0.24 −3.14 −1.81 | 0.26 |
| Si3 | 3.66 | 1.74 −0.69 3.15 | 0.21 |
| Si19 | 3.81 | 2.52 −2.83 0.37 | 0.37 |
| Se43 | 3.98 | 1.47 −2.82 2.39 | 0.14 |
| Se41 | 4.16 | −2.16 0.16 3.56 | 0.21 |
| Se92 | 4.22 | 2.99 2.91 −0.65 | 0.16 |
| Se35 | 4.27 | −2.04 −2.12 −3.10 | 0.26 |
| Se56 | 4.36 | −3.19 2.91 −0.59 | 0.20 |
| Si6 | 4.44 | −3.79 −2.31 0.19 | 0.36 |
| Ti28 | 4.54 | −1.95 2.91 −2.88 | 0.44 |
| Se100 | 5.51 | −5.02 1.22 1.91 | 0.30 |
| Se72 | 5.54 | 4.75 −2.77 0.69 | 0.34 |
| Se60 | 5.61 | −0.57 2.35 −5.06 | 0.40 |
| Pb108 | 5.71 | −0.86 −0.53 −5.62 | 0.55 |
| Se53 | 5.83 | −0.81 5.10 −2.72 | 0.42 |
| Se74 | 6.12 | −4.22 −4.38 −0.69 | 0.39 |
| Pb107 | 7.11 | −0.05 −7.01 1.19 | 0.33 |

VASP's levels round the last filled one were these, in eV.

```
 k-point     1 :       0.2300    0.2700   -0.2500
  band No.  band energies     occupation
    349       2.1723      2.00000
    350       2.2003      2.00000
    351       2.2316      2.00000
    352       2.2480      2.00000
    353       2.3034      2.00000
    354       2.4219      2.00000
    355       3.2573      0.00000
    356       3.3244      0.00000
    357       3.3440      0.00000
    358       3.4071      0.00000
    359       3.4713      0.00000
    360       3.4888      0.00000
```

The mean potential at the atoms differs from the perfect cell's so that +0.078 eV is added to each, and the perfect cell's highest filled level, 2.401 eV, is taken away. The shares are from VASP's projections on the atoms.

| Band | Level (eV) | Filling | Atoms spanned | Largest shares |
|---|---|---|---|---|
| 354 | 0.10 | 1.00 | 12.2 | Se50 20%, Se66 17%, Se53 6% |
| 355 | 0.93 | 0.00 | 5 | Ti31 30%, Ti30 28%, Ti27 13% |

VASP's potentials at the atoms were these, in eV.

```
       1 -90.2915       2 -90.2883       3 -90.6564       4 -90.1903       5 -90.4914
       6 -90.7573       7 -90.4060       8 -90.4387       9 -90.2662      10 -90.2252
      11 -90.4983      12 -90.5084      13 -91.0532      14 -90.4419      15 -90.3329
      16 -90.1666      17 -90.1941      18 -90.4061      19 -90.6675      20 -90.3333
      21 -90.3571      22 -90.2884      23 -90.3111      24 -90.3595      25 -90.6065
      26 -60.0442      27 -60.0226      28 -59.9874      29 -60.2227      30 -60.0606
      31 -60.0271      32 -59.9368      33 -60.0212      34 -59.4102      35 -59.3705
      36 -60.2712      37 -59.3112      38 -59.7002      39 -59.4481      40 -59.3329
      41 -59.3058      42 -59.4514      43 -59.7836      44 -59.7246      45 -59.4749
      46 -58.8662      47 -60.2782      48 -59.4536      49 -59.5051      50 -58.7953
      51 -59.2392      52 -59.6653      53 -59.2525      54 -59.5907      55 -59.4593
      56 -59.5583      57 -59.2852      58 -59.4608      59 -59.7121      60 -59.5373
      61 -59.4984      62 -59.6723      63 -59.4332      64 -59.8903      65 -59.5032
      66 -59.2712      67 -59.7820      68 -58.7287      69 -59.3593      70 -59.3826
      71 -59.4163      72 -59.5434      73 -59.3738      74 -59.7256      75 -59.3267
      76 -59.3984      77 -59.7978      78 -59.4417      79 -59.5787      80 -59.5627
      81 -59.4366      82 -58.8573      83 -59.5347      84 -59.4567      85 -59.5453
      86 -58.9406      87 -59.2136      88 -59.4118      89 -59.2599      90 -59.5440
      91 -59.3818      92 -59.7574      93 -59.3361      94 -59.3484      95 -59.6134
      96 -59.4503      97 -59.5586      98 -59.6620      99 -59.5274     100 -58.7973
     101 -59.7412     102 -59.3998     103 -59.6021     104 -58.8008     105 -59.3721
     106-100.5625     107-100.7301     108-100.5562     109-100.5099     110-100.5792
     111-100.6666     112-100.5715
```

The point-charge model gives +0.402 eV for the images. Beyond 6.14 Å the 70 far atoms' potentials differ from the model's by +0.105 V, with a scatter of 0.063 V. So E_corr = 0.402 − (+2)(0.105) = +0.191 eV.

E_defect − E_perfect = −1805.8739 − (−1848.8366) = 42.963 eV.

With the second sampling of k the same atoms gave this.

```
   1 F= -.18059383E+04 E0= -.18059383E+04  d E =-.616150E-11
```

There the difference is −1805.9383 − (−1848.9131) = 42.975 eV. The error bar is √(0.012² + 0.126² + 0.004²), which is rounded to 0.13 eV.

Against the pure elements, with E_F = 0, E_f = 42.963 + (0.191) − (−8.702) + (−55.900) + (+2)(2.317) = 0.59 ± 0.13 eV. It becomes 0.59 − (−1.44) + (−1.34) = 0.69 eV when Se-rich and 0.59 − (0.06) + (−0.59) = −0.06 eV when Se-poor.

##### Charge +1

VASP printed this energy after each step of the relaxation, in eV, and then these last iterations.

```
   1 F= -.18007403E+04 E0= -.18007366E+04  d E =-.737893E-02  mag=    -0.5967
   1 F= -.18017832E+04 E0= -.18017814E+04  d E =-.180178E+04  mag=    -0.8509
   2 F= -.18021672E+04 E0= -.18021669E+04  d E =-.180217E+04  mag=    -0.9780
   3 F= -.18022532E+04 E0= -.18022532E+04  d E =-.180225E+04  mag=    -1.0010
   4 F= -.18024571E+04 E0= -.18024571E+04  d E =-.180246E+04  mag=    -1.0007
   5 F= -.18025918E+04 E0= -.18025918E+04  d E =-.180259E+04  mag=    -0.9977
   6 F= -.18026704E+04 E0= -.18026704E+04  d E =-.180267E+04  mag=    -1.0028
   7 F= -.18027108E+04 E0= -.18027108E+04  d E =-.180271E+04  mag=    -1.0000
   8 F= -.18027374E+04 E0= -.18027374E+04  d E =-.180274E+04  mag=    -1.0006
   9 F= -.18027474E+04 E0= -.18027474E+04  d E =-.180275E+04  mag=    -1.0037
  10 F= -.18027553E+04 E0= -.18027553E+04  d E =-.180276E+04  mag=    -0.9984
  11 F= -.18027580E+04 E0= -.18027580E+04  d E =-.180276E+04  mag=    -0.9975
  12 F= -.18027618E+04 E0= -.18027618E+04  d E =-.180276E+04  mag=    -1.0024
  13 F= -.18027640E+04 E0= -.18027640E+04  d E =-.180276E+04  mag=    -0.9980
  14 F= -.18027664E+04 E0= -.18027664E+04  d E =-.180277E+04  mag=    -1.0003
  15 F= -.18027679E+04 E0= -.18027679E+04  d E =-.180277E+04  mag=    -1.0011
  16 F= -.18027696E+04 E0= -.18027696E+04  d E =-.180277E+04  mag=    -1.0007
   1 F= -.18027722E+04 E0= -.18027722E+04  d E =-.525636E-44  mag=    -1.0000
   1 F= -.18027108E+04 E0= -.18027108E+04  d E =-.136288E-29  mag=    -0.9992
   1 F= -.18027776E+04 E0= -.18027776E+04  d E =-.182259E-11  mag=    -1.0003
   1 F= -.18027575E+04 E0= -.18027575E+04  d E =-.113206E-31  mag=    -0.9997
   1 F= -.18027939E+04 E0= -.18027939E+04  d E =-.271266E-11  mag=    -1.0012
   1 F= -.18027720E+04 E0= -.18027720E+04  d E =-.340546E-34  mag=    -1.0011
   1 F= -.18028156E+04 E0= -.18028156E+04  d E =-.125103E-45  mag=    -1.0004
   1 F= -.18027982E+04 E0= -.18027982E+04  d E =-.139940E-11  mag=    -1.0000
   1 F= -.18028325E+04 E0= -.18028325E+04  d E =-.161969E-17  mag=    -1.0000
   1 F= -.18028365E+04 E0= -.18028365E+04  d E =-.831137E-16  mag=    -1.0000
   1 F= -.18028422E+04 E0= -.18028422E+04  d E =-.833648E-16  mag=    -1.0000
   1 F= -.18028438E+04 E0= -.18028438E+04  d E =-.186016E-22  mag=    -1.0000

       N       E                     dE             d eps       ncg     rms          rms(c)
...
DAV:   5    -0.180285224138E+04    0.21025E-02   -0.30744E-01  1912   0.957E-01    0.779E-01
DAV:   6    -0.180284603415E+04    0.62072E-02   -0.80027E-02  1904   0.591E-01    0.451E-01
DAV:   7    -0.180284491642E+04    0.11177E-02   -0.14329E-02  1784   0.259E-01    0.287E-01
DAV:   8    -0.180284426665E+04    0.64978E-03   -0.93705E-03  1856   0.231E-01    0.178E-01
DAV:   9    -0.180284378230E+04    0.48434E-03   -0.42500E-03  1768   0.144E-01    0.865E-02
DAV:  10    -0.180284378719E+04   -0.48919E-05   -0.14785E-03  1424   0.826E-02
   1 F= -.18028438E+04 E0= -.18028438E+04  d E =-.186016E-22  mag=    -1.0000

  free  energy   TOTEN  =     -1802.84378719 eV
  energy  without entropy=    -1802.84378719  energy(sigma->0) =    -1802.84378719
```

It has 1 electron more than the nominal charges would give. It started from the perfect crystal's positions, with the bonds round one or two ions bent to hold the extra charge, slightly shaken. In 29 steps F fell by 2.10 eV, E0 ended at −1802.8438 eV, and the largest force ended at 0.065 eV/Å. The cell's moment is −1.00 μB. The relaxation and the second sampling of k took 150 min of wall time on 16 CPU cores.

Its atoms are Si 1 to 25, Ti 26 to 33, Se 34 to 105 and Pb 106 to 112. These are the relaxed atoms nearest to the defect, and any others that moved far or hold much spin, with the moments that VASP found in their spheres.

| Atom | From the defect (Å) | Offset x, y, z (Å) | Moved (Å) | Moment (μB) |
|---|---|---|---|---|
| Si13 (the defect's) | 0.00 | 0.00 0.00 0.00 | 1.15 | −0.02 |
| Se64 | 2.26 | 0.85 0.99 1.84 | 0.53 | 0.00 |
| Se47 | 2.31 | 1.60 −1.23 −1.13 | 0.52 | 0.00 |
| Se52 | 2.32 | −0.13 1.63 −1.65 | 0.57 | 0.02 |
| Se36 | 2.43 | −1.43 −1.94 0.29 | 0.81 | −0.01 |
| Si3 | 3.67 | 1.72 −0.73 3.16 | 0.19 | 0.00 |
| Ti27 | 3.68 | −0.32 −3.18 −1.82 | 0.23 | 0.00 |
| Si19 | 3.79 | 2.46 −2.86 0.35 | 0.34 | 0.00 |
| Se43 | 3.97 | 1.42 −2.85 2.38 | 0.12 | 0.00 |
| Se41 | 4.17 | −2.18 0.11 3.55 | 0.20 | 0.00 |
| Se92 | 4.24 | 3.06 2.85 −0.67 | 0.12 | 0.01 |
| Se35 | 4.36 | −2.14 −2.20 −3.09 | 0.20 | 0.00 |
| Se56 | 4.37 | −3.19 2.92 −0.62 | 0.13 | 0.01 |
| Ti29 | 4.43 | 0.85 4.12 −1.37 | 0.36 | −0.50 |
| Si6 | 4.51 | −3.85 −2.34 0.17 | 0.38 | 0.00 |
| Ti28 | 4.61 | −1.83 3.09 −2.90 | 0.20 | −0.44 |
| Se72 | 5.50 | 4.69 −2.79 0.67 | 0.30 | 0.00 |
| Se74 | 6.20 | −4.28 −4.42 −0.68 | 0.38 | 0.00 |

VASP's levels round the last filled one were these, in eV.

```
 spin component 1
 k-point     1 :       0.2300    0.2700   -0.2500
  band No.  band energies     occupation
    349       2.1767      1.00000
    350       2.1920      1.00000
    351       2.2221      1.00000
    352       2.2652      1.00000
    353       2.2868      1.00000
    354       2.3730      1.00000
    355       3.2137      0.00000
    356       3.2944      0.00000
    357       3.4237      0.00000
    358       3.4746      0.00000
    359       3.5364      0.00000
    360       3.6258      0.00000
 spin component 2
 k-point     1 :       0.2300    0.2700   -0.2500
  band No.  band energies     occupation
    350       2.1886      1.00000
    351       2.2207      1.00000
    352       2.2627      1.00000
    353       2.2851      1.00000
    354       2.3629      1.00000
    355       2.7647      1.00000
    356       3.2118      0.00000
    357       3.2910      0.00000
    358       3.3984      0.00000
    359       3.4665      0.00000
    360       3.5093      0.00000
    361       3.5831      0.00000
```

The mean potential at the atoms differs from the perfect cell's so that +0.061 eV is added to each, and the perfect cell's highest filled level, 2.401 eV, is taken away. The shares are from VASP's projections on the atoms.

| Spin | Band | Level (eV) | Filling | Atoms spanned | Largest shares |
|---|---|---|---|---|---|
| up | 354 | 0.03 | 1.00 | 28.2 | Se66 8%, Se88 8%, Se53 7% |
| up | 355 | 0.87 | 0.00 | 5.1 | Ti31 29%, Ti30 28%, Ti27 13% |
| down | 355 | 0.43 | 1.00 | 3.3 | Ti29 42%, Ti28 35%, Se53 5% |
| down | 356 | 0.87 | 0.00 | 5.2 | Ti31 29%, Ti30 28%, Ti27 13% |

VASP's potentials at the atoms were these, in eV.

```
       1 -90.3806       2 -90.3582       3 -90.7518       4 -90.2620       5 -90.5335
       6 -90.8296       7 -90.3488       8 -90.3928       9 -90.1989      10 -90.2289
      11 -90.3773      12 -90.4133      13 -91.1819      14 -90.5186      15 -90.3956
      16 -90.2462      17 -90.2387      18 -90.4639      19 -90.7665      20 -90.3287
      21 -90.3463      22 -90.2684      23 -90.2596      24 -90.3542      25 -90.4019
      26 -60.0758      27 -60.0630      28 -59.5100      29 -59.6101      30 -60.1021
      31 -60.0567      32 -59.8722      33 -59.9228      34 -59.4693      35 -59.4646
      36 -60.3431      37 -59.3860      38 -59.7986      39 -59.5401      40 -59.4083
      41 -59.3951      42 -59.4833      43 -59.8751      44 -59.7542      45 -59.5178
      46 -58.7448      47 -60.3883      48 -59.5114      49 -59.5492      50 -58.7886
      51 -59.3103      52 -59.8226      53 -59.0301      54 -59.4674      55 -59.4063
      56 -59.4226      57 -59.2664      58 -59.4118      59 -59.5636      60 -59.3556
      61 -59.4246      62 -59.6272      63 -59.4470      64 -59.9922      65 -59.4107
      66 -59.2019      67 -59.6409      68 -58.8055      69 -59.3364      70 -59.4191
      71 -59.4639      72 -59.5757      73 -59.4441      74 -59.7746      75 -59.4051
      76 -59.4720      77 -59.8621      78 -59.4718      79 -59.6649      80 -59.6148
      81 -59.4889      82 -58.8464      83 -59.5908      84 -59.5121      85 -59.5461
      86 -58.8144      87 -59.2775      88 -59.2966      89 -59.1726      90 -59.4185
      91 -59.3870      92 -59.4664      93 -59.2993      94 -59.3542      95 -59.5979
      96 -59.3810      97 -59.4864      98 -59.5032      99 -59.4659     100 -58.8483
     101 -59.4083     102 -59.3158     103 -59.5971     104 -58.8174     105 -59.3511
     106-100.6003     107-100.5643     108-100.4556     109-100.5597     110-100.6127
     111-100.5805     112-100.5140
```

The point-charge model gives +0.100 eV for the images. Beyond 6.14 Å the 71 far atoms' potentials differ from the model's by +0.052 V, with a scatter of 0.060 V. So E_corr = 0.100 − (+1)(0.052) = +0.049 eV.

E_defect − E_perfect = −1802.8438 − (−1848.8366) = 45.993 eV.

With the second sampling of k the same atoms gave this.

```
   1 F= -.18029134E+04 E0= -.18029134E+04  d E =-.466813E-19  mag=    -1.0002
```

There the difference is −1802.9134 − (−1848.9131) = 46.000 eV. The error bar is √(0.007² + 0.060² + 0.003²), which is rounded to 0.06 eV.

Against the pure elements, with E_F = 0, E_f = 45.993 + (0.049) − (−8.702) + (−55.900) + (+1)(2.317) = 1.16 ± 0.06 eV. It becomes 1.16 − (−1.44) + (−1.34) = 1.26 eV when Se-rich and 1.16 − (0.06) + (−0.59) = 0.51 eV when Se-poor.

##### Charge 0

VASP printed this energy after each step of the relaxation, in eV, and then these last iterations.

```
   1 F= -.17990064E+04 E0= -.17990064E+04  d E =-.130216E-33  mag=     0.0001
   1 F= -.17995505E+04 E0= -.17995505E+04  d E =-.179955E+04  mag=    -0.0001
   2 F= -.17998860E+04 E0= -.17998860E+04  d E =-.179989E+04  mag=    -0.0007
   3 F= -.17998846E+04 E0= -.17998846E+04  d E =-.179988E+04  mag=     0.0005
   4 F= -.17999327E+04 E0= -.17999327E+04  d E =-.179993E+04  mag=     0.0007
   5 F= -.17999293E+04 E0= -.17999293E+04  d E =-.179993E+04  mag=     0.0009
   6 F= -.17999403E+04 E0= -.17999403E+04  d E =-.179994E+04  mag=     0.0004
   7 F= -.17999400E+04 E0= -.17999400E+04  d E =-.179994E+04  mag=     0.0005
   8 F= -.17999435E+04 E0= -.17999435E+04  d E =-.179994E+04  mag=     0.0007
   1 F= -.17999440E+04 E0= -.17999440E+04  d E =-.789908E-22  mag=    -0.0000

       N       E                     dE             d eps       ncg     rms          rms(c)
...
DAV:   5    -0.179994672581E+04    0.33913E-02   -0.10299E-01  1936   0.624E-01    0.422E-01
DAV:   6    -0.179994613097E+04    0.59484E-03   -0.32684E-02  1936   0.364E-01    0.347E-01
DAV:   7    -0.179994490741E+04    0.12236E-02   -0.72117E-03  1760   0.203E-01    0.204E-01
DAV:   8    -0.179994455672E+04    0.35069E-03   -0.35919E-03  1712   0.134E-01    0.146E-01
DAV:   9    -0.179994411749E+04    0.43924E-03   -0.27273E-03  1552   0.131E-01    0.657E-02
DAV:  10    -0.179994400181E+04    0.11568E-03   -0.79117E-04  1024   0.670E-02
   1 F= -.17999440E+04 E0= -.17999440E+04  d E =-.789908E-22  mag=    -0.0000

  free  energy   TOTEN  =     -1799.94400181 eV
  energy  without entropy=    -1799.94400181  energy(sigma->0) =    -1799.94400181
```

It has 2 electrons more than the nominal charges would give. It started from PET-MAD's structure, with the bonds round one or two ions bent to hold the extra charge, slightly shaken. In 10 steps F fell by 0.94 eV, E0 ended at −1799.9440 eV, and the largest force ended at 0.028 eV/Å. The cell's moment is 0.00 μB. The relaxation and the second sampling of k took 78 min of wall time on 16 CPU cores.

Its atoms are Si 1 to 25, Ti 26 to 33, Se 34 to 105 and Pb 106 to 112. These are the relaxed atoms nearest to the defect, and any others that moved far or hold much spin, with the moments that VASP found in their spheres.

| Atom | From the defect (Å) | Offset x, y, z (Å) | Moved (Å) | Moment (μB) |
|---|---|---|---|---|
| Si13 (the defect's) | 0.00 | 0.00 0.00 0.00 | 0.70 | 0.00 |
| Se64 | 2.39 | 1.59 0.80 1.59 | 0.17 | 0.00 |
| Se47 | 2.46 | 1.53 −1.43 −1.29 | 0.08 | 0.00 |
| Se52 | 2.64 | 0.43 1.78 −1.91 | 0.13 | 0.00 |
| Se36 | 3.04 | −1.29 −2.74 0.27 | 0.20 | 0.00 |
| Se41 | 3.73 | −1.73 −0.28 3.30 | 0.09 | 0.00 |
| Si3 | 3.77 | 2.16 −0.92 2.95 | 0.08 | 0.00 |
| Se56 | 3.90 | −2.74 2.64 −0.88 | 0.06 | 0.00 |
| Si19 | 3.96 | 2.60 −2.99 0.08 | 0.08 | 0.00 |
| Ti27 | 3.97 | −0.19 −3.49 −1.88 | 0.05 | 0.00 |
| Se43 | 4.13 | 1.75 −3.03 2.19 | 0.04 | 0.00 |
| Se92 | 4.45 | 3.44 2.68 −0.91 | 0.05 | 0.00 |
| Ti28 | 4.48 | −1.38 2.84 −3.18 | 0.11 | 0.00 |
| Se35 | 4.50 | −1.95 −2.48 −3.21 | 0.05 | 0.00 |

VASP's levels round the last filled one were these, in eV. The second spin's were the same.

```
 spin component 1
 k-point     1 :       0.2300    0.2700   -0.2500
  band No.  band energies     occupation
    350       2.1536      1.00000
    351       2.2012      1.00000
    352       2.2205      1.00000
    353       2.2462      1.00000
    354       2.3179      1.00000
    355       2.5291      1.00000
    356       3.3019      0.00000
    357       3.3463      0.00000
    358       3.3692      0.00000
    359       3.4039      0.00000
    360       3.5449      0.00000
    361       3.5788      0.00000
```

The mean potential at the atoms differs from the perfect cell's so that +0.059 eV is added to each, and the perfect cell's highest filled level, 2.401 eV, is taken away. The shares are from VASP's projections on the atoms.

| Band | Level (eV) | Filling | Atoms spanned | Largest shares |
|---|---|---|---|---|
| 355 | 0.19 | 1.00 | 17.2 | Si13 13%, Se64 10%, Se36 9% |
| 356 | 0.96 | 0.00 | 7 | Ti29 25%, Ti28 24%, Ti31 7% |

E_defect − E_perfect = −1799.9440 − (−1848.8366) = 48.893 eV.

With the second sampling of k the same atoms gave this.

```
   1 F= -.18000045E+04 E0= -.18000045E+04  d E =-.985224E-31  mag=     0.0000
```

There the difference is −1800.0045 − (−1848.9131) = 48.909 eV. The error bar is √(0.016² + 0.002²), which is rounded to 0.02 eV.

Against the pure elements, with E_F = 0, E_f = 48.893 − (−8.702) + (−55.900) = 1.69 ± 0.02 eV. It becomes 1.69 − (−1.44) + (−1.34) = 1.79 eV when Se-rich and 1.69 − (0.06) + (−0.59) = 1.04 eV when Se-poor.

##### Its transition levels

Its lowest states cross where E_F = (1.69 − (0.59))/2 = 0.55 eV, from +2 to 0.

#### The Pb vacancy, on site Pb2

##### Charge 0, started with one Pb oxidised by two

VASP printed this energy after each step of the relaxation, in eV, and then these last iterations.

```
   1 F= -.17842794E+04 E0= -.17842734E+04  d E =-.120077E-01
   1 F= -.17870908E+04 E0= -.17870907E+04  d E =-.178709E+04
   2 F= -.17887015E+04 E0= -.17887015E+04  d E =-.178870E+04
   3 F= -.17898911E+04 E0= -.17898911E+04  d E =-.178989E+04
   4 F= -.17906138E+04 E0= -.17906138E+04  d E =-.179061E+04
   5 F= -.17906885E+04 E0= -.17906885E+04  d E =-.179069E+04
   6 F= -.17908487E+04 E0= -.17908487E+04  d E =-.179085E+04
   7 F= -.17908598E+04 E0= -.17908598E+04  d E =-.179086E+04
   8 F= -.17909099E+04 E0= -.17909099E+04  d E =-.179091E+04
   9 F= -.17909054E+04 E0= -.17909054E+04  d E =-.179091E+04
  10 F= -.17909319E+04 E0= -.17909319E+04  d E =-.179093E+04
  11 F= -.17909216E+04 E0= -.17909216E+04  d E =-.179092E+04
  12 F= -.17909392E+04 E0= -.17909392E+04  d E =-.179094E+04
  13 F= -.17909381E+04 E0= -.17909381E+04  d E =-.179094E+04
  14 F= -.17909423E+04 E0= -.17909423E+04  d E =-.179094E+04
  15 F= -.17909418E+04 E0= -.17909418E+04  d E =-.179094E+04
  16 F= -.17909434E+04 E0= -.17909434E+04  d E =-.179094E+04
  17 F= -.17909425E+04 E0= -.17909425E+04  d E =-.179094E+04
  18 F= -.17909443E+04 E0= -.17909443E+04  d E =-.179094E+04
   1 F= -.17909443E+04 E0= -.17909443E+04  d E =-.582411E-44

       N       E                     dE             d eps       ncg     rms          rms(c)
...
DAV:   2    -0.179097196580E+04    0.58545E-01   -0.39630E-01   904   0.170E+00    0.905E-01
DAV:   3    -0.179095244707E+04    0.19519E-01   -0.16343E-01   960   0.977E-01    0.676E-01
DAV:   4    -0.179094516755E+04    0.72795E-02   -0.80377E-02   992   0.621E-01    0.324E-01
DAV:   5    -0.179094460853E+04    0.55903E-03   -0.18499E-02   904   0.301E-01    0.192E-01
DAV:   6    -0.179094443203E+04    0.17649E-03   -0.45601E-03   952   0.153E-01    0.140E-01
DAV:   7    -0.179094429886E+04    0.13317E-03   -0.10282E-03   648   0.698E-02
   1 F= -.17909443E+04 E0= -.17909443E+04  d E =-.582411E-44

  free  energy   TOTEN  =     -1790.94429886 eV
  energy  without entropy=    -1790.94429886  energy(sigma->0) =    -1790.94429886
```

It has 2 holes more than the nominal charges would give. It started from the atoms of charge −1, with that cation's neighbours drawn in. In 20 steps F fell by 6.66 eV, E0 ended at −1790.9443 eV, and the largest force ended at 0.032 eV/Å. Its electrons are even in number, and this run had no unpaired spins. The relaxation and the second sampling of k took 49 min of wall time on 16 CPU cores.

Its atoms are Si 1 to 24, Ti 25 to 32, Se 33 to 104 and Pb 105 to 111. These are the relaxed atoms nearest to the defect, and any others that moved far.

| Atom | From the defect (Å) | Offset x, y, z (Å) | Moved (Å) |
|---|---|---|---|
| Se103 | 2.13 | −1.94 0.13 −0.86 | 1.02 |
| Se41 | 2.63 | 0.79 2.47 0.45 | 0.45 |
| Se83 | 2.99 | −2.43 1.27 1.20 | 0.83 |
| Se61 | 3.20 | −1.40 −2.24 1.81 | 0.07 |
| Se48 | 3.26 | 1.22 0.63 −2.96 | 0.17 |
| Se52 | 3.62 | 1.63 −1.39 2.92 | 0.05 |
| Si16 | 4.02 | −2.74 1.60 −2.47 | 0.38 |
| Ti25 | 4.17 | −0.24 3.34 2.49 | 0.06 |
| Si5 | 4.23 | 3.02 2.90 0.61 | 0.13 |
| Se67 | 4.31 | 4.03 −0.58 −1.42 | 0.27 |
| Si4 | 4.43 | 3.40 1.22 −2.56 | 0.11 |
| Se62 | 4.50 | −1.30 −4.08 −1.38 | 0.08 |
| Ti27 | 4.56 | 0.65 −3.62 2.70 | 0.06 |
| Se59 | 4.56 | 1.83 −4.16 0.45 | 0.08 |
| Si17 | 4.64 | −3.28 3.25 0.36 | 0.48 |
| Se80 | 4.74 | −2.42 3.71 −1.70 | 0.50 |
| Se77 | 6.41 | −5.53 3.23 0.12 | 0.48 |

These pairs are much closer than any of their kind in the perfect crystal: Se–Se at 2.41 Å.

VASP's levels round the last filled one were these, in eV.

```
 k-point     1 :       0.2300    0.2700   -0.2500
  band No.  band energies     occupation
    348       2.1011      2.00000
    349       2.1140      2.00000
    350       2.1659      2.00000
    351       2.1851      2.00000
    352       2.2113      2.00000
    353       2.2924      2.00000
    354       3.2115      0.00000
    355       3.2875      0.00000
    356       3.3290      0.00000
    357       3.3798      0.00000
    358       3.4695      0.00000
    359       3.5176      0.00000
```

The mean potential at the atoms differs from the perfect cell's so that +0.140 eV is added to each, and the perfect cell's highest filled level, 2.401 eV, is taken away. The shares are from VASP's projections on the atoms.

| Band | Level (eV) | Filling | Atoms spanned | Largest shares |
|---|---|---|---|---|
| 353 | 0.03 | 1.00 | 32.5 | Se51 7%, Se87 6%, Se101 5% |
| 354 | 0.95 | 0.00 | 4.2 | Ti30 34%, Ti29 34%, Ti26 7% |

E_defect − E_perfect = −1790.9443 − (−1848.8366) = 57.892 eV.

With the second sampling of k the same atoms gave this.

```
   1 F= -.17910257E+04 E0= -.17910257E+04  d E =-.742253E-33
```

There the difference is −1791.0257 − (−1848.9131) = 57.887 eV. The error bar is √(0.005² + 0.001²), which is rounded to 0.01 eV.

Against the pure elements, with E_F = 0, E_f = 57.892 + (−55.900) = 1.99 ± 0.01 eV. It becomes 1.99 + (−1.34) = 0.65 eV when Se-rich and 1.99 + (−0.59) = 1.40 eV when Se-poor.

Another start ended at nearly the same energy, in 40 min of wall time on 16 CPU cores.

```
1 F= -.17909428E+04 E0= -.17909428E+04  d E =-.270077E-45  mag=    -0.0000
```

##### Charge −1

VASP printed this energy after each step of the relaxation, in eV, and then these last iterations.

```
   1 F= -.17872734E+04 E0= -.17872734E+04  d E =-.318650E-22  mag=     0.9995
   1 F= -.17874459E+04 E0= -.17874459E+04  d E =-.178745E+04  mag=     1.0001
   2 F= -.17876851E+04 E0= -.17876851E+04  d E =-.178769E+04  mag=     1.0001
   3 F= -.17877231E+04 E0= -.17877231E+04  d E =-.178772E+04  mag=     1.0005
   4 F= -.17878293E+04 E0= -.17878293E+04  d E =-.178783E+04  mag=     0.9999
   5 F= -.17878249E+04 E0= -.17878249E+04  d E =-.178782E+04  mag=     0.9997
   6 F= -.17878637E+04 E0= -.17878637E+04  d E =-.178786E+04  mag=     1.0001
   7 F= -.17878656E+04 E0= -.17878656E+04  d E =-.178787E+04  mag=     1.0003
   8 F= -.17878756E+04 E0= -.17878756E+04  d E =-.178788E+04  mag=     1.0000
   9 F= -.17878763E+04 E0= -.17878763E+04  d E =-.178788E+04  mag=     1.0002
  10 F= -.17878801E+04 E0= -.17878801E+04  d E =-.178788E+04  mag=     0.9998
   1 F= -.17878804E+04 E0= -.17878804E+04  d E =-.504783E-38  mag=     1.0000
   1 F= -.17878814E+04 E0= -.17878814E+04  d E =-.101667E-36  mag=     1.0000

       N       E                     dE             d eps       ncg     rms          rms(c)
...
DAV:   4    -0.178788871293E+04    0.25921E-01   -0.31291E-01  1968   0.113E+00    0.675E-01
DAV:   5    -0.178788261354E+04    0.60994E-02   -0.75453E-02  1848   0.569E-01    0.317E-01
DAV:   6    -0.178788272977E+04   -0.11623E-03   -0.22844E-02  1872   0.292E-01    0.284E-01
DAV:   7    -0.178788184274E+04    0.88703E-03   -0.61515E-03  1792   0.175E-01    0.161E-01
DAV:   8    -0.178788157980E+04    0.26294E-03   -0.16754E-03  1472   0.104E-01    0.101E-01
DAV:   9    -0.178788142433E+04    0.15547E-03   -0.15115E-03  1432   0.986E-02
   1 F= -.17878814E+04 E0= -.17878814E+04  d E =-.101667E-36  mag=     1.0000

  free  energy   TOTEN  =     -1787.88142433 eV
  energy  without entropy=    -1787.88142433  energy(sigma->0) =    -1787.88142433
```

It has 1 hole more than the nominal charges would give. It started from the perfect crystal's positions, with the bonds round one or two ions bent to hold the extra charge, slightly shaken. In 13 steps F fell by 0.61 eV, E0 ended at −1787.8814 eV, and the largest force ended at 0.035 eV/Å. The cell's moment is 1.00 μB. The relaxation and the second sampling of k took 40 min of wall time on 16 CPU cores.

Its atoms are Si 1 to 24, Ti 25 to 32, Se 33 to 104 and Pb 105 to 111. These are the relaxed atoms nearest to the defect, and any others that moved far or hold much spin, with the moments that VASP found in their spheres.

| Atom | From the defect (Å) | Offset x, y, z (Å) | Moved (Å) | Moment (μB) |
|---|---|---|---|---|
| Se103 | 2.45 | −2.25 −0.13 −0.95 | 0.67 | 0.29 |
| Se41 | 2.59 | 0.85 2.41 0.44 | 0.49 | 0.00 |
| Se83 | 3.00 | −2.13 1.42 1.58 | 0.35 | 0.20 |
| Se61 | 3.21 | −1.40 −2.24 1.82 | 0.06 | 0.00 |
| Se48 | 3.22 | 1.15 0.67 −2.93 | 0.12 | 0.00 |
| Se52 | 3.61 | 1.62 −1.40 2.91 | 0.04 | 0.00 |
| Si16 | 3.97 | −2.77 1.44 −2.45 | 0.24 | −0.01 |
| Ti25 | 4.06 | −0.31 3.23 2.44 | 0.16 | 0.05 |
| Si5 | 4.24 | 3.07 2.86 0.62 | 0.11 | 0.00 |
| Se67 | 4.29 | 4.00 −0.57 −1.44 | 0.26 | 0.00 |
| Si4 | 4.40 | 3.36 1.23 −2.56 | 0.07 | 0.00 |
| Si17 | 4.48 | −3.15 3.15 0.50 | 0.26 | 0.00 |
| Se62 | 4.51 | −1.29 −4.10 −1.36 | 0.07 | 0.00 |
| Se80 | 4.56 | −2.39 3.53 −1.63 | 0.31 | 0.01 |

VASP's levels round the last filled one were these, in eV.

```
 spin component 1
 k-point     1 :       0.2300    0.2700   -0.2500
  band No.  band energies     occupation
    349       2.0893      1.00000
    350       2.1319      1.00000
    351       2.1757      1.00000
    352       2.2245      1.00000
    353       2.2506      1.00000
    354       2.4847      1.00000
    355       3.2612      0.00000
    356       3.3099      0.00000
    357       3.3365      0.00000
    358       3.3906      0.00000
    359       3.4821      0.00000
    360       3.5342      0.00000
 spin component 2
 k-point     1 :       0.2300    0.2700   -0.2500
  band No.  band energies     occupation
    348       2.0850      1.00000
    349       2.0919      1.00000
    350       2.1405      1.00000
    351       2.1892      1.00000
    352       2.2324      1.00000
    353       2.2792      1.00000
    354       3.1706      0.00000
    355       3.2650      0.00000
    356       3.3315      0.00000
    357       3.3443      0.00000
    358       3.4124      0.00000
    359       3.4851      0.00000
```

The mean potential at the atoms differs from the perfect cell's so that +0.129 eV is added to each, and the perfect cell's highest filled level, 2.401 eV, is taken away. The shares are from VASP's projections on the atoms.

| Spin | Band | Level (eV) | Filling | Atoms spanned | Largest shares |
|---|---|---|---|---|---|
| up | 354 | 0.21 | 1.00 | 7.3 | Se83 26%, Se103 24%, Se69 5% |
| up | 355 | 0.99 | 0.00 | 5.8 | Ti31 28%, Ti32 27%, Ti30 9% |
| down | 353 | 0.01 | 1.00 | 49.1 | Se67 5%, Se70 4%, Se34 4% |
| down | 354 | 0.90 | 0.00 | 6.4 | Se103 29%, Se83 18%, Ti25 17% |

VASP's potentials at the atoms were these, in eV.

```
       1 -90.5366       2 -90.4057       3 -90.4552       4 -90.2081       5 -90.4091
       6 -90.5956       7 -90.5463       8 -90.5677       9 -90.4467      10 -90.4495
      11 -90.5717      12 -90.5893      13 -90.5672      14 -90.5025      15 -90.4629
      16 -90.3416      17 -90.4433      18 -90.5918      19 -90.5685      20 -90.6047
      21 -90.4329      22 -90.4448      23 -90.5452      24 -90.5686      25 -59.9509
      26 -59.8861      27 -59.9992      28 -60.0215      29 -60.0345      30 -60.0038
      31 -60.0157      32 -60.0634      33 -59.2815      34 -59.3593      35 -59.4854
      36 -59.5096      37 -59.7162      38 -59.5248      39 -59.5299      40 -59.7663
      41 -59.2588      42 -59.6664      43 -59.5662      44 -59.4755      45 -58.9943
      46 -59.4847      47 -59.4600      48 -59.3767      49 -58.9877      50 -59.3815
      51 -59.4192      52 -59.2950      53 -59.5572      54 -59.5871      55 -59.6251
      56 -59.5152      57 -59.5917      58 -59.7502      59 -59.4959      60 -59.6590
      61 -59.5742      62 -59.6332      63 -58.9988      64 -59.5905      65 -59.4776
      66 -59.7687      67 -58.7412      68 -59.5410      69 -59.3712      70 -59.4244
      71 -59.5156      72 -59.5541      73 -59.7300      74 -59.5520      75 -59.5781
      76 -59.7828      77 -59.5529      78 -59.6659      79 -59.6320      80 -59.5505
      81 -58.9871      82 -59.5046      83 -59.7544      84 -59.7241      85 -58.9936
      86 -59.4188      87 -59.4375      88 -59.3552      89 -59.5183      90 -59.6347
      91 -59.6237      92 -59.4881      93 -59.6114      94 -59.7577      95 -59.5051
      96 -59.6515      97 -59.6862      98 -59.6529      99 -59.0091     100 -59.5802
     101 -59.5144     102 -59.7813     103 -59.2155     104 -59.5627     105-100.6624
     106-100.7194     107-100.6436     108-100.6882     109-100.6193     110-100.7085
     111-100.6750
```

The point-charge model gives +0.100 eV for the images. Beyond 6.14 Å the 76 far atoms' potentials differ from the model's by +0.113 V, with a scatter of 0.035 V. So E_corr = 0.100 − (−1)(0.113) = +0.213 eV.

E_defect − E_perfect = −1787.8814 − (−1848.8366) = 60.955 eV.

With the second sampling of k the same atoms gave this.

```
   1 F= -.17879581E+04 E0= -.17879581E+04  d E =-.109123E-12  mag=     1.0000
```

There the difference is −1787.9581 − (−1848.9131) = 60.955 eV. The error bar is √(0.000² + 0.035² + 0.001²), which is rounded to 0.04 eV.

Against the pure elements, with E_F = 0, E_f = 60.955 + (0.213) + (−55.900) + (−1)(2.317) = 2.95 ± 0.04 eV. It becomes 2.95 + (−1.34) = 1.61 eV when Se-rich and 2.95 + (−0.59) = 2.36 eV when Se-poor.

##### Charge −2

VASP printed this energy after each step of the relaxation, in eV, and then these last iterations.

```
   1 F= -.17845728E+04 E0= -.17845728E+04  d E =-.633695E-12
   1 F= -.17847020E+04 E0= -.17847020E+04  d E =-.178470E+04
   2 F= -.17849465E+04 E0= -.17849465E+04  d E =-.178495E+04
   3 F= -.17849559E+04 E0= -.17849559E+04  d E =-.178496E+04
   4 F= -.17850491E+04 E0= -.17850491E+04  d E =-.178505E+04
   5 F= -.17850469E+04 E0= -.17850469E+04  d E =-.178505E+04
   6 F= -.17850793E+04 E0= -.17850793E+04  d E =-.178508E+04
   7 F= -.17850846E+04 E0= -.17850846E+04  d E =-.178508E+04
   8 F= -.17850951E+04 E0= -.17850951E+04  d E =-.178510E+04
   9 F= -.17850967E+04 E0= -.17850967E+04  d E =-.178510E+04
  10 F= -.17850998E+04 E0= -.17850998E+04  d E =-.178510E+04
   1 F= -.17851000E+04 E0= -.17851000E+04  d E =-.317560E-17

       N       E                     dE             d eps       ncg     rms          rms(c)
...
DAV:   3    -0.178512094193E+04    0.50845E-01   -0.54902E-01   960   0.152E+00    0.111E+00
DAV:   4    -0.178510006518E+04    0.20877E-01   -0.23897E-01   992   0.942E-01    0.492E-01
DAV:   5    -0.178510042569E+04   -0.36051E-03   -0.45564E-02   896   0.454E-01    0.310E-01
DAV:   6    -0.178510013776E+04    0.28793E-03   -0.10199E-02   936   0.212E-01    0.227E-01
DAV:   7    -0.178509995090E+04    0.18686E-03   -0.28046E-03   808   0.116E-01    0.123E-01
DAV:   8    -0.178509998365E+04   -0.32746E-04   -0.13646E-03   712   0.916E-02
   1 F= -.17851000E+04 E0= -.17851000E+04  d E =-.317560E-17

  free  energy   TOTEN  =     -1785.09998365 eV
  energy  without entropy=    -1785.09998365  energy(sigma->0) =    -1785.09998365
```

At this charge every ion could keep its nominal one. It started from the perfect crystal's positions, slightly shaken. In 12 steps F fell by 0.53 eV, E0 ended at −1785.1000 eV, and the largest force ended at 0.037 eV/Å. Its electrons are even in number, and this run had no unpaired spins. The relaxation and the second sampling of k took 41 min of wall time on 16 CPU cores.

Its atoms are Si 1 to 24, Ti 25 to 32, Se 33 to 104 and Pb 105 to 111. These are the relaxed atoms nearest to the defect, and any others that moved far.

| Atom | From the defect (Å) | Offset x, y, z (Å) | Moved (Å) |
|---|---|---|---|
| Se41 | 2.65 | 0.90 2.45 0.46 | 0.47 |
| Se103 | 2.92 | −2.63 −0.49 −1.17 | 0.34 |
| Se83 | 3.03 | −1.97 1.40 1.83 | 0.07 |
| Se61 | 3.18 | −1.39 −2.23 1.79 | 0.05 |
| Se48 | 3.19 | 1.12 0.68 −2.90 | 0.13 |
| Se52 | 3.60 | 1.61 −1.39 2.90 | 0.04 |
| Si16 | 3.96 | −2.82 1.25 −2.49 | 0.09 |
| Ti25 | 4.05 | −0.31 3.19 2.48 | 0.18 |
| Si17 | 4.28 | −3.01 2.99 0.59 | 0.04 |
| Si5 | 4.29 | 3.11 2.88 0.65 | 0.11 |
| Se67 | 4.31 | 4.01 −0.57 −1.46 | 0.28 |
| Se80 | 4.32 | −2.30 3.29 −1.57 | 0.04 |
| Si4 | 4.38 | 3.34 1.23 −2.55 | 0.07 |
| Se62 | 4.53 | −1.29 −4.12 −1.37 | 0.03 |
| Pb109 | 5.67 | −5.67 0.03 −0.23 | 0.53 |

VASP's levels round the last filled one were these, in eV.

```
 k-point     1 :       0.2300    0.2700   -0.2500
  band No.  band energies     occupation
    349       2.1606      2.00000
    350       2.1970      2.00000
    351       2.2797      2.00000
    352       2.2910      2.00000
    353       2.3605      2.00000
    354       2.5779      2.00000
    355       3.2442      0.00000
    356       3.3135      0.00000
    357       3.4027      0.00000
    358       3.4649      0.00000
    359       3.4872      0.00000
    360       3.5753      0.00000
```

The mean potential at the atoms differs from the perfect cell's so that +0.119 eV is added to each, and the perfect cell's highest filled level, 2.401 eV, is taken away. The shares are from VASP's projections on the atoms.

| Band | Level (eV) | Filling | Atoms spanned | Largest shares |
|---|---|---|---|---|
| 354 | 0.30 | 1.00 | 5.9 | Se103 36%, Se83 18%, Ti25 4% |
| 355 | 0.96 | 0.00 | 4.4 | Ti31 33%, Ti32 31%, Ti27 10% |

VASP's potentials at the atoms were these, in eV.

```
       1 -90.5614       2 -90.3903       3 -90.5036       4 -90.1376       5 -90.2961
       6 -90.5744       7 -90.6151       8 -90.6306       9 -90.5058      10 -90.4927
      11 -90.6006      12 -90.6306      13 -90.6020      14 -90.4362      15 -90.4984
      16 -90.1299      17 -90.3386      18 -90.5847      19 -90.6268      20 -90.6399
      21 -90.5011      22 -90.5018      23 -90.5813      24 -90.6204      25 -59.8244
      26 -59.7808      27 -60.0232      28 -60.0281      29 -59.9632      30 -59.9100
      31 -60.0529      32 -60.0795      33 -59.2107      34 -59.2501      35 -59.4776
      36 -59.5136      37 -59.6755      38 -59.5684      39 -59.5339      40 -59.7961
      41 -59.1358      42 -59.6907      43 -59.5167      44 -59.3835      45 -59.0463
      46 -59.4728      47 -59.2742      48 -59.3430      49 -59.0329      50 -59.3500
      51 -59.4590      52 -59.3316      53 -59.5816      54 -59.6516      55 -59.6691
      56 -59.5680      57 -59.6610      58 -59.7986      59 -59.5171      60 -59.7175
      61 -59.6001      62 -59.6712      63 -59.0405      64 -59.6373      65 -59.5279
      66 -59.8005      67 -58.5222      68 -59.6024      69 -59.3175      70 -59.3418
      71 -59.5135      72 -59.5774      73 -59.6579      74 -59.6025      75 -59.5840
      76 -59.8221      77 -59.5324      78 -59.6856      79 -59.5193      80 -59.3895
      81 -59.0450      82 -59.5020      83 -59.1614      84 -59.6489      85 -59.0482
      86 -59.3172      87 -59.4853      88 -59.3879      89 -59.5534      90 -59.6721
      91 -59.6671      92 -59.5629      93 -59.6710      94 -59.8014      95 -59.5363
      96 -59.7198      97 -59.6819      98 -59.6960      99 -59.0558     100 -59.6252
     101 -59.5529     102 -59.8134     103 -58.3875     104 -59.6224     105-100.6892
     106-100.7700     107-100.6733     108-100.7172     109-100.5402     110-100.7556
     111-100.7139
```

The point-charge model gives +0.402 eV for the images. Beyond 6.14 Å the 75 far atoms' potentials differ from the model's by +0.096 V, with a scatter of 0.072 V. So E_corr = 0.402 − (−2)(0.096) = +0.593 eV.

E_defect − E_perfect = −1785.1000 − (−1848.8366) = 63.737 eV.

With the second sampling of k the same atoms gave this.

```
   1 F= -.17851762E+04 E0= -.17851762E+04  d E =-.324776E-28
```

There the difference is −1785.1762 − (−1848.9131) = 63.737 eV. The error bar is √(0.000² + 0.143² + 0.001²), which is rounded to 0.15 eV.

Against the pure elements, with E_F = 0, E_f = 63.737 + (0.593) + (−55.900) + (−2)(2.317) = 3.80 ± 0.15 eV. It becomes 3.80 + (−1.34) = 2.45 eV when Se-rich and 3.80 + (−0.59) = 3.20 eV when Se-poor.

##### Its transition levels

Its lowest states cross where E_F = (3.80 − (1.99))/2 = 0.90 eV, from 0 to −2.

#### The Pb interstitial, from void 1

##### Charge +2

VASP printed this energy after each step of the relaxation, in eV, and then these last iterations.

```
   1 F= -.19115130E+04 E0= -.19115130E+04  d E =-.279222E-44
   1 F= -.19114881E+04 E0= -.19114881E+04  d E =-.191149E+04
   2 F= -.19116382E+04 E0= -.19116382E+04  d E =-.191164E+04
   3 F= -.19116547E+04 E0= -.19116547E+04  d E =-.191165E+04
   4 F= -.19116849E+04 E0= -.19116849E+04  d E =-.191168E+04
   5 F= -.19116919E+04 E0= -.19116919E+04  d E =-.191169E+04
   6 F= -.19117020E+04 E0= -.19117020E+04  d E =-.191170E+04
   7 F= -.19117029E+04 E0= -.19117029E+04  d E =-.191170E+04
   8 F= -.19117058E+04 E0= -.19117058E+04  d E =-.191171E+04
   1 F= -.19117063E+04 E0= -.19117063E+04  d E =-.643324E-36

       N       E                     dE             d eps       ncg     rms          rms(c)
...
DAV:   3    -0.191173161944E+04    0.37342E-01   -0.41533E-01  1008   0.146E+00    0.123E+00
DAV:   4    -0.191170709365E+04    0.24526E-01   -0.21739E-01  1008   0.992E-01    0.567E-01
DAV:   5    -0.191170676434E+04    0.32931E-03   -0.52834E-02   980   0.442E-01    0.311E-01
DAV:   6    -0.191170662475E+04    0.13959E-03   -0.11888E-02   936   0.224E-01    0.236E-01
DAV:   7    -0.191170631701E+04    0.30774E-03   -0.29421E-03   852   0.108E-01    0.127E-01
DAV:   8    -0.191170628491E+04    0.32102E-04   -0.75490E-04   528   0.613E-02
   1 F= -.19117063E+04 E0= -.19117063E+04  d E =-.643324E-36

  free  energy   TOTEN  =     -1911.70628491 eV
  energy  without entropy=    -1911.70628491  energy(sigma->0) =    -1911.70628491
```

At this charge every ion could keep its nominal one. It started from PET-MAD's structure, slightly shaken. In 10 steps F fell by 0.19 eV, E0 ended at −1911.7063 eV, and the largest force ended at 0.032 eV/Å. Its electrons are even in number, and this run had no unpaired spins. The relaxation and the second sampling of k took 30 min of wall time on 16 CPU cores.

Its atoms are Si 1 to 24, Ti 25 to 32, Se 33 to 104 and Pb 105 to 113. These are the relaxed atoms nearest to the defect, and any others that moved far.

| Atom | From the defect (Å) | Offset x, y, z (Å) | Moved (Å) |
|---|---|---|---|
| Pb113 (the defect's) | 0.00 | 0.00 0.00 0.00 |  |
| Se57 | 2.88 | 1.71 0.69 2.22 | 0.35 |
| Se63 | 3.02 | 2.42 −1.58 −0.87 | 0.16 |
| Se60 | 3.05 | −2.20 2.10 −0.15 | 0.30 |
| Se40 | 3.10 | −0.88 −2.85 0.85 | 0.21 |
| Se53 | 3.12 | 0.91 2.27 −1.93 | 0.09 |
| Si12 | 3.55 | −1.35 2.31 −2.33 | 0.16 |
| Pb105 | 3.56 | 0.16 −2.62 −2.40 | 0.41 |
| Se99 | 3.91 | −3.52 −1.50 −0.76 | 0.09 |
| Se55 | 3.92 | −1.97 0.39 −3.37 | 0.06 |
| Se68 | 4.10 | −1.48 −0.24 3.81 | 0.05 |
| Si8 | 4.34 | 0.57 0.59 4.27 | 0.13 |
| Si9 | 4.40 | −1.50 4.02 0.97 | 0.15 |
| Si7 | 4.42 | 1.75 2.97 2.77 | 0.14 |

These pairs are much closer than any of their kind in the perfect crystal: Pb–Pb at 3.56 Å.

VASP's levels round the last filled one were these, in eV.

```
 k-point     1 :       0.2300    0.2700   -0.2500
  band No.  band energies     occupation
    361       2.3609      2.00000
    362       2.3885      2.00000
    363       2.4094      2.00000
    364       2.4290      2.00000
    365       2.4524      2.00000
    366       2.5598      2.00000
    367       3.5162      0.00000
    368       3.5542      0.00000
    369       3.5713      0.00000
    370       3.6219      0.00000
    371       3.7001      0.00000
    372       3.7722      0.00000
```

The mean potential at the atoms differs from the perfect cell's so that −0.117 eV is added to each, and the perfect cell's highest filled level, 2.401 eV, is taken away. The shares are from VASP's projections on the atoms.

| Band | Level (eV) | Filling | Atoms spanned | Largest shares |
|---|---|---|---|---|
| 366 | 0.04 | 1.00 | 50.3 | Se69 4%, Se85 4%, Se34 3% |
| 367 | 1.00 | 0.00 | 7.6 | Ti27 22%, Ti28 20%, Ti31 12% |

VASP's potentials at the atoms were these, in eV.

```
       1 -90.2930       2 -90.1639       3 -90.3367       4 -89.9981       5 -90.1839
       6 -90.3067       7 -90.5166       8 -90.5233       9 -90.2579      10 -90.1769
      11 -90.2580      12 -90.4408      13 -90.2252      14 -90.1204      15 -90.2032
      16 -89.9970      17 -90.2037      18 -90.3393      19 -90.2271      20 -90.2213
      21 -90.1809      22 -90.1028      23 -90.2798      24 -90.2801      25 -59.8123
      26 -59.7176      27 -59.7914      28 -59.8480      29 -59.7519      30 -59.7234
      31 -59.7629      32 -59.7875      33 -59.0828      34 -59.1352      35 -59.3114
      36 -59.2642      37 -59.4775      38 -59.3805      39 -59.2708      40 -59.6432
      41 -59.2221      42 -59.4344      43 -59.2854      44 -59.2248      45 -58.7019
      46 -59.3595      47 -59.1999      48 -59.3742      49 -58.6693      50 -59.0579
      51 -59.1957      52 -59.0891      53 -59.5708      54 -59.5230      55 -59.3841
      56 -59.2451      57 -60.0987      58 -59.6326      59 -59.2271      60 -59.7852
      61 -59.4296      62 -59.3603      63 -59.1603      64 -59.3509      65 -59.2105
      66 -59.5375      67 -58.5543      68 -59.3996      69 -59.0381      70 -59.1127
      71 -59.2044      72 -59.1768      73 -59.4300      74 -59.2347      75 -59.1975
      76 -59.5072      77 -59.2292      78 -59.3760      79 -59.3151      80 -59.2353
      81 -58.7484      82 -59.2383      83 -59.2271      84 -59.3435      85 -58.6321
      86 -59.0829      87 -59.1796      88 -59.0546      89 -59.2493      90 -59.2653
      91 -59.3203      92 -59.3124      93 -59.2546      94 -59.4476      95 -59.2126
      96 -59.4015      97 -59.4406      98 -59.3223      99 -58.7913     100 -59.3313
     101 -59.1698     102 -59.4461     103 -58.5753     104 -59.2029     105-100.4879
     106-100.3122     107-100.4390     108-100.3099     109-100.3901     110-100.3211
     111-100.4503     112-100.3045     113-100.7705
```

The point-charge model gives +0.402 eV for the images. Beyond 6.14 Å the 74 far atoms' potentials differ from the model's by −0.095 V, with a scatter of 0.037 V. So E_corr = 0.402 − (+2)(−0.095) = +0.592 eV.

E_defect − E_perfect = −1911.7063 − (−1848.8366) = −62.870 eV.

With the second sampling of k the same atoms gave this.

```
   1 F= -.19117925E+04 E0= -.19117925E+04  d E =-.749163E-41
```

There the difference is −1911.7925 − (−1848.9131) = −62.879 eV. The error bar is √(0.010² + 0.074² + 0.001²), which is rounded to 0.08 eV.

Against the pure elements, with E_F = 0, E_f = −62.870 + (0.592) − (−55.900) + (+2)(2.317) = −1.74 ± 0.08 eV. It becomes −1.74 − (−1.34) = −0.40 eV when Se-rich and −1.74 − (−0.59) = −1.15 eV when Se-poor.

##### Charge +1

VASP printed this energy after each step of the relaxation, in eV, and then these last iterations.

```
   1 F= -.19077292E+04 E0= -.19077282E+04  d E =-.200671E-02  mag=     1.0001
   1 F= -.19079383E+04 E0= -.19079381E+04  d E =-.190794E+04  mag=     0.9976
   2 F= -.19082360E+04 E0= -.19082360E+04  d E =-.190824E+04  mag=     0.9990
   3 F= -.19082353E+04 E0= -.19082353E+04  d E =-.190824E+04  mag=     0.9999
   4 F= -.19083004E+04 E0= -.19083004E+04  d E =-.190830E+04  mag=     1.0001
   5 F= -.19082952E+04 E0= -.19082952E+04  d E =-.190830E+04  mag=     1.0000
   6 F= -.19083161E+04 E0= -.19083161E+04  d E =-.190832E+04  mag=     1.0002
   7 F= -.19083156E+04 E0= -.19083156E+04  d E =-.190832E+04  mag=     1.0001
   8 F= -.19083210E+04 E0= -.19083210E+04  d E =-.190832E+04  mag=     1.0000
   1 F= -.19083216E+04 E0= -.19083216E+04  d E =-.220709E-15  mag=     1.0000

       N       E                     dE             d eps       ncg     rms          rms(c)
...
DAV:   3    -0.190834839222E+04    0.74957E-01   -0.55501E-01  1992   0.168E+00    0.130E+00
DAV:   4    -0.190832729100E+04    0.21101E-01   -0.28516E-01  2064   0.109E+00    0.723E-01
DAV:   5    -0.190832228673E+04    0.50043E-02   -0.72109E-02  1880   0.578E-01    0.364E-01
DAV:   6    -0.190832246723E+04   -0.18050E-03   -0.21217E-02  2012   0.298E-01    0.289E-01
DAV:   7    -0.190832173495E+04    0.73228E-03   -0.65574E-03  1784   0.166E-01    0.137E-01
DAV:   8    -0.190832163093E+04    0.10402E-03   -0.10578E-03  1172   0.720E-02
   1 F= -.19083216E+04 E0= -.19083216E+04  d E =-.220709E-15  mag=     1.0000

  free  energy   TOTEN  =     -1908.32163093 eV
  energy  without entropy=    -1908.32163093  energy(sigma->0) =    -1908.32163093
```

It has 1 electron more than the nominal charges would give. It started from PET-MAD's structure, with the bonds round one or two ions bent to hold the extra charge, slightly shaken. In 10 steps F fell by 0.59 eV, E0 ended at −1908.3216 eV, and the largest force ended at 0.034 eV/Å. The cell's moment is 1.00 μB. The relaxation and the second sampling of k took 73 min of wall time on 16 CPU cores.

Its atoms are Si 1 to 24, Ti 25 to 32, Se 33 to 104 and Pb 105 to 113. These are the relaxed atoms nearest to the defect, and any others that moved far or hold much spin, with the moments that VASP found in their spheres.

| Atom | From the defect (Å) | Offset x, y, z (Å) | Moved (Å) | Moment (μB) |
|---|---|---|---|---|
| Pb113 (the defect's) | 0.00 | 0.00 0.00 0.00 |  | 0.00 |
| Se57 | 2.89 | 1.70 0.67 2.24 | 0.33 | 0.00 |
| Se63 | 3.03 | 2.45 −1.58 −0.83 | 0.13 | 0.00 |
| Se60 | 3.04 | −2.20 2.09 −0.11 | 0.32 | 0.00 |
| Se53 | 3.06 | 0.92 2.22 −1.89 | 0.11 | −0.01 |
| Se40 | 3.12 | −0.87 −2.86 0.89 | 0.20 | 0.00 |
| Si12 | 3.51 | −1.35 2.30 −2.29 | 0.17 | 0.00 |
| Pb105 | 3.53 | 0.21 −2.58 −2.39 | 0.39 | 0.00 |
| Se55 | 3.88 | −1.96 0.39 −3.33 | 0.09 | −0.01 |
| Se99 | 3.90 | −3.51 −1.52 −0.73 | 0.09 | 0.00 |
| Se68 | 4.13 | −1.47 −0.25 3.85 | 0.05 | 0.00 |
| Si8 | 4.37 | 0.59 0.56 4.29 | 0.12 | 0.00 |
| Si9 | 4.39 | −1.50 4.00 1.01 | 0.17 | 0.00 |
| Si7 | 4.43 | 1.75 2.95 2.80 | 0.14 | 0.00 |
| Ti28 | 5.03 | 2.08 1.68 −4.26 | 0.14 | 0.51 |
| Ti27 | 5.75 | −0.52 0.63 −5.69 | 0.10 | 0.48 |

These pairs are much closer than any of their kind in the perfect crystal: Pb–Pb at 3.53 Å.

VASP's levels round the last filled one were these, in eV.

```
 spin component 1
 k-point     1 :       0.2300    0.2700   -0.2500
  band No.  band energies     occupation
    362       2.3909      1.00000
    363       2.4119      1.00000
    364       2.4360      1.00000
    365       2.4601      1.00000
    366       2.5971      1.00000
    367       3.2579      1.00000
    368       3.5381      0.00000
    369       3.5837      0.00000
    370       3.6312      0.00000
    371       3.7703      0.00000
    372       3.8480      0.00000
    373       3.8879      0.00000
 spin component 2
 k-point     1 :       0.2300    0.2700   -0.2500
  band No.  band energies     occupation
    361       2.3654      1.00000
    362       2.3949      1.00000
    363       2.4124      1.00000
    364       2.4389      1.00000
    365       2.4627      1.00000
    366       2.6064      1.00000
    367       3.5421      0.00000
    368       3.5887      0.00000
    369       3.6381      0.00000
    370       3.7754      0.00000
    371       3.8609      0.00000
    372       3.9035      0.00000
```

The mean potential at the atoms differs from the perfect cell's so that −0.136 eV is added to each, and the perfect cell's highest filled level, 2.401 eV, is taken away. The shares are from VASP's projections on the atoms.

| Spin | Band | Level (eV) | Filling | Atoms spanned | Largest shares |
|---|---|---|---|---|---|
| up | 367 | 0.72 | 1.00 | 2.8 | Ti28 42%, Ti27 42%, Se52 4% |
| up | 368 | 1.00 | 0.00 | 4.8 | Ti25 31%, Ti26 28%, Ti30 12% |
| down | 366 | 0.07 | 1.00 | 39.8 | Se51 5%, Se52 5%, Se87 5% |
| down | 367 | 1.01 | 0.00 | 5.2 | Ti25 29%, Ti26 26%, Ti30 13% |

VASP's potentials at the atoms were these, in eV.

```
       1 -90.3426       2 -90.2131       3 -90.3821       4 -90.0461       5 -90.2093
       6 -90.3197       7 -90.5507       8 -90.5498       9 -90.2804      10 -90.1773
      11 -90.2102      12 -90.4029      13 -90.2884      14 -90.1832      15 -90.2458
      16 -90.0368      17 -90.2365      18 -90.3584      19 -90.2784      20 -90.2695
      21 -90.2074      22 -90.1153      23 -90.1686      24 -90.1944      25 -59.7978
      26 -59.7047      27 -58.9993      28 -59.1363      29 -59.7704      30 -59.7364
      31 -59.7011      32 -59.7393      33 -59.0893      34 -59.1493      35 -59.2616
      36 -59.3133      37 -59.4997      38 -59.4221      39 -59.3230      40 -59.6425
      41 -59.2221      42 -59.4783      43 -59.2989      44 -59.2700      45 -58.6994
      46 -59.3651      47 -59.2347      48 -59.3895      49 -58.6388      50 -59.1147
      51 -58.8286      52 -58.6444      53 -59.5210      54 -59.5529      55 -59.2862
      56 -59.2880      57 -60.1227      58 -59.6477      59 -59.0842      60 -59.7941
      61 -59.2748      62 -59.3252      63 -59.1794      64 -59.3188      65 -59.0160
      66 -59.5366      67 -58.5883      68 -59.4124      69 -59.0625      70 -59.1416
      71 -59.2221      72 -59.2437      73 -59.4413      74 -59.2916      75 -59.2673
      76 -59.5499      77 -59.2552      78 -59.4090      79 -59.3309      80 -59.2770
      81 -58.7607      82 -59.2572      83 -59.2628      84 -59.3813      85 -58.6327
      86 -59.1303      87 -59.1391      88 -58.9984      89 -59.1951      90 -59.3131
      91 -59.1905      92 -59.3490      93 -59.3068      94 -59.4876      95 -59.1333
      96 -59.3901      97 -59.3685      98 -59.3042      99 -58.8236     100 -59.1764
     101 -59.1287     102 -59.4706     103 -58.5757     104 -59.2410     105-100.4434
     106-100.3191     107-100.3960     108-100.2213     109-100.4272     110-100.3568
     111-100.4449     112-100.2822     113-100.7839
```

The point-charge model gives +0.100 eV for the images. Beyond 6.14 Å the 72 far atoms' potentials differ from the model's by −0.139 V, with a scatter of 0.076 V. So E_corr = 0.100 − (+1)(−0.139) = +0.239 eV.

E_defect − E_perfect = −1908.3216 − (−1848.8366) = −59.485 eV.

With the second sampling of k the same atoms gave this.

```
   1 F= -.19084166E+04 E0= -.19084166E+04  d E =-.250868E-13  mag=     1.0000
```

There the difference is −1908.4165 − (−1848.9131) = −59.503 eV. The error bar is √(0.018² + 0.076² + 0.002²), which is rounded to 0.08 eV.

Against the pure elements, with E_F = 0, E_f = −59.485 + (0.239) − (−55.900) + (+1)(2.317) = −1.03 ± 0.08 eV. It becomes −1.03 − (−1.34) = 0.32 eV when Se-rich and −1.03 − (−0.59) = −0.44 eV when Se-poor.

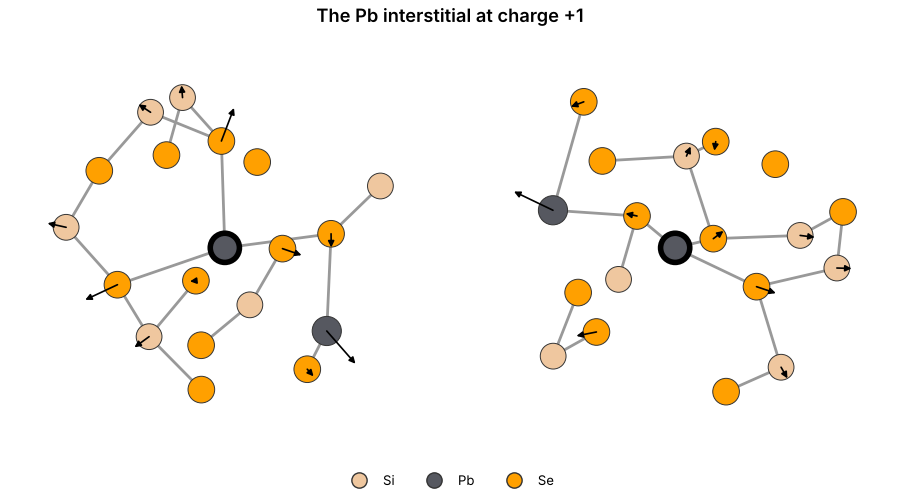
The relaxed atoms within 4.7 Å of the Pb interstitial at charge +1, in two views. The defect's own atom has a thick black ring. An arrow starts at an atom's new place and shows the move that brought it there, 3 times enlarged, where that is over 0.1 Å.

##### Charge 0

VASP printed this energy after each step of the relaxation, in eV, and then these last iterations.

```
   1 F= -.19040250E+04 E0= -.19040217E+04  d E =-.656885E-02  mag=     0.2837
   1 F= -.19043849E+04 E0= -.19043849E+04  d E =-.190438E+04  mag=     0.0000
   2 F= -.19047932E+04 E0= -.19047932E+04  d E =-.190479E+04  mag=    -0.0000
   3 F= -.19047742E+04 E0= -.19047742E+04  d E =-.190477E+04  mag=     0.0000
   4 F= -.19048849E+04 E0= -.19048849E+04  d E =-.190488E+04  mag=    -0.0000
   5 F= -.19048593E+04 E0= -.19048593E+04  d E =-.190486E+04  mag=     0.0000
   6 F= -.19049066E+04 E0= -.19049066E+04  d E =-.190491E+04  mag=    -0.0000
   7 F= -.19049007E+04 E0= -.19049007E+04  d E =-.190490E+04  mag=    -0.0000
   8 F= -.19049121E+04 E0= -.19049121E+04  d E =-.190491E+04  mag=     0.0000
   9 F= -.19049067E+04 E0= -.19049067E+04  d E =-.190491E+04  mag=    -0.0000
  10 F= -.19049135E+04 E0= -.19049135E+04  d E =-.190491E+04  mag=    -0.0000
  11 F= -.19049059E+04 E0= -.19049059E+04  d E =-.190491E+04  mag=     0.0000
  12 F= -.19049159E+04 E0= -.19049159E+04  d E =-.190492E+04  mag=    -0.0000
  13 F= -.19049084E+04 E0= -.19049084E+04  d E =-.190491E+04  mag=     0.0000
  14 F= -.19049154E+04 E0= -.19049154E+04  d E =-.190492E+04  mag=     0.0000
  15 F= -.19049072E+04 E0= -.19049072E+04  d E =-.190491E+04  mag=     0.0000
   1 F= -.19049080E+04 E0= -.19049080E+04  d E =-.845446E-13  mag=     0.0000

       N       E                     dE             d eps       ncg     rms          rms(c)
DAV:   1    -0.190490797549E+04   -0.19049E+04   -0.15696E-04   880   0.166E-02    0.201E-02
DAV:   2    -0.190490797714E+04   -0.16448E-05   -0.20867E-05   784   0.108E-02    0.175E-02
DAV:   3    -0.190490797791E+04   -0.77189E-06   -0.84762E-06   772   0.667E-03
   1 F= -.19049080E+04 E0= -.19049080E+04  d E =-.845446E-13  mag=     0.0000

  free  energy   TOTEN  =     -1904.90797791 eV
  energy  without entropy=    -1904.90797791  energy(sigma->0) =    -1904.90797791
```

It has 2 electrons more than the nominal charges would give. It started from PET-MAD's structure, with the bonds round one or two ions bent to hold the extra charge, slightly shaken. In 17 steps F fell by 0.88 eV, E0 ended at −1904.9080 eV, and the largest force ended at 0.161 eV/Å. The cell's moment is 0.00 μB. The relaxation and the second sampling of k took 164 min of wall time on 16 CPU cores.

Its atoms are Si 1 to 24, Ti 25 to 32, Se 33 to 104 and Pb 105 to 113. These are the relaxed atoms nearest to the defect, and any others that moved far or hold much spin, with the moments that VASP found in their spheres.

| Atom | From the defect (Å) | Offset x, y, z (Å) | Moved (Å) | Moment (μB) |
|---|---|---|---|---|
| Pb113 (the defect's) | 0.00 | 0.00 0.00 0.00 |  | 0.00 |
| Se57 | 2.91 | 1.68 0.68 2.27 | 0.30 | 0.00 |
| Se63 | 3.00 | 2.43 −1.58 −0.78 | 0.17 | 0.00 |
| Se60 | 3.05 | −2.20 2.11 −0.06 | 0.32 | 0.00 |
| Se53 | 3.05 | 0.90 2.25 −1.85 | 0.11 | −0.01 |
| Se40 | 3.13 | −0.87 −2.84 0.97 | 0.20 | 0.00 |
| Si12 | 3.50 | −1.36 2.31 −2.24 | 0.18 | 0.00 |
| Pb105 | 3.56 | 0.20 −2.64 −2.38 | 0.47 | 0.00 |
| Se55 | 3.84 | −1.97 0.41 −3.27 | 0.09 | −0.01 |
| Se99 | 3.88 | −3.53 −1.50 −0.64 | 0.08 | 0.00 |
| Se68 | 4.18 | −1.48 −0.24 3.90 | 0.04 | 0.00 |
| Si8 | 4.42 | 0.59 0.57 4.34 | 0.11 | 0.00 |
| Si9 | 4.42 | −1.51 4.02 1.06 | 0.16 | 0.00 |
| Si7 | 4.45 | 1.74 2.95 2.84 | 0.11 | 0.00 |
| Ti28 | 4.98 | 2.06 1.69 −4.21 | 0.18 | 0.50 |
| Ti27 | 5.71 | −0.54 0.63 −5.65 | 0.08 | 0.48 |
| Ti26 | 7.40 | 0.64 −5.97 −4.32 | 0.15 | −0.48 |
| Ti25 | 9.29 | −1.95 −7.01 −5.77 | 0.11 | −0.51 |

These pairs are much closer than any of their kind in the perfect crystal: Pb–Pb at 3.56 Å.

VASP's levels round the last filled one were these, in eV.

```
 spin component 1
 k-point     1 :       0.2300    0.2700   -0.2500
  band No.  band energies     occupation
    362       2.4063      1.00000
    363       2.4213      1.00000
    364       2.4530      1.00000
    365       2.4899      1.00000
    366       2.6384      1.00000
    367       3.2725      1.00000
    368       3.5962      0.00000
    369       3.6639      0.00000
    370       3.8447      0.00000
    371       3.9121      0.00000
    372       3.9792      0.00000
    373       4.0067      0.00000
 spin component 2
 k-point     1 :       0.2300    0.2700   -0.2500
  band No.  band energies     occupation
    362       2.4078      1.00000
    363       2.4227      1.00000
    364       2.4565      1.00000
    365       2.4927      1.00000
    366       2.6370      1.00000
    367       3.2860      1.00000
    368       3.6015      0.00000
    369       3.6586      0.00000
    370       3.8610      0.00000
    371       3.9010      0.00000
    372       3.9878      0.00000
    373       4.0082      0.00000
```

The mean potential at the atoms differs from the perfect cell's so that −0.155 eV is added to each, and the perfect cell's highest filled level, 2.401 eV, is taken away. The shares are from VASP's projections on the atoms.

| Spin | Band | Level (eV) | Filling | Atoms spanned | Largest shares |
|---|---|---|---|---|---|
| up | 367 | 0.72 | 1.00 | 2.9 | Ti27 42%, Ti28 41%, Se52 4% |
| up | 368 | 1.04 | 0.00 | 3.6 | Ti31 37%, Ti32 37%, Ti30 6% |
| down | 367 | 0.73 | 1.00 | 2.8 | Ti25 43%, Ti26 41%, Se33 4% |
| down | 368 | 1.05 | 0.00 | 4 | Ti31 35%, Ti32 34%, Ti30 8% |

An extra carrier sits on Ti25, 9.3 Å away, so this state is a polaron at a distance from the defect, and a nearer ion might bind it more strongly.

E_defect − E_perfect = −1904.9080 − (−1848.8366) = −56.071 eV.

With the second sampling of k the same atoms gave this.

```
   1 F= -.19050164E+04 E0= -.19050164E+04  d E =-.934165E-18  mag=     0.0000
```

There the difference is −1905.0164 − (−1848.9131) = −56.103 eV. The error bar is √(0.032² + 0.014²), which is rounded to 0.04 eV.

Against the pure elements, with E_F = 0, E_f = −56.071 − (−55.900) = −0.17 ± 0.04 eV. It becomes −0.17 − (−1.34) = 1.17 eV when Se-rich and −0.17 − (−0.59) = 0.42 eV when Se-poor.

##### Its transition levels

Its lowest states cross where E_F = (−1.03 − (−1.74))/1 = 0.71 eV, from +2 to +1 and E_F = (−0.17 − (−1.03))/1 = 0.86 eV, from +1 to 0.

#### The Pb-on-Ti antisite, on site Ti1

##### Charge 0, started with one Pb oxidised by two

VASP printed this energy after each step of the relaxation, in eV, and then these last iterations.

```
   1 F= -.18867133E+04 E0= -.18867133E+04  d E =-.133580E-31
   1 F= -.18882180E+04 E0= -.18882180E+04  d E =-.188822E+04
   2 F= -.18881788E+04 E0= -.18881788E+04  d E =-.188818E+04
   3 F= -.18884571E+04 E0= -.18884571E+04  d E =-.188846E+04
   4 F= -.18885002E+04 E0= -.18885002E+04  d E =-.188850E+04
   5 F= -.18885932E+04 E0= -.18885932E+04  d E =-.188859E+04
   6 F= -.18885938E+04 E0= -.18885938E+04  d E =-.188859E+04
   7 F= -.18886168E+04 E0= -.18886168E+04  d E =-.188862E+04
   8 F= -.18886178E+04 E0= -.18886178E+04  d E =-.188862E+04
   9 F= -.18886226E+04 E0= -.18886226E+04  d E =-.188862E+04
  10 F= -.18886234E+04 E0= -.18886234E+04  d E =-.188862E+04
  11 F= -.18886255E+04 E0= -.18886255E+04  d E =-.188863E+04
   1 F= -.18886252E+04 E0= -.18886252E+04  d E =-.166090E-44

       N       E                     dE             d eps       ncg     rms          rms(c)
...
DAV:   4    -0.188863888268E+04    0.22318E-01   -0.71568E-01  1000   0.168E+00    0.119E+00
DAV:   5    -0.188862614559E+04    0.12737E-01   -0.17610E-01   968   0.862E-01    0.662E-01
DAV:   6    -0.188862570429E+04    0.44130E-03   -0.39433E-02   992   0.422E-01    0.390E-01
DAV:   7    -0.188862538976E+04    0.31453E-03   -0.15518E-02   904   0.244E-01    0.234E-01
DAV:   8    -0.188862514708E+04    0.24268E-03   -0.46395E-03   928   0.151E-01    0.121E-01
DAV:   9    -0.188862518135E+04   -0.34273E-04   -0.98447E-04   592   0.774E-02
   1 F= -.18886252E+04 E0= -.18886252E+04  d E =-.166090E-44

  free  energy   TOTEN  =     -1888.62518135 eV
  energy  without entropy=    -1888.62518135  energy(sigma->0) =    -1888.62518135
```

It has 2 holes more than the nominal charges would give. It started from the atoms of charge −1, with that cation's neighbours drawn in. In 13 steps F fell by 1.91 eV, E0 ended at −1888.6252 eV, and the largest force ended at 0.042 eV/Å. Its electrons are even in number, and this run had no unpaired spins. The relaxation and the second sampling of k took 43 min of wall time on 16 CPU cores.

Its atoms are Si 1 to 24, Ti 25 to 31, Se 32 to 103 and Pb 104 to 112. These are the relaxed atoms nearest to the defect, and any others that moved far.

| Atom | From the defect (Å) | Offset x, y, z (Å) | Moved (Å) |
|---|---|---|---|
| Pb104 (the defect's) | 0.00 | 0.00 0.00 0.00 | 0.43 |
| Se32 | 2.66 | 2.17 −0.48 1.47 | 0.44 |
| Se78 | 2.81 | −2.03 1.76 −0.82 | 0.15 |
| Se40 | 2.81 | 1.28 −0.08 −2.50 | 0.23 |
| Se82 | 2.83 | −1.84 −1.88 −1.06 | 0.51 |
| Se72 | 3.06 | −1.47 0.26 2.67 | 0.30 |
| Se33 | 3.18 | 1.12 2.96 0.27 | 0.32 |
| Si17 | 3.43 | −2.72 −0.04 −2.09 | 0.10 |
| Ti25 | 3.70 | 2.82 1.91 1.45 | 0.24 |
| Ti29 | 4.05 | −3.39 1.60 1.53 | 0.10 |
| Si5 | 4.07 | 3.51 0.00 −2.06 | 0.08 |
| Pb106 | 4.10 | 0.44 −2.98 −2.79 | 0.21 |
| Se63 | 4.19 | −0.89 −3.36 2.34 | 0.04 |
| Si6 | 4.21 | −0.68 2.23 3.50 | 0.08 |

VASP's levels round the last filled one were these, in eV.

```
 k-point     1 :       0.2300    0.2700   -0.2500
  band No.  band energies     occupation
    357       2.2719      2.00000
    358       2.3025      2.00000
    359       2.3270      2.00000
    360       2.3538      2.00000
    361       2.4205      2.00000
    362       2.5116      2.00000
    363       3.0385      0.00000
    364       3.4472      0.00000
    365       3.4917      0.00000
    366       3.5272      0.00000
    367       3.6842      0.00000
    368       3.7332      0.00000
```

The mean potential at the atoms differs from the perfect cell's so that −0.054 eV is added to each, and the perfect cell's highest filled level, 2.401 eV, is taken away. The shares are from VASP's projections on the atoms.

| Band | Level (eV) | Filling | Atoms spanned | Largest shares |
|---|---|---|---|---|
| 362 | 0.06 | 1.00 | 37 | Se33 9%, Se42 5%, Se45 4% |
| 363 | 0.58 | 0.00 | 11.5 | Se32 18%, Pb104 15%, Se78 10% |

E_defect − E_perfect = −1888.6252 − (−1848.8366) = −39.789 eV.

With the second sampling of k the same atoms gave this.

```
   1 F= -.18886993E+04 E0= -.18886993E+04  d E =-.358701E-45
```

There the difference is −1888.6993 − (−1848.9131) = −39.786 eV. The error bar is √(0.002² + 0.002²), which is rounded to 0.01 eV.

Against the pure elements, with E_F = 0, E_f = −39.789 + (−12.697) − (−55.900) = 3.41 ± 0.01 eV. It becomes 3.41 + (−3.85) − (−1.34) = 0.91 eV when Se-rich and 3.41 + (−2.35) − (−0.59) = 1.66 eV when Se-poor.

Another start ended at nearly the same energy, in 32 min of wall time on 16 CPU cores.

```
1 F= -.18886235E+04 E0= -.18886235E+04  d E =-.739096E-47  mag=     0.0000
```

##### Charge −1

VASP printed this energy after each step of the relaxation, in eV, and then these last iterations.

```
   1 F= -.18836046E+04 E0= -.18836012E+04  d E =-.686771E-02  mag=     0.9986
   1 F= -.18852265E+04 E0= -.18852265E+04  d E =-.188523E+04  mag=     1.0002
   2 F= -.18854064E+04 E0= -.18854064E+04  d E =-.188541E+04  mag=     1.0002
   3 F= -.18856614E+04 E0= -.18856614E+04  d E =-.188566E+04  mag=     0.9999
   4 F= -.18856692E+04 E0= -.18856692E+04  d E =-.188567E+04  mag=     1.0001
   5 F= -.18857202E+04 E0= -.18857202E+04  d E =-.188572E+04  mag=     1.0000
   6 F= -.18857202E+04 E0= -.18857202E+04  d E =-.188572E+04  mag=     1.0001
   7 F= -.18857322E+04 E0= -.18857322E+04  d E =-.188573E+04  mag=     1.0000
   8 F= -.18857325E+04 E0= -.18857325E+04  d E =-.188573E+04  mag=     1.0000
   9 F= -.18857386E+04 E0= -.18857386E+04  d E =-.188574E+04  mag=     1.0000
  10 F= -.18857405E+04 E0= -.18857405E+04  d E =-.188574E+04  mag=     1.0000
  11 F= -.18857424E+04 E0= -.18857424E+04  d E =-.188574E+04  mag=     1.0000
  12 F= -.18857410E+04 E0= -.18857410E+04  d E =-.188574E+04  mag=     1.0000
   1 F= -.18857421E+04 E0= -.18857421E+04  d E =-.101454E-14  mag=     1.0000

       N       E                     dE             d eps       ncg     rms          rms(c)
...
DAV:   3    -0.188575787154E+04    0.38686E-01   -0.24602E-01  1960   0.123E+00    0.937E-01
DAV:   4    -0.188574649607E+04    0.11375E-01   -0.16755E-01  2040   0.853E-01    0.550E-01
DAV:   5    -0.188574286194E+04    0.36341E-02   -0.43493E-02  1920   0.441E-01    0.275E-01
DAV:   6    -0.188574268586E+04    0.17608E-03   -0.12817E-02  1952   0.232E-01    0.217E-01
DAV:   7    -0.188574226761E+04    0.41825E-03   -0.44250E-03  1840   0.128E-01    0.109E-01
DAV:   8    -0.188574212363E+04    0.14398E-03   -0.66261E-04  1016   0.640E-02
   1 F= -.18857421E+04 E0= -.18857421E+04  d E =-.101454E-14  mag=     1.0000

  free  energy   TOTEN  =     -1885.74212363 eV
  energy  without entropy=    -1885.74212363  energy(sigma->0) =    -1885.74212363
```

It has 1 hole more than the nominal charges would give. It started from the perfect crystal's positions, with the bonds round one or two ions bent to hold the extra charge, slightly shaken. In 14 steps F fell by 2.14 eV, E0 ended at −1885.7421 eV, and the largest force ended at 0.035 eV/Å. The cell's moment is 1.00 μB. The relaxation and the second sampling of k took 73 min of wall time on 16 CPU cores.

Its atoms are Si 1 to 24, Ti 25 to 31, Se 32 to 103 and Pb 104 to 112. These are the relaxed atoms nearest to the defect, and any others that moved far or hold much spin, with the moments that VASP found in their spheres.

| Atom | From the defect (Å) | Offset x, y, z (Å) | Moved (Å) | Moment (μB) |
|---|---|---|---|---|
| Pb104 (the defect's) | 0.00 | 0.00 0.00 0.00 | 0.41 | 0.08 |
| Se32 | 2.73 | 2.18 −0.69 1.50 | 0.43 | 0.14 |
| Se40 | 2.86 | 1.30 −0.15 −2.54 | 0.24 | 0.05 |
| Se78 | 2.92 | −2.09 1.81 −0.93 | 0.12 | 0.08 |
| Se82 | 2.96 | −1.93 −1.91 −1.17 | 0.64 | 0.07 |
| Se33 | 3.04 | 1.13 2.80 0.28 | 0.22 | 0.00 |
| Se72 | 3.08 | −1.50 0.25 2.67 | 0.37 | 0.01 |
| Si17 | 3.49 | −2.75 −0.02 −2.15 | 0.14 | 0.00 |
| Ti25 | 3.59 | 2.81 1.68 1.48 | 0.06 | 0.04 |
| Ti29 | 3.96 | −3.34 1.60 1.42 | 0.04 | 0.01 |
| Pb106 | 4.10 | 0.38 −3.00 −2.77 | 0.13 | 0.00 |
| Si5 | 4.10 | 3.52 −0.07 −2.11 | 0.10 | 0.00 |
| Si6 | 4.18 | −0.65 2.18 3.50 | 0.10 | 0.00 |
| Se63 | 4.18 | −0.88 −3.39 2.29 | 0.08 | 0.00 |
| Se102 | 5.96 | −1.88 −3.61 −4.35 | 0.34 | 0.03 |

VASP's levels round the last filled one were these, in eV.

```
 spin component 1
 k-point     1 :       0.2300    0.2700   -0.2500
  band No.  band energies     occupation
    358       2.2973      1.00000
    359       2.3225      1.00000
    360       2.3480      1.00000
    361       2.4089      1.00000
    362       2.5636      1.00000
    363       2.7781      1.00000
    364       3.4494      0.00000
    365       3.4933      0.00000
    366       3.5334      0.00000
    367       3.6698      0.00000
    368       3.7547      0.00000
    369       3.8188      0.00000
 spin component 2
 k-point     1 :       0.2300    0.2700   -0.2500
  band No.  band energies     occupation
    357       2.2854      1.00000
    358       2.3218      1.00000
    359       2.3424      1.00000
    360       2.3851      1.00000
    361       2.4281      1.00000
    362       2.5985      1.00000
    363       2.9976      0.00000
    364       3.4532      0.00000
    365       3.4967      0.00000
    366       3.5426      0.00000
    367       3.6729      0.00000
    368       3.7693      0.00000
```

The mean potential at the atoms differs from the perfect cell's so that −0.065 eV is added to each, and the perfect cell's highest filled level, 2.401 eV, is taken away. The shares are from VASP's projections on the atoms.

| Spin | Band | Level (eV) | Filling | Atoms spanned | Largest shares |
|---|---|---|---|---|---|
| up | 363 | 0.31 | 1.00 | 15.5 | Se32 13%, Pb104 13%, Se82 9% |
| up | 364 | 0.98 | 0.00 | 5.6 | Ti30 27%, Ti31 27%, Ti27 12% |
| down | 362 | 0.13 | 1.00 | 22.5 | Se33 13%, Se42 6%, Se82 6% |
| down | 363 | 0.53 | 0.00 | 12.6 | Se32 16%, Pb104 14%, Se78 9% |

VASP's potentials at the atoms were these, in eV.

```
       1 -90.3876       2 -90.3587       3 -90.2335       4 -90.1985       5 -90.3200
       6 -90.3324       7 -90.3603       8 -90.3799       9 -90.2094      10 -90.2691
      11 -90.3791      12 -90.3952      13 -90.3938      14 -90.3283      15 -90.2221
      16 -90.2111      17 -90.2705      18 -90.2880      19 -90.3568      20 -90.3906
      21 -90.2304      22 -90.2417      23 -90.3855      24 -90.3866      25 -59.4070
      26 -59.8053      27 -59.8693      28 -59.8396      29 -59.7433      30 -59.8281
      31 -59.8773      32 -59.0103      33 -58.7962      34 -59.2492      35 -59.4045
      36 -59.4700      37 -59.3426      38 -59.4077      39 -59.5914      40 -59.2325
      41 -59.4311      42 -59.3161      43 -59.3998      44 -58.7704      45 -59.2700
      46 -59.3412      47 -59.5660      48 -58.8013      49 -59.2814      50 -59.2463
      51 -59.1517      52 -59.3759      53 -59.4192      54 -59.4292      55 -59.3015
      56 -59.4011      57 -59.5468      58 -59.2689      59 -59.4540      60 -59.5309
      61 -59.4807      62 -58.7505      63 -59.3891      64 -59.3113      65 -59.5124
      66 -58.7569      67 -59.3631      68 -59.1202      69 -59.2279      70 -59.2355
      71 -59.3923      72 -59.4053      73 -59.3646      74 -59.4090      75 -59.5749
      76 -59.3004      77 -59.4248      78 -59.4092      79 -59.4118      80 -58.7367
      81 -59.2979      82 -59.2320      83 -59.5390      84 -58.7924      85 -59.2929
      86 -59.2789      87 -59.1906      88 -59.3640      89 -59.4253      90 -59.4387
      91 -59.3046      92 -59.4144      93 -59.5805      94 -59.3285      95 -59.4611
      96 -59.5266      97 -59.4593      98 -58.8152      99 -59.3969     100 -59.3196
     101 -59.5823     102 -58.7844     103 -59.3624     104-100.1404     105-100.4419
     106-100.5010     107-100.4818     108-100.3554     109-100.4557     110-100.4809
     111-100.4880     112-100.4799
```

The point-charge model gives +0.100 eV for the images. Beyond 6.14 Å the 74 far atoms' potentials differ from the model's by −0.078 V, with a scatter of 0.026 V. So E_corr = 0.100 − (−1)(−0.078) = +0.022 eV.

E_defect − E_perfect = −1885.7421 − (−1848.8366) = −36.906 eV.

With the second sampling of k the same atoms gave this.

```
   1 F= -.18858319E+04 E0= -.18858319E+04  d E =-.681967E-22  mag=     1.0000
```

There the difference is −1885.8319 − (−1848.9131) = −36.919 eV. The error bar is √(0.013² + 0.026² + 0.004²), which is rounded to 0.03 eV.

Against the pure elements, with E_F = 0, E_f = −36.906 + (0.022) + (−12.697) − (−55.900) + (−1)(2.317) = 4.00 ± 0.03 eV. It becomes 4.00 + (−3.85) − (−1.34) = 1.50 eV when Se-rich and 4.00 + (−2.35) − (−0.59) = 2.25 eV when Se-poor.

##### Charge −2

VASP printed this energy after each step of the relaxation, in eV, and then these last iterations.

```
   1 F= -.18799702E+04 E0= -.18799637E+04  d E =-.131719E-01
   1 F= -.18819719E+04 E0= -.18819717E+04  d E =-.188197E+04
   2 F= -.18825312E+04 E0= -.18825312E+04  d E =-.188253E+04
   3 F= -.18826886E+04 E0= -.18826886E+04  d E =-.188269E+04
   4 F= -.18827616E+04 E0= -.18827616E+04  d E =-.188276E+04
   5 F= -.18827941E+04 E0= -.18827941E+04  d E =-.188279E+04
   6 F= -.18828076E+04 E0= -.18828076E+04  d E =-.188281E+04
   7 F= -.18828176E+04 E0= -.18828176E+04  d E =-.188282E+04
   8 F= -.18828245E+04 E0= -.18828245E+04  d E =-.188282E+04
   9 F= -.18828316E+04 E0= -.18828316E+04  d E =-.188283E+04
  10 F= -.18828357E+04 E0= -.18828357E+04  d E =-.188284E+04
  11 F= -.18828378E+04 E0= -.18828378E+04  d E =-.188284E+04
  12 F= -.18828385E+04 E0= -.18828385E+04  d E =-.188284E+04
  13 F= -.18828405E+04 E0= -.18828405E+04  d E =-.188284E+04
  14 F= -.18828404E+04 E0= -.18828404E+04  d E =-.188284E+04
   1 F= -.18828399E+04 E0= -.18828399E+04  d E =-.168097E-11

       N       E                     dE             d eps       ncg     rms          rms(c)
...
DAV:   3    -0.188284661962E+04    0.72066E-01   -0.35937E-01   976   0.138E+00    0.111E+00
DAV:   4    -0.188284644631E+04    0.17331E-03   -0.26433E-01  1056   0.100E+00    0.842E-01
DAV:   5    -0.188284051087E+04    0.59354E-02   -0.86573E-02   976   0.667E-01    0.403E-01
DAV:   6    -0.188284048838E+04    0.22499E-04   -0.17945E-02   944   0.299E-01    0.307E-01
DAV:   7    -0.188283990806E+04    0.58032E-03   -0.74770E-03   896   0.185E-01    0.147E-01
DAV:   8    -0.188283987734E+04    0.30715E-04   -0.14215E-03   704   0.843E-02
   1 F= -.18828399E+04 E0= -.18828399E+04  d E =-.168097E-11

  free  energy   TOTEN  =     -1882.83987734 eV
  energy  without entropy=    -1882.83987734  energy(sigma->0) =    -1882.83987734
```

At this charge every ion could keep its nominal one. It started from the perfect crystal's positions, slightly shaken. In 16 steps F fell by 2.87 eV, E0 ended at −1882.8399 eV, and the largest force ended at 0.030 eV/Å. Its electrons are even in number, and this run had no unpaired spins. The relaxation and the second sampling of k took 56 min of wall time on 16 CPU cores.

Its atoms are Si 1 to 24, Ti 25 to 31, Se 32 to 103 and Pb 104 to 112. These are the relaxed atoms nearest to the defect, and any others that moved far.

| Atom | From the defect (Å) | Offset x, y, z (Å) | Moved (Å) |
|---|---|---|---|
| Pb104 (the defect's) | 0.00 | 0.00 0.00 0.00 | 0.36 |
| Se32 | 2.80 | 2.18 −0.81 1.56 | 0.47 |
| Se40 | 2.90 | 1.30 −0.25 −2.58 | 0.30 |
| Se33 | 2.97 | 1.15 2.72 0.32 | 0.23 |
| Se78 | 3.00 | −2.17 1.82 −0.99 | 0.21 |
| Se82 | 3.08 | −2.04 −1.97 −1.19 | 0.74 |
| Se72 | 3.10 | −1.52 0.22 2.69 | 0.39 |
| Si17 | 3.52 | −2.79 −0.07 −2.15 | 0.19 |
| Ti25 | 3.54 | 2.81 1.51 1.52 | 0.12 |
| Ti29 | 3.91 | −3.32 1.56 1.36 | 0.08 |
| Pb106 | 4.07 | 0.27 −3.04 −2.69 | 0.13 |
| Si5 | 4.10 | 3.50 −0.16 −2.13 | 0.14 |
| Si6 | 4.17 | −0.65 2.14 3.52 | 0.11 |
| Se63 | 4.22 | −0.88 −3.44 2.29 | 0.10 |
| Se102 | 6.08 | −1.85 −3.72 −4.44 | 0.45 |

These pairs are much closer than any of their kind in the perfect crystal: Pb–Ti at 3.54 Å.

VASP's levels round the last filled one were these, in eV.

```
 k-point     1 :       0.2300    0.2700   -0.2500
  band No.  band energies     occupation
    358       2.3304      2.00000
    359       2.3436      2.00000
    360       2.4055      2.00000
    361       2.4489      2.00000
    362       2.6439      2.00000
    363       2.8422      2.00000
    364       3.4373      0.00000
    365       3.4862      0.00000
    366       3.5880      0.00000
    367       3.6619      0.00000
    368       3.7682      0.00000
    369       3.8252      0.00000
```

The mean potential at the atoms differs from the perfect cell's so that −0.076 eV is added to each, and the perfect cell's highest filled level, 2.401 eV, is taken away. The shares are from VASP's projections on the atoms.

| Band | Level (eV) | Filling | Atoms spanned | Largest shares |
|---|---|---|---|---|
| 362 | 0.17 | 1.00 | 20.1 | Se33 15%, Se42 7%, Se82 6% |
| 363 | 0.37 | 1.00 | 15.2 | Se32 12%, Pb104 12%, Se82 10% |
| 364 | 0.96 | 0.00 | 5.1 | Ti30 29%, Ti31 28%, Ti27 13% |

VASP's potentials at the atoms were these, in eV.

```
       1 -90.4083       2 -90.3479       3 -90.2537       4 -90.1568       5 -90.2414
       6 -90.3199       7 -90.4175       8 -90.4390       9 -90.2540      10 -90.3228
      11 -90.4081      12 -90.4264      13 -90.4238      14 -90.3378      15 -90.2393
      16 -90.1728      17 -90.1440      18 -90.2241      19 -90.4069      20 -90.4553
      21 -90.2514      22 -90.2984      23 -90.4234      24 -90.4192      25 -59.2746
      26 -59.8038      27 -59.8782      28 -59.7664      29 -59.6718      30 -59.8465
      31 -59.8773      32 -58.6306      33 -58.7196      34 -59.2155      35 -59.4071
      36 -59.3833      37 -59.3702      38 -59.4173      39 -59.5977      40 -58.9841
      41 -59.4247      42 -59.2737      43 -59.3275      44 -58.8137      45 -59.2025
      46 -59.2756      47 -59.4825      48 -58.8273      49 -59.2761      50 -59.2761
      51 -59.1769      52 -59.3990      53 -59.4801      54 -59.4467      55 -59.3438
      56 -59.4619      57 -59.5709      58 -59.2907      59 -59.5002      60 -59.5728
      61 -59.5239      62 -58.7577      63 -59.4093      64 -59.3343      65 -59.5532
      66 -58.6980      67 -59.4215      68 -59.0645      69 -59.1563      70 -59.1849
      71 -59.4154      72 -59.3630      73 -59.3918      74 -59.4345      75 -59.5958
      76 -59.1958      77 -59.4331      78 -59.1596      79 -59.3458      80 -58.6850
      81 -59.2516      82 -58.9412      83 -59.5271      84 -58.8367      85 -59.2672
      86 -59.3050      87 -59.2139      88 -59.3808      89 -59.4844      90 -59.4677
      91 -59.3496      92 -59.4774      93 -59.5991      94 -59.3371      95 -59.4939
      96 -59.5530      97 -59.5074      98 -58.8211      99 -59.4409     100 -59.3371
     101 -59.6243     102 -58.6493     103 -59.4260     104 -99.7606     105-100.4037
     106-100.3642     107-100.4548     108-100.3832     109-100.4264     110-100.4189
     111-100.5203     112-100.5079
```

The point-charge model gives +0.402 eV for the images. Beyond 6.14 Å the 75 far atoms' potentials differ from the model's by −0.099 V, with a scatter of 0.040 V. So E_corr = 0.402 − (−2)(−0.099) = +0.204 eV.

E_defect − E_perfect = −1882.8399 − (−1848.8366) = −34.003 eV.

With the second sampling of k the same atoms gave this.

```
   1 F= -.18829452E+04 E0= -.18829452E+04  d E =-.367724E-46
```

There the difference is −1882.9452 − (−1848.9131) = −34.032 eV. The error bar is √(0.029² + 0.080² + 0.002²), which is rounded to 0.09 eV.

Against the pure elements, with E_F = 0, E_f = −34.003 + (0.204) + (−12.697) − (−55.900) + (−2)(2.317) = 4.77 ± 0.09 eV. It becomes 4.77 + (−3.85) − (−1.34) = 2.27 eV when Se-rich and 4.77 + (−2.35) − (−0.59) = 3.02 eV when Se-poor.

##### Its transition levels

Its lowest states cross where E_F = (4.00 − (3.41))/1 = 0.59 eV, from 0 to −1 and E_F = (4.77 − (4.00))/1 = 0.77 eV, from −1 to −2.

#### The Pb-on-Si antisite, on site Si5

##### Charge 0, started with one Pb oxidised by two

VASP printed this energy after each step of the relaxation, in eV, and then these last iterations.

```
   1 F= -.18928785E+04 E0= -.18928785E+04  d E =-.247317E-47
   1 F= -.18941773E+04 E0= -.18941773E+04  d E =-.189418E+04
   2 F= -.18945078E+04 E0= -.18945078E+04  d E =-.189451E+04
   3 F= -.18946265E+04 E0= -.18946265E+04  d E =-.189463E+04
   4 F= -.18946897E+04 E0= -.18946897E+04  d E =-.189469E+04
   5 F= -.18947355E+04 E0= -.18947355E+04  d E =-.189474E+04
   6 F= -.18947622E+04 E0= -.18947622E+04  d E =-.189476E+04
   7 F= -.18947726E+04 E0= -.18947726E+04  d E =-.189477E+04
   8 F= -.18947780E+04 E0= -.18947780E+04  d E =-.189478E+04
   9 F= -.18947812E+04 E0= -.18947812E+04  d E =-.189478E+04
  10 F= -.18947842E+04 E0= -.18947842E+04  d E =-.189478E+04
  11 F= -.18947867E+04 E0= -.18947867E+04  d E =-.189479E+04
  12 F= -.18947881E+04 E0= -.18947881E+04  d E =-.189479E+04
  13 F= -.18947891E+04 E0= -.18947891E+04  d E =-.189479E+04
  14 F= -.18947903E+04 E0= -.18947903E+04  d E =-.189479E+04
   1 F= -.18947916E+04 E0= -.18947916E+04  d E =-.652758E-12

       N       E                     dE             d eps       ncg     rms          rms(c)
...
DAV:   3    -0.189480914163E+04    0.55592E-01   -0.40500E-01  1016   0.171E+00    0.135E+00
DAV:   4    -0.189479465911E+04    0.14483E-01   -0.26782E-01  1032   0.112E+00    0.815E-01
DAV:   5    -0.189479207523E+04    0.25839E-02   -0.93933E-02   984   0.668E-01    0.416E-01
DAV:   6    -0.189479202114E+04    0.54089E-04   -0.19709E-02   980   0.281E-01    0.284E-01
DAV:   7    -0.189479168471E+04    0.33642E-03   -0.56795E-03   920   0.155E-01    0.158E-01
DAV:   8    -0.189479162235E+04    0.62367E-04   -0.14346E-03   732   0.899E-02
   1 F= -.18947916E+04 E0= -.18947916E+04  d E =-.652758E-12

  free  energy   TOTEN  =     -1894.79162235 eV
  energy  without entropy=    -1894.79162235  energy(sigma->0) =    -1894.79162235
```

It has 2 holes more than the nominal charges would give. It started from the atoms of charge −1, with that cation's neighbours drawn in. In 16 steps F fell by 1.91 eV, E0 ended at −1894.7916 eV, and the largest force ended at 0.027 eV/Å. Its electrons are even in number, and this run had no unpaired spins. The relaxation and the second sampling of k took 43 min of wall time on 16 CPU cores.

Its atoms are Si 1 to 23, Ti 24 to 31, Se 32 to 103 and Pb 104 to 112. These are the relaxed atoms nearest to the defect, and any others that moved far.

| Atom | From the defect (Å) | Offset x, y, z (Å) | Moved (Å) |
|---|---|---|---|
| Pb104 (the defect's) | 0.00 | 0.00 0.00 0.00 | 0.17 |
| Se40 | 2.64 | −2.61 0.18 −0.36 | 0.44 |
| Se43 | 2.65 | 0.79 0.59 −2.46 | 0.44 |
| Se42 | 2.67 | 0.79 2.13 1.40 | 0.24 |
| Se46 | 2.69 | 1.42 −1.56 1.66 | 0.43 |
| Si4 | 3.55 | 0.28 −1.48 −3.22 | 0.19 |
| Ti28 | 3.58 | 2.78 0.58 2.19 | 0.12 |
| Se66 | 3.64 | 0.68 −3.12 −1.74 | 0.32 |
| Se32 | 3.65 | −1.58 −0.50 3.26 | 0.14 |
| Se76 | 3.84 | 3.83 0.18 −0.15 | 0.13 |
| Ti25 | 4.00 | −0.62 1.77 3.53 | 0.08 |
| Ti24 | 4.02 | −3.42 0.53 2.05 | 0.06 |
| Pb106 | 4.18 | −3.14 −2.73 −0.45 | 0.12 |
| Pb110 | 4.21 | 3.18 −2.73 −0.40 | 0.19 |

VASP's levels round the last filled one were these, in eV.

```
 k-point     1 :       0.2300    0.2700   -0.2500
  band No.  band energies     occupation
    360       2.2592      2.00000
    361       2.3032      2.00000
    362       2.3323      2.00000
    363       2.3564      2.00000
    364       2.3740      2.00000
    365       2.4833      2.00000
    366       3.2114      0.00000
    367       3.4423      0.00000
    368       3.4889      0.00000
    369       3.5124      0.00000
    370       3.6091      0.00000
    371       3.6562      0.00000
```

The mean potential at the atoms differs from the perfect cell's so that −0.050 eV is added to each, and the perfect cell's highest filled level, 2.401 eV, is taken away. The shares are from VASP's projections on the atoms.

| Band | Level (eV) | Filling | Atoms spanned | Largest shares |
|---|---|---|---|---|
| 365 | 0.03 | 1.00 | 44.5 | Se69 5%, Se33 5%, Se45 4% |
| 366 | 0.76 | 0.00 | 9.1 | Ti28 22%, Ti29 16%, Pb104 10% |

E_defect − E_perfect = −1894.7916 − (−1848.8366) = −45.955 eV.

With the second sampling of k the same atoms gave this.

```
   1 F= -.18948575E+04 E0= -.18948575E+04  d E =-.511140E-37
```

There the difference is −1894.8575 − (−1848.9131) = −45.944 eV. The error bar is √(0.011² + 0.001²), which is rounded to 0.01 eV.

Against the pure elements, with E_F = 0, E_f = −45.955 + (−8.702) − (−55.900) = 1.24 ± 0.01 eV. It becomes 1.24 + (−1.44) − (−1.34) = 1.15 eV when Se-rich and 1.24 + (0.06) − (−0.59) = 1.90 eV when Se-poor.

Another start ended at nearly the same energy, in 43 min of wall time on 16 CPU cores.

```
1 F= -.18947898E+04 E0= -.18947898E+04  d E =-.588682E-13  mag=    -0.0000
```

##### Charge −1

VASP printed this energy after each step of the relaxation, in eV, and then these last iterations.

```
   1 F= -.18879942E+04 E0= -.18879917E+04  d E =-.495645E-02  mag=     0.9998
   1 F= -.18908869E+04 E0= -.18908840E+04  d E =-.189089E+04  mag=     0.9997
   2 F= -.18912804E+04 E0= -.18912804E+04  d E =-.189128E+04  mag=     0.9739
   3 F= -.18914284E+04 E0= -.18914284E+04  d E =-.189143E+04  mag=     0.9214
   4 F= -.18916265E+04 E0= -.18916265E+04  d E =-.189163E+04  mag=     0.9975
   5 F= -.18917168E+04 E0= -.18917168E+04  d E =-.189172E+04  mag=     1.0035
   6 F= -.18917588E+04 E0= -.18917588E+04  d E =-.189176E+04  mag=     1.0027
   7 F= -.18917783E+04 E0= -.18917783E+04  d E =-.189178E+04  mag=     1.0077
   8 F= -.18917956E+04 E0= -.18917956E+04  d E =-.189180E+04  mag=     0.9994
   9 F= -.18918045E+04 E0= -.18918045E+04  d E =-.189180E+04  mag=     1.0020
  10 F= -.18918090E+04 E0= -.18918090E+04  d E =-.189181E+04  mag=     1.0005
  11 F= -.18918119E+04 E0= -.18918119E+04  d E =-.189181E+04  mag=     1.0005
  12 F= -.18918135E+04 E0= -.18918135E+04  d E =-.189181E+04  mag=     1.0004
   1 F= -.18918140E+04 E0= -.18918140E+04  d E =-.566140E-19  mag=     1.0000

       N       E                     dE             d eps       ncg     rms          rms(c)
...
DAV:   4    -0.189182345492E+04    0.13203E-01   -0.41162E-01  2072   0.127E+00    0.965E-01
DAV:   5    -0.189181614175E+04    0.73132E-02   -0.13289E-01  1968   0.736E-01    0.495E-01
DAV:   6    -0.189181545212E+04    0.68963E-03   -0.30787E-02  1968   0.381E-01    0.364E-01
DAV:   7    -0.189181431719E+04    0.11349E-02   -0.12246E-02  1808   0.230E-01    0.182E-01
DAV:   8    -0.189181405931E+04    0.25788E-03   -0.27593E-03  1768   0.120E-01    0.925E-02
DAV:   9    -0.189181403695E+04    0.22361E-04   -0.13536E-03  1424   0.801E-02
   1 F= -.18918140E+04 E0= -.18918140E+04  d E =-.566140E-19  mag=     1.0000

  free  energy   TOTEN  =     -1891.81403695 eV
  energy  without entropy=    -1891.81403695  energy(sigma->0) =    -1891.81403695
```

It has 1 hole more than the nominal charges would give. It started from the perfect crystal's positions, with the bonds round one or two ions bent to hold the extra charge, slightly shaken. In 14 steps F fell by 3.82 eV, E0 ended at −1891.8140 eV, and the largest force ended at 0.031 eV/Å. The cell's moment is 1.00 μB. The relaxation and the second sampling of k took 102 min of wall time on 16 CPU cores.

Its atoms are Si 1 to 23, Ti 24 to 31, Se 32 to 103 and Pb 104 to 112. These are the relaxed atoms nearest to the defect, and any others that moved far or hold much spin, with the moments that VASP found in their spheres.

| Atom | From the defect (Å) | Offset x, y, z (Å) | Moved (Å) | Moment (μB) |
|---|---|---|---|---|
| Pb104 (the defect's) | 0.00 | 0.00 0.00 0.00 | 0.56 | 0.07 |
| Se43 | 2.77 | 0.83 1.04 −2.43 | 0.37 | 0.06 |
| Se40 | 2.78 | −2.63 0.76 −0.46 | 0.61 | 0.13 |
| Se42 | 2.80 | 0.85 2.35 1.25 | 0.12 | 0.00 |
| Se46 | 2.82 | 1.80 −1.28 1.75 | 0.78 | 0.10 |
| Se66 | 3.32 | 0.86 −2.65 −1.80 | 0.39 | 0.02 |
| Se32 | 3.42 | −1.51 −0.11 3.06 | 0.28 | 0.00 |
| Si4 | 3.43 | 0.39 −0.98 −3.26 | 0.24 | 0.00 |
| Ti28 | 3.64 | 2.81 0.94 2.11 | 0.10 | 0.09 |
| Pb106 | 3.83 | −3.12 −2.16 −0.48 | 0.29 | 0.00 |
| Se76 | 3.95 | 3.88 0.66 −0.26 | 0.20 | 0.00 |
| Ti24 | 3.99 | −3.37 1.01 1.89 | 0.18 | 0.08 |
| Ti25 | 4.03 | −0.51 2.14 3.38 | 0.17 | 0.00 |
| Pb110 | 4.12 | 3.41 −2.26 −0.50 | 0.32 | 0.00 |

VASP's levels round the last filled one were these, in eV.

```
 spin component 1
 k-point     1 :       0.2300    0.2700   -0.2500
  band No.  band energies     occupation
    361       2.3235      1.00000
    362       2.3446      1.00000
    363       2.3627      1.00000
    364       2.3873      1.00000
    365       2.5179      1.00000
    366       2.7743      1.00000
    367       3.4213      0.00000
    368       3.4789      0.00000
    369       3.5650      0.00000
    370       3.6336      0.00000
    371       3.7187      0.00000
    372       3.7665      0.00000
 spin component 2
 k-point     1 :       0.2300    0.2700   -0.2500
  band No.  band energies     occupation
    360       2.3130      1.00000
    361       2.3349      1.00000
    362       2.3568      1.00000
    363       2.3701      1.00000
    364       2.4038      1.00000
    365       2.5460      1.00000
    366       3.0320      0.00000
    367       3.4253      0.00000
    368       3.4831      0.00000
    369       3.5951      0.00000
    370       3.6373      0.00000
    371       3.7625      0.00000
```

The mean potential at the atoms differs from the perfect cell's so that −0.061 eV is added to each, and the perfect cell's highest filled level, 2.401 eV, is taken away. The shares are from VASP's projections on the atoms.

| Spin | Band | Level (eV) | Filling | Atoms spanned | Largest shares |
|---|---|---|---|---|---|
| up | 366 | 0.31 | 1.00 | 15.3 | Se40 13%, Pb104 10%, Se46 10% |
| up | 367 | 0.96 | 0.00 | 5.7 | Ti30 24%, Ti31 23%, Ti26 18% |
| down | 365 | 0.08 | 1.00 | 28.8 | Se69 9%, Se33 8%, Se81 5% |
| down | 366 | 0.57 | 0.00 | 11.7 | Se40 15%, Se46 12%, Pb104 12% |

VASP's potentials at the atoms were these, in eV.

```
       1 -90.3669       2 -90.3147       3 -90.2256       4 -90.0239       5 -90.2708
       6 -90.3908       7 -90.4104       8 -90.2816       9 -90.2711      10 -90.3871
      11 -90.4320      12 -90.3372      13 -90.3125      14 -90.2292      15 -90.2615
      16 -90.4225      17 -90.3420      18 -90.3847      19 -90.4097      20 -90.2668
      21 -90.2814      22 -90.4142      23 -90.3643      24 -59.7894      25 -59.7535
      26 -59.8526      27 -59.8962      28 -59.6664      29 -59.4762      30 -59.8734
      31 -59.8892      32 -59.0054      33 -59.1528      34 -59.1613      35 -59.3613
      36 -59.5113      37 -59.3283      38 -59.3788      39 -59.5780      40 -59.2045
      41 -59.4333      42 -59.0506      43 -58.7763      44 -58.8220      45 -59.2253
      46 -59.1601      47 -59.4503      48 -58.8138      49 -59.2367      50 -59.2787
      51 -59.1863      52 -59.4113      53 -59.4501      54 -59.4654      55 -59.3385
      56 -59.4260      57 -59.6171      58 -59.3379      59 -59.5001      60 -59.5524
      61 -59.4880      62 -58.7538      63 -59.4505      64 -59.3236      65 -59.5864
      66 -58.8816      67 -59.3814      68 -59.0331      69 -59.0463      70 -59.2751
      71 -59.3862      72 -59.3876      73 -59.3334      74 -59.3830      75 -59.5755
      76 -59.4088      77 -59.4084      78 -59.4180      79 -59.5718      80 -58.8123
      81 -59.2032      82 -59.3796      83 -59.5505      84 -58.8173      85 -59.3027
      86 -59.2828      87 -59.1988      88 -59.3632      89 -59.4475      90 -59.4741
      91 -59.3377      92 -59.4239      93 -59.5649      94 -59.3271      95 -59.4844
      96 -59.5133      97 -59.4927      98 -58.7623      99 -59.4055     100 -59.3415
     101 -59.5820     102 -58.9038     103 -59.3787     104-100.1190     105-100.3869
     106-100.4236     107-100.5661     108-100.4932     109-100.4292     110-100.4978
     111-100.5539     112-100.4449
```

The point-charge model gives +0.100 eV for the images. Beyond 6.14 Å the 76 far atoms' potentials differ from the model's by −0.072 V, with a scatter of 0.071 V. So E_corr = 0.100 − (−1)(−0.072) = +0.029 eV.

E_defect − E_perfect = −1891.8140 − (−1848.8366) = −42.977 eV.

With the second sampling of k the same atoms gave this.

```
   1 F= -.18918847E+04 E0= -.18918847E+04  d E =-.159995E-17  mag=     1.0000
```

There the difference is −1891.8847 − (−1848.9131) = −42.972 eV. The error bar is √(0.006² + 0.071² + 0.001²), which is rounded to 0.07 eV.

Against the pure elements, with E_F = 0, E_f = −42.977 + (0.029) + (−8.702) − (−55.900) + (−1)(2.317) = 1.93 ± 0.07 eV. It becomes 1.93 + (−1.44) − (−1.34) = 1.83 eV when Se-rich and 1.93 + (0.06) − (−0.59) = 2.59 eV when Se-poor.

##### Charge −2

VASP printed this energy after each step of the relaxation, in eV, and then these last iterations.

```
   1 F= -.18843848E+04 E0= -.18843787E+04  d E =-.121065E-01
   1 F= -.18872901E+04 E0= -.18872847E+04  d E =-.188729E+04
   2 F= -.18878102E+04 E0= -.18878020E+04  d E =-.188781E+04
   3 F= -.18883451E+04 E0= -.18883451E+04  d E =-.188835E+04
   4 F= -.18885917E+04 E0= -.18885917E+04  d E =-.188859E+04
   5 F= -.18887833E+04 E0= -.18887833E+04  d E =-.188878E+04
   6 F= -.18888442E+04 E0= -.18888442E+04  d E =-.188884E+04
   7 F= -.18888925E+04 E0= -.18888925E+04  d E =-.188889E+04
   8 F= -.18889107E+04 E0= -.18889107E+04  d E =-.188891E+04
   9 F= -.18889338E+04 E0= -.18889338E+04  d E =-.188893E+04
  10 F= -.18889427E+04 E0= -.18889427E+04  d E =-.188894E+04
  11 F= -.18889511E+04 E0= -.18889511E+04  d E =-.188895E+04
  12 F= -.18889559E+04 E0= -.18889559E+04  d E =-.188896E+04
  13 F= -.18889589E+04 E0= -.18889589E+04  d E =-.188896E+04
  14 F= -.18889608E+04 E0= -.18889608E+04  d E =-.188896E+04
   1 F= -.18889617E+04 E0= -.18889617E+04  d E =-.813416E-34

       N       E                     dE             d eps       ncg     rms          rms(c)
...
DAV:   3    -0.188897040022E+04    0.34886E-01   -0.20814E-01   960   0.112E+00    0.785E-01
DAV:   4    -0.188896324549E+04    0.71547E-02   -0.12668E-01  1048   0.760E-01    0.489E-01
DAV:   5    -0.188896230234E+04    0.94315E-03   -0.42683E-02   948   0.410E-01    0.285E-01
DAV:   6    -0.188896199615E+04    0.30619E-03   -0.84735E-03   936   0.205E-01    0.204E-01
DAV:   7    -0.188896173967E+04    0.25648E-03   -0.29050E-03   832   0.129E-01    0.117E-01
DAV:   8    -0.188896166798E+04    0.71696E-04   -0.57751E-04   464   0.658E-02
   1 F= -.18889617E+04 E0= -.18889617E+04  d E =-.813416E-34

  free  energy   TOTEN  =     -1888.96166798 eV
  energy  without entropy=    -1888.96166798  energy(sigma->0) =    -1888.96166798
```

At this charge every ion could keep its nominal one. It started from the perfect crystal's positions, slightly shaken. In 16 steps F fell by 4.58 eV, E0 ended at −1888.9617 eV, and the largest force ended at 0.019 eV/Å. Its electrons are even in number, and this run had no unpaired spins. The relaxation and the second sampling of k took 58 min of wall time on 16 CPU cores.

Its atoms are Si 1 to 23, Ti 24 to 31, Se 32 to 103 and Pb 104 to 112. These are the relaxed atoms nearest to the defect, and any others that moved far.

| Atom | From the defect (Å) | Offset x, y, z (Å) | Moved (Å) |
|---|---|---|---|
| Pb104 (the defect's) | 0.00 | 0.00 0.00 0.00 | 0.85 |
| Se42 | 2.85 | 0.89 2.46 1.11 | 0.23 |
| Se43 | 2.87 | 0.89 1.24 −2.43 | 0.24 |
| Se46 | 2.88 | 2.09 −1.09 1.66 | 1.00 |
| Se40 | 2.90 | −2.56 1.23 −0.59 | 0.71 |
| Se32 | 3.27 | −1.51 0.16 2.90 | 0.33 |
| Se66 | 3.34 | 1.00 −2.47 −2.01 | 0.32 |
| Si4 | 3.47 | 0.49 −0.72 −3.35 | 0.24 |
| Pb106 | 3.58 | −3.08 −1.73 −0.62 | 0.42 |
| Ti28 | 3.68 | 2.88 1.14 1.98 | 0.11 |
| Ti24 | 3.93 | −3.30 1.37 1.65 | 0.32 |
| Ti25 | 4.02 | −0.44 2.36 3.23 | 0.24 |
| Se76 | 4.09 | 3.95 0.96 −0.40 | 0.22 |
| Pb110 | 4.10 | 3.53 −1.97 −0.69 | 0.39 |

These pairs are much closer than any of their kind in the perfect crystal: Pb–Pb at 3.58 Å.

VASP's levels round the last filled one were these, in eV.

```
 k-point     1 :       0.2300    0.2700   -0.2500
  band No.  band energies     occupation
    361       2.3679      2.00000
    362       2.3868      2.00000
    363       2.4273      2.00000
    364       2.4676      2.00000
    365       2.5582      2.00000
    366       2.7425      2.00000
    367       3.4302      0.00000
    368       3.4866      0.00000
    369       3.6420      0.00000
    370       3.6623      0.00000
    371       3.7775      0.00000
    372       3.8255      0.00000
```

The mean potential at the atoms differs from the perfect cell's so that −0.075 eV is added to each, and the perfect cell's highest filled level, 2.401 eV, is taken away. The shares are from VASP's projections on the atoms.

| Band | Level (eV) | Filling | Atoms spanned | Largest shares |
|---|---|---|---|---|
| 366 | 0.27 | 1.00 | 18.2 | Se46 11%, Se40 11%, Ti24 8% |
| 367 | 0.95 | 0.00 | 5.6 | Ti30 23%, Ti31 22%, Ti26 20% |

VASP's potentials at the atoms were these, in eV.

```
       1 -90.3883       2 -90.3374       3 -90.2522       4 -89.9013       5 -90.2215
       6 -90.4514       7 -90.4624       8 -90.3483       9 -90.3020      10 -90.3882
      11 -90.4719      12 -90.3709      13 -90.3137      14 -90.2573      15 -90.2481
      16 -90.3984      17 -90.3431      18 -90.4453      19 -90.4627      20 -90.3197
      21 -90.3186      22 -90.4180      23 -90.3760      24 -59.5272      25 -59.6737
      26 -59.8481      27 -59.8840      28 -59.4838      29 -59.3354      30 -59.8566
      31 -59.8746      32 -58.9059      33 -59.0515      34 -59.0869      35 -59.3788
      36 -59.4833      37 -59.3556      38 -59.3970      39 -59.5966      40 -58.7990
      41 -59.4453      42 -58.9181      43 -58.3959      44 -58.8783      45 -59.1966
      46 -58.8306      47 -59.4340      48 -58.8308      49 -59.1859      50 -59.2854
      51 -59.1893      52 -59.4260      53 -59.5091      54 -59.4902      55 -59.4101
      56 -59.4887      57 -59.6626      58 -59.3370      59 -59.5540      60 -59.5479
      61 -59.5166      62 -58.7700      63 -59.4946      64 -59.3188      65 -59.6096
      66 -58.7338      67 -59.4329      68 -58.9300      69 -58.9181      70 -59.2338
      71 -59.3951      72 -59.2677      73 -59.3721      74 -59.4053      75 -59.5975
      76 -59.3482      77 -59.4132      78 -59.3776      79 -59.4492      80 -58.8519
      81 -59.1736      82 -59.3711      83 -59.5481      84 -58.8481      85 -59.3111
      86 -59.2934      87 -59.2059      88 -59.3479      89 -59.5113      90 -59.4903
      91 -59.3959      92 -59.4839      93 -59.5992      94 -59.3117      95 -59.5264
      96 -59.4999      97 -59.5217      98 -58.7839      99 -59.3990     100 -59.3609
     101 -59.5970     102 -58.9355     103 -59.4374     104 -99.8163     105-100.3830
     106-100.4550     107-100.6046     108-100.5031     109-100.4288     110-100.4413
     111-100.5657     112-100.4370
```

The point-charge model gives +0.402 eV for the images. Beyond 6.14 Å the 77 far atoms' potentials differ from the model's by −0.096 V, with a scatter of 0.101 V. So E_corr = 0.402 − (−2)(−0.096) = +0.210 eV.

E_defect − E_perfect = −1888.9617 − (−1848.8366) = −40.125 eV.

With the second sampling of k the same atoms gave this.

```
   1 F= -.18890585E+04 E0= -.18890585E+04  d E =-.163932E-11
```

There the difference is −1889.0585 − (−1848.9131) = −40.145 eV. The error bar is √(0.020² + 0.202² + 0.001²), which is rounded to 0.21 eV.

Against the pure elements, with E_F = 0, E_f = −40.125 + (0.210) + (−8.702) − (−55.900) + (−2)(2.317) = 2.65 ± 0.21 eV. It becomes 2.65 + (−1.44) − (−1.34) = 2.55 eV when Se-rich and 2.65 + (0.06) − (−0.59) = 3.30 eV when Se-poor.

##### Its transition levels

Its lowest states cross where E_F = (1.93 − (1.24))/1 = 0.69 eV, from 0 to −1 and E_F = (2.65 − (1.93))/1 = 0.72 eV, from −1 to −2.

#### The Pb-on-Se antisite, on site Se17

##### Charge +2

VASP printed this energy after each step of the relaxation, in eV, and then these last iterations.

```
   1 F= -.18922568E+04 E0= -.18922568E+04  d E =-.262101E-04
   1 F= -.18941589E+04 E0= -.18941589E+04  d E =-.189416E+04
   2 F= -.18947319E+04 E0= -.18947319E+04  d E =-.189473E+04
   3 F= -.18950581E+04 E0= -.18950581E+04  d E =-.189506E+04
   4 F= -.18952640E+04 E0= -.18952640E+04  d E =-.189526E+04
   5 F= -.18953985E+04 E0= -.18953985E+04  d E =-.189540E+04
   6 F= -.18955394E+04 E0= -.18955394E+04  d E =-.189554E+04
   7 F= -.18956236E+04 E0= -.18956236E+04  d E =-.189562E+04
   8 F= -.18956267E+04 E0= -.18956267E+04  d E =-.189563E+04
   9 F= -.18957332E+04 E0= -.18957332E+04  d E =-.189573E+04
  10 F= -.18957422E+04 E0= -.18957422E+04  d E =-.189574E+04
  11 F= -.18957757E+04 E0= -.18957757E+04  d E =-.189578E+04
  12 F= -.18957758E+04 E0= -.18957758E+04  d E =-.189578E+04
  13 F= -.18957976E+04 E0= -.18957976E+04  d E =-.189580E+04
  14 F= -.18958016E+04 E0= -.18958016E+04  d E =-.189580E+04
  15 F= -.18958126E+04 E0= -.18958126E+04  d E =-.189581E+04
  16 F= -.18958122E+04 E0= -.18958122E+04  d E =-.189581E+04
  17 F= -.18958171E+04 E0= -.18958171E+04  d E =-.189582E+04
  18 F= -.18958195E+04 E0= -.18958195E+04  d E =-.189582E+04
  19 F= -.18958222E+04 E0= -.18958222E+04  d E =-.189582E+04
  20 F= -.18958205E+04 E0= -.18958205E+04  d E =-.189582E+04
  21 F= -.18958190E+04 E0= -.18958190E+04  d E =-.189582E+04
   1 F= -.18958214E+04 E0= -.18958214E+04  d E =-.179964E-40
   1 F= -.18957932E+04 E0= -.18957932E+04  d E =-.105362E-11
   1 F= -.18958240E+04 E0= -.18958240E+04  d E =-.177769E-43
   1 F= -.18958185E+04 E0= -.18958185E+04  d E =-.710197E-49

       N       E                     dE             d eps       ncg     rms          rms(c)
...
DAV:   6    -0.189582823043E+04    0.19858E-01   -0.44428E-01  1008   0.138E+00    0.127E+00
DAV:   7    -0.189582238080E+04    0.58496E-02   -0.20308E-01   984   0.813E-01    0.631E-01
DAV:   8    -0.189581845873E+04    0.39221E-02   -0.39807E-02  1000   0.408E-01    0.304E-01
DAV:   9    -0.189581888635E+04   -0.42762E-03   -0.77290E-03   960   0.190E-01    0.224E-01
DAV:  10    -0.189581855789E+04    0.32845E-03   -0.44002E-03   896   0.151E-01    0.129E-01
DAV:  11    -0.189581851068E+04    0.47210E-04   -0.12872E-03   728   0.768E-02
   1 F= -.18958185E+04 E0= -.18958185E+04  d E =-.710197E-49

  free  energy   TOTEN  =     -1895.81851068 eV
  energy  without entropy=    -1895.81851068  energy(sigma->0) =    -1895.81851068
```

It started from the perfect crystal's positions, slightly shaken. In 26 steps F fell by 3.56 eV, E0 ended at −1895.8185 eV, and the largest force ended at 0.051 eV/Å. Its electrons are even in number, and this run had no unpaired spins. The relaxation and the second sampling of k took 94 min of wall time on 16 CPU cores.

Its atoms are Si 1 to 24, Ti 25 to 32, Se 33 to 103 and Pb 104 to 112. These are the relaxed atoms nearest to the defect, and any others that moved far.

| Atom | From the defect (Å) | Offset x, y, z (Å) | Moved (Å) |
|---|---|---|---|
| Pb104 (the defect's) | 0.00 | 0.00 0.00 0.00 | 1.07 |
| Si10 | 2.82 | −1.41 1.53 −1.90 | 0.16 |
| Se64 | 2.88 | −0.80 1.90 2.01 | 0.42 |
| Se78 | 3.38 | −2.18 −1.95 1.70 | 0.46 |
| Se65 | 3.42 | 2.41 0.85 −2.28 | 0.22 |
| Se34 | 3.48 | 0.66 −1.26 3.18 | 0.22 |
| Pb108 | 3.51 | 3.16 0.45 1.46 | 1.81 |
| Se58 | 4.06 | 2.17 3.37 0.66 | 0.13 |
| Se61 | 4.10 | −1.10 3.73 −1.31 | 0.34 |
| Si23 | 4.12 | −1.81 3.60 0.85 | 0.27 |
| Se41 | 4.14 | 0.86 −4.01 0.57 | 0.15 |
| Se36 | 4.26 | 0.36 −2.51 −3.43 | 0.05 |
| Se101 | 4.32 | −3.60 0.79 −2.25 | 0.12 |
| Se67 | 4.34 | −0.60 1.47 −4.04 | 0.16 |

These pairs are much closer than any of their kind in the perfect crystal: Si–Pb at 2.82 Å and Pb–Pb at 3.51 Å.

VASP's levels round the last filled one were these, in eV.

```
 k-point     1 :       0.2300    0.2700   -0.2500
  band No.  band energies     occupation
    358       2.3041      2.00000
    359       2.3119      2.00000
    360       2.3384      2.00000
    361       2.3931      2.00000
    362       2.4042      2.00000
    363       2.4963      2.00000
    364       3.3976      0.00000
    365       3.4472      0.00000
    366       3.4542      0.00000
    367       3.5012      0.00000
    368       3.6251      0.00000
    369       3.6922      0.00000
```

The mean potential at the atoms differs from the perfect cell's so that −0.058 eV is added to each, and the perfect cell's highest filled level, 2.401 eV, is taken away. The shares are from VASP's projections on the atoms.

| Band | Level (eV) | Filling | Atoms spanned | Largest shares |
|---|---|---|---|---|
| 363 | 0.04 | 1.00 | 22.1 | Se61 13%, Pb104 8%, Se67 7% |
| 364 | 0.94 | 0.00 | 5.2 | Ti32 32%, Ti31 27%, Ti28 10% |

VASP's potentials at the atoms were these, in eV.

```
       1 -90.2560       2 -90.2459       3 -90.1308       4 -90.1092       5 -90.4217
       6 -90.3457       7 -90.2026       8 -90.3006       9 -90.0893      10 -89.9536
      11 -90.4851      12 -90.3547      13 -90.2495      14 -90.2161      15 -90.1374
      16 -90.1343      17 -90.3490      18 -90.3622      19 -90.2239      20 -90.4197
      21 -90.0683      22 -90.4808      23 -90.3551      24 -90.3383      25 -59.9195
      26 -59.7915      27 -59.8790      28 -59.9628      29 -59.8020      30 -59.8729
      31 -59.8145      32 -59.9584      33 -59.1628      34 -59.1987      35 -59.3255
      36 -59.3297      37 -59.4058      38 -59.2112      39 -59.2689      40 -59.4888
      41 -59.3694      42 -59.3732      43 -59.6864      44 -59.4016      45 -58.6424
      46 -59.3221      47 -59.3692      48 -59.4651      49 -59.1618      50 -59.2652
      51 -59.2691      52 -59.3441      53 -59.2939      54 -59.4707      55 -59.1506
      56 -59.2791      57 -59.4233      58 -59.3741      59 -59.3311      60 -59.5367
      61 -59.4143      62 -58.6958      63 -59.3352      64 -59.5185      65 -59.6911
      66 -58.6548      67 -59.3586      68 -59.1727      69 -59.2875      70 -59.4494
      71 -59.2769      72 -59.5189      73 -59.2179      74 -59.2628      75 -59.4862
      76 -59.3642      77 -59.3603      78 -59.4990      79 -59.4058      80 -58.6530
      81 -59.3422      82 -59.3531      83 -59.5058      84 -59.4858      85 -59.1930
      86 -59.2244      87 -59.2638      88 -59.3469      89 -59.3320      90 -59.4801
      91 -59.1447      92 -59.3127      93 -59.4326      94 -59.3767      95 -59.3279
      96 -59.5738      97 -59.5820      98 -58.7165      99 -59.3437     100 -59.6886
     101 -59.7176     102 -58.7212     103 -59.4545     104-100.6212     105-100.4075
     106-100.4875     107-100.4262     108-100.8661     109-100.4606     110-100.4868
     111-100.4457     112-100.6833
```

The point-charge model gives +0.402 eV for the images. Beyond 6.14 Å the 78 far atoms' potentials differ from the model's by −0.015 V, with a scatter of 0.067 V. So E_corr = 0.402 − (+2)(−0.015) = +0.432 eV.

E_defect − E_perfect = −1895.8185 − (−1848.8366) = −46.982 eV.

With the second sampling of k the same atoms gave this.

```
   1 F= -.18959665E+04 E0= -.18959665E+04  d E =-.183368E-11
```

There the difference is −1895.9665 − (−1848.9131) = −47.053 eV. The error bar is √(0.071² + 0.133² + 0.011²), which is rounded to 0.15 eV.

Against the pure elements, with E_F = 0, E_f = −46.982 + (0.432) − (−55.900) + (−14.157) + (+2)(2.317) = −0.17 ± 0.15 eV. It becomes −0.17 − (−1.34) + (0.06) = 1.23 eV when Se-rich and −0.17 − (−0.59) + (−0.69) = −0.27 eV when Se-poor.

##### Charge +1

VASP printed this energy after each step of the relaxation, in eV, and then these last iterations.

```
   1 F= -.18897109E+04 E0= -.18897109E+04  d E =-.338571E-42  mag=     1.0000
   1 F= -.18915013E+04 E0= -.18915013E+04  d E =-.189150E+04  mag=     1.0000
   2 F= -.18918272E+04 E0= -.18918272E+04  d E =-.189183E+04  mag=     1.0000
   3 F= -.18919339E+04 E0= -.18919339E+04  d E =-.189193E+04  mag=     1.0001
   4 F= -.18920186E+04 E0= -.18920186E+04  d E =-.189202E+04  mag=     1.0001
   5 F= -.18920476E+04 E0= -.18920476E+04  d E =-.189205E+04  mag=     1.0001
   6 F= -.18920930E+04 E0= -.18920930E+04  d E =-.189209E+04  mag=     1.0000
   7 F= -.18921160E+04 E0= -.18921160E+04  d E =-.189212E+04  mag=     1.0000
   8 F= -.18921497E+04 E0= -.18921497E+04  d E =-.189215E+04  mag=     1.0000
   9 F= -.18921889E+04 E0= -.18921889E+04  d E =-.189219E+04  mag=     1.0000
  10 F= -.18922312E+04 E0= -.18922312E+04  d E =-.189223E+04  mag=     0.9998
  11 F= -.18922695E+04 E0= -.18922695E+04  d E =-.189227E+04  mag=     1.0003
  12 F= -.18922999E+04 E0= -.18922999E+04  d E =-.189230E+04  mag=     0.9998
  13 F= -.18923058E+04 E0= -.18923058E+04  d E =-.189231E+04  mag=     0.9998
  14 F= -.18923105E+04 E0= -.18923105E+04  d E =-.189231E+04  mag=     1.0003
  15 F= -.18923141E+04 E0= -.18923141E+04  d E =-.189231E+04  mag=     1.0000
  16 F= -.18923198E+04 E0= -.18923198E+04  d E =-.189232E+04  mag=     1.0003
  17 F= -.18923207E+04 E0= -.18923207E+04  d E =-.189232E+04  mag=     1.0001
  18 F= -.18923225E+04 E0= -.18923225E+04  d E =-.189232E+04  mag=     1.0001
   1 F= -.18923226E+04 E0= -.18923226E+04  d E =-.137385E-06  mag=     1.0000

       N       E                     dE             d eps       ncg     rms          rms(c)
...
DAV:   3    -0.189232335444E+04    0.43604E-01   -0.21891E-01  1872   0.960E-01    0.728E-01
DAV:   4    -0.189232367469E+04   -0.32025E-03   -0.11765E-01  2096   0.681E-01    0.522E-01
DAV:   5    -0.189232366194E+04    0.12755E-04   -0.50883E-02  1912   0.416E-01    0.339E-01
DAV:   6    -0.189232284687E+04    0.81506E-03   -0.11227E-02  1976   0.239E-01    0.199E-01
DAV:   7    -0.189232274083E+04    0.10605E-03   -0.37018E-03  1784   0.128E-01    0.124E-01
DAV:   8    -0.189232262627E+04    0.11456E-03   -0.16413E-03  1488   0.948E-02
   1 F= -.18923226E+04 E0= -.18923226E+04  d E =-.137385E-06  mag=     1.0000

  free  energy   TOTEN  =     -1892.32262627 eV
  energy  without entropy=    -1892.32262613  energy(sigma->0) =    -1892.32262620
```

It started from the perfect crystal's positions, slightly shaken. In 20 steps F fell by 2.61 eV, E0 ended at −1892.3226 eV, and the largest force ended at 0.039 eV/Å. The cell's moment is 1.00 μB. The relaxation and the second sampling of k took 83 min of wall time on 16 CPU cores.

Its atoms are Si 1 to 24, Ti 25 to 32, Se 33 to 103 and Pb 104 to 112. These are the relaxed atoms nearest to the defect, and any others that moved far or hold much spin, with the moments that VASP found in their spheres.

| Atom | From the defect (Å) | Offset x, y, z (Å) | Moved (Å) | Moment (μB) |
|---|---|---|---|---|
| Pb104 (the defect's) | 0.00 | 0.00 0.00 0.00 | 0.91 | 0.16 |
| Si10 | 2.82 | −1.07 1.80 −1.88 | 0.17 | 0.01 |
| Se64 | 2.94 | −0.58 2.07 2.00 | 0.43 | 0.00 |
| Pb108 | 3.29 | 2.97 0.71 1.22 | 1.40 | 0.12 |
| Se34 | 3.44 | 0.70 −1.10 3.18 | 0.13 | 0.00 |
| Se78 | 3.54 | −2.26 −1.87 1.99 | 0.10 | 0.01 |
| Se65 | 3.75 | 2.68 1.14 −2.36 | 0.11 | 0.03 |
| Se41 | 3.99 | 0.89 −3.84 0.65 | 0.07 | 0.00 |
| Se36 | 4.06 | 0.47 −2.20 −3.38 | 0.08 | 0.00 |
| Se101 | 4.12 | −3.29 1.08 −2.23 | 0.11 | 0.00 |
| Si23 | 4.19 | −1.58 3.79 0.85 | 0.20 | 0.00 |
| Se79 | 4.28 | −2.24 −3.41 −1.29 | 0.07 | 0.00 |
| Se61 | 4.30 | −0.84 4.02 −1.28 | 0.31 | 0.01 |
| Se58 | 4.39 | 2.37 3.63 0.65 | 0.10 | 0.00 |

These pairs are much closer than any of their kind in the perfect crystal: Si–Pb at 2.82 Å and Pb–Pb at 3.29 Å.

VASP's levels round the last filled one were these, in eV.

```
 spin component 1
 k-point     1 :       0.2300    0.2700   -0.2500
  band No.  band energies     occupation
    359       2.3047      1.00000
    360       2.3415      1.00000
    361       2.3670      1.00000
    362       2.4214      1.00000
    363       2.5165      1.00000
    364       3.2693      1.00000
    365       3.4039      0.00000
    366       3.4444      0.00000
    367       3.4568      0.00000
    368       3.5011      0.00000
    369       3.6314      0.00000
    370       3.6764      0.00000
 spin component 2
 k-point     1 :       0.2300    0.2700   -0.2500
  band No.  band energies     occupation
    358       2.2745      1.00000
    359       2.3077      1.00000
    360       2.3445      1.00000
    361       2.3694      1.00000
    362       2.4264      1.00000
    363       2.5745      1.00000
    364       3.4288      0.00000
    365       3.4646      0.00000
    366       3.4709      0.00000
    367       3.5137      0.00000
    368       3.6408      0.00000
    369       3.6880      0.00000
```

The mean potential at the atoms differs from the perfect cell's so that −0.062 eV is added to each, and the perfect cell's highest filled level, 2.401 eV, is taken away. The shares are from VASP's projections on the atoms.

| Spin | Band | Level (eV) | Filling | Atoms spanned | Largest shares |
|---|---|---|---|---|---|
| up | 364 | 0.81 | 1.00 | 8.1 | Pb104 27%, Pb108 19%, Se65 6% |
| up | 365 | 0.94 | 0.00 | 7.6 | Ti28 19%, Ti32 18%, Ti27 17% |
| down | 363 | 0.11 | 1.00 | 14.7 | Se61 15%, Pb104 12%, Se67 12% |
| down | 364 | 0.97 | 0.00 | 9 | Ti32 18%, Ti31 16%, Ti28 14% |

The orbital that holds the electron, or part of it, spans 8.1 atoms and lies near the conduction band's edge, so the electron has gone to the band. From this start the defect doesn't localise that carrier, so this isn't counted as a charge state of its own. The carrier is taken as free, which leaves out any weaker binding.

##### Charge 0

VASP printed this energy after each step of the relaxation, in eV, and then these last iterations.

```
   1 F= -.18884556E+04 E0= -.18884470E+04  d E =-.173196E-01
   1 F= -.18885317E+04 E0= -.18885231E+04  d E =-.188853E+04
   2 F= -.18887063E+04 E0= -.18886984E+04  d E =-.188871E+04
   3 F= -.18887292E+04 E0= -.18887222E+04  d E =-.188873E+04
   4 F= -.18887733E+04 E0= -.18887678E+04  d E =-.188877E+04
   5 F= -.18888016E+04 E0= -.18887962E+04  d E =-.188880E+04
   6 F= -.18888443E+04 E0= -.18888390E+04  d E =-.188884E+04
   7 F= -.18888580E+04 E0= -.18888527E+04  d E =-.188886E+04
   8 F= -.18888838E+04 E0= -.18888783E+04  d E =-.188888E+04
   9 F= -.18888888E+04 E0= -.18888835E+04  d E =-.188889E+04
  10 F= -.18889013E+04 E0= -.18888960E+04  d E =-.188890E+04
  11 F= -.18889035E+04 E0= -.18888979E+04  d E =-.188890E+04
  12 F= -.18889131E+04 E0= -.18889074E+04  d E =-.188891E+04
  13 F= -.18889152E+04 E0= -.18889098E+04  d E =-.188892E+04
  14 F= -.18889188E+04 E0= -.18889133E+04  d E =-.188892E+04
  15 F= -.18889168E+04 E0= -.18889108E+04  d E =-.188892E+04
  16 F= -.18889068E+04 E0= -.18889005E+04  d E =-.188891E+04
  17 F= -.18889189E+04 E0= -.18889128E+04  d E =-.188892E+04
  18 F= -.18889165E+04 E0= -.18889109E+04  d E =-.188892E+04
  19 F= -.18889203E+04 E0= -.18889146E+04  d E =-.188892E+04
  20 F= -.18889209E+04 E0= -.18889153E+04  d E =-.188892E+04
   1 F= -.18889223E+04 E0= -.18889165E+04  d E =-.114619E-01

       N       E                     dE             d eps       ncg     rms          rms(c)
...
DAV:  12    -0.188892123359E+04    0.29369E-02   -0.49994E-02   792   0.204E-01    0.269E-01
DAV:  13    -0.188892305011E+04   -0.18165E-02   -0.16179E-02   872   0.130E-01    0.479E-01
DAV:  14    -0.188892270468E+04    0.34543E-03   -0.13724E-02   752   0.100E-01    0.566E-01
DAV:  15    -0.188892190487E+04    0.79982E-03   -0.77224E-03   568   0.682E-02    0.144E-01
DAV:  16    -0.188892235660E+04   -0.45173E-03   -0.12554E-03   456   0.507E-02    0.178E-01
DAV:  17    -0.188892227768E+04    0.78920E-04   -0.81273E-04   424   0.281E-02
   1 F= -.18889223E+04 E0= -.18889165E+04  d E =-.114619E-01

  free  energy   TOTEN  =     -1888.92227768 eV
  energy  without entropy=    -1888.91081580  energy(sigma->0) =    -1888.91654674
```

It started from PET-MAD's structure, slightly shaken. In 22 steps F fell by 0.47 eV, E0 ended at −1888.9165 eV, and the largest force ended at 0.043 eV/Å. Its electrons are even in number, and this run had no unpaired spins. The relaxation and the second sampling of k took 73 min of wall time on 16 CPU cores.

Its atoms are Si 1 to 24, Ti 25 to 32, Se 33 to 103 and Pb 104 to 112. These are the relaxed atoms nearest to the defect, and any others that moved far.

| Atom | From the defect (Å) | Offset x, y, z (Å) | Moved (Å) |
|---|---|---|---|
| Pb104 (the defect's) | 0.00 | 0.00 0.00 0.00 | 1.31 |
| Si10 | 2.81 | −1.61 1.39 −1.83 | 0.12 |
| Se64 | 2.88 | −1.03 1.72 2.06 | 0.43 |
| Se65 | 3.18 | 2.15 0.71 −2.24 | 0.17 |
| Pb108 | 3.55 | 2.88 0.43 2.03 | 2.07 |
| Se34 | 3.55 | 0.32 −1.43 3.24 | 0.17 |
| Se58 | 3.76 | 1.92 3.13 0.80 | 0.18 |
| Se78 | 3.96 | −2.63 −2.22 1.96 | 0.21 |
| Se61 | 4.02 | −1.33 3.59 −1.22 | 0.31 |
| Si23 | 4.11 | −2.07 3.43 0.93 | 0.23 |
| Se36 | 4.24 | 0.05 −2.64 −3.32 | 0.05 |
| Se41 | 4.28 | 0.50 −4.20 0.67 | 0.08 |
| Se67 | 4.31 | −0.85 1.36 −4.00 | 0.11 |
| Se101 | 4.41 | −3.80 0.63 −2.14 | 0.10 |
| Se84 | 4.83 | 4.81 −0.35 −0.37 | 0.31 |

These pairs are much closer than any of their kind in the perfect crystal: Si–Pb at 2.81 Å and Pb–Pb at 3.55 Å.

VASP's levels round the last filled one were these, in eV.

```
 k-point     1 :       0.2300    0.2700   -0.2500
  band No.  band energies     occupation
    359       2.3125      2.00000
    360       2.3463      2.00000
    361       2.3770      2.00000
    362       2.4296      2.00000
    363       2.4848      2.00000
    364       3.5364      1.75610
    365       3.5694      0.24344
    366       3.6024      0.00046
    367       3.6329      0.00000
    368       3.8204      0.00000
    369       3.8557      0.00000
    370       3.9118      0.00000
```

The mean potential at the atoms differs from the perfect cell's so that −0.091 eV is added to each, and the perfect cell's highest filled level, 2.401 eV, is taken away. The shares are from VASP's projections on the atoms.

| Band | Level (eV) | Filling | Atoms spanned | Largest shares |
|---|---|---|---|---|
| 364 | 1.04 | 0.88 | 10.2 | Ti32 14%, Ti31 14%, Ti28 13% |
| 365 | 1.08 | 0.12 | 9.6 | Ti25 18%, Ti26 18%, Ti28 10% |

The orbital that holds the electron, or part of it, spans 10.2 atoms and lies near the conduction band's edge, so the electron has gone to the band. From this start the defect doesn't localise that carrier, so this isn't counted as a charge state of its own. The carrier is taken as free, which leaves out any weaker binding.

##### Charge −1

VASP printed this energy after each step of the relaxation, in eV, and then these last iterations.

```
   1 F= -.18830037E+04 E0= -.18829988E+04  d E =-.974217E-02  mag=     0.5029
   1 F= -.18846272E+04 E0= -.18846227E+04  d E =-.188463E+04  mag=    -0.3108
   2 F= -.18851599E+04 E0= -.18851599E+04  d E =-.188516E+04  mag=    -0.7067
   3 F= -.18852813E+04 E0= -.18852813E+04  d E =-.188528E+04  mag=    -0.9312
   4 F= -.18853931E+04 E0= -.18853931E+04  d E =-.188539E+04  mag=    -0.9890
   5 F= -.18854347E+04 E0= -.18854347E+04  d E =-.188543E+04  mag=    -0.9831
   6 F= -.18854841E+04 E0= -.18854841E+04  d E =-.188548E+04  mag=    -0.9923
   7 F= -.18855192E+04 E0= -.18855192E+04  d E =-.188552E+04  mag=    -0.9995
   8 F= -.18855814E+04 E0= -.18855814E+04  d E =-.188558E+04  mag=    -1.0048
   9 F= -.18855832E+04 E0= -.18855832E+04  d E =-.188558E+04  mag=    -1.0000
  10 F= -.18856597E+04 E0= -.18856597E+04  d E =-.188566E+04  mag=    -0.9968
  11 F= -.18857026E+04 E0= -.18857026E+04  d E =-.188570E+04  mag=    -0.9969
  12 F= -.18857406E+04 E0= -.18857406E+04  d E =-.188574E+04  mag=    -1.0023
  13 F= -.18857522E+04 E0= -.18857522E+04  d E =-.188575E+04  mag=    -1.0000
  14 F= -.18857625E+04 E0= -.18857625E+04  d E =-.188576E+04  mag=    -1.0003
  15 F= -.18857647E+04 E0= -.18857647E+04  d E =-.188576E+04  mag=    -0.9987
  16 F= -.18857672E+04 E0= -.18857672E+04  d E =-.188577E+04  mag=    -0.9982
  17 F= -.18857682E+04 E0= -.18857682E+04  d E =-.188577E+04  mag=    -0.9989
   1 F= -.18857689E+04 E0= -.18857689E+04  d E =-.458666E-14  mag=    -1.0000

       N       E                     dE             d eps       ncg     rms          rms(c)
...
DAV:   3    -0.188577318650E+04    0.29801E-01   -0.14662E-01  1968   0.922E-01    0.623E-01
DAV:   4    -0.188577155400E+04    0.16325E-02   -0.83403E-02  2016   0.586E-01    0.473E-01
DAV:   5    -0.188576944625E+04    0.21077E-02   -0.31627E-02  1872   0.393E-01    0.243E-01
DAV:   6    -0.188576914799E+04    0.29826E-03   -0.70656E-03  1880   0.172E-01    0.157E-01
DAV:   7    -0.188576900713E+04    0.14086E-03   -0.25998E-03  1608   0.102E-01    0.925E-02
DAV:   8    -0.188576891437E+04    0.92757E-04   -0.77026E-04  1080   0.687E-02
   1 F= -.18857689E+04 E0= -.18857689E+04  d E =-.458666E-14  mag=    -1.0000

  free  energy   TOTEN  =     -1885.76891437 eV
  energy  without entropy=    -1885.76891437  energy(sigma->0) =    -1885.76891437
```

It started from the perfect crystal's positions, slightly shaken. In 19 steps F fell by 2.77 eV, E0 ended at −1885.7689 eV, and the largest force ended at 0.024 eV/Å. The cell's moment is −1.00 μB. The relaxation and the second sampling of k took 110 min of wall time on 16 CPU cores.

Its atoms are Si 1 to 24, Ti 25 to 32, Se 33 to 103 and Pb 104 to 112. These are the relaxed atoms nearest to the defect, and any others that moved far or hold much spin, with the moments that VASP found in their spheres.

| Atom | From the defect (Å) | Offset x, y, z (Å) | Moved (Å) | Moment (μB) |
|---|---|---|---|---|
| Pb104 (the defect's) | 0.00 | 0.00 0.00 0.00 | 0.86 | −0.16 |
| Si10 | 2.81 | −1.04 1.82 −1.87 | 0.14 | −0.01 |
| Se64 | 2.89 | −0.60 2.02 1.98 | 0.53 | −0.01 |
| Pb108 | 3.29 | 2.91 0.78 1.30 | 1.32 | −0.13 |
| Se34 | 3.46 | 0.76 −1.07 3.21 | 0.14 | 0.00 |
| Se78 | 3.51 | −2.19 −1.86 2.00 | 0.10 | −0.01 |
| Se65 | 3.76 | 2.69 1.19 −2.35 | 0.15 | −0.02 |
| Se41 | 4.01 | 0.97 −3.83 0.69 | 0.11 | 0.00 |
| Se36 | 4.02 | 0.52 −2.17 −3.35 | 0.08 | 0.00 |
| Se101 | 4.10 | −3.26 1.11 −2.22 | 0.09 | 0.00 |
| Si23 | 4.17 | −1.55 3.77 0.88 | 0.19 | 0.00 |
| Se79 | 4.23 | −2.15 −3.41 −1.27 | 0.08 | 0.00 |
| Se61 | 4.30 | −0.81 4.03 −1.26 | 0.30 | −0.01 |
| Ti25 | 4.47 | −0.17 −3.34 2.96 | 0.12 | −0.01 |
| Ti27 | 5.43 | 1.32 4.36 2.95 | 0.11 | 0.45 |
| Ti30 | 6.09 | −3.64 −2.14 4.38 | 0.05 | −0.52 |
| Ti29 | 7.49 | 6.08 −3.26 2.91 | 0.18 | −0.48 |
| Ti28 | 8.02 | 3.89 5.43 4.44 | 0.15 | 0.52 |

These pairs are much closer than any of their kind in the perfect crystal: Si–Pb at 2.81 Å and Pb–Pb at 3.29 Å.

VASP's levels round the last filled one were these, in eV.

```
 spin component 1
 k-point     1 :       0.2300    0.2700   -0.2500
  band No.  band energies     occupation
    359       2.3133      1.00000
    360       2.3468      1.00000
    361       2.3811      1.00000
    362       2.4788      1.00000
    363       2.5570      1.00000
    364       3.0983      1.00000
    365       3.5103      0.00000
    366       3.5255      0.00000
    367       3.7455      0.00000
    368       3.7986      0.00000
    369       3.8499      0.00000
    370       3.9213      0.00000
 spin component 2
 k-point     1 :       0.2300    0.2700   -0.2500
  band No.  band energies     occupation
    360       2.3394      1.00000
    361       2.3840      1.00000
    362       2.4645      1.00000
    363       2.5144      1.00000
    364       3.1397      1.00000
    365       3.2717      1.00000
    366       3.4881      0.00000
    367       3.5177      0.00000
    368       3.7496      0.00000
    369       3.8021      0.00000
    370       3.8993      0.00000
    371       3.9125      0.00000
```

The mean potential at the atoms differs from the perfect cell's so that −0.100 eV is added to each, and the perfect cell's highest filled level, 2.401 eV, is taken away. The shares are from VASP's projections on the atoms.

| Spin | Band | Level (eV) | Filling | Atoms spanned | Largest shares |
|---|---|---|---|---|---|
| up | 364 | 0.60 | 1.00 | 2.8 | Ti28 46%, Ti27 39%, Se51 4% |
| up | 365 | 1.01 | 0.00 | 5.3 | Ti32 27%, Ti31 24%, Ti26 17% |
| down | 364 | 0.64 | 1.00 | 2.9 | Ti30 44%, Ti29 39%, Se68 3% |
| down | 365 | 0.77 | 1.00 | 7.8 | Pb104 27%, Pb108 21%, Se65 5% |
| down | 366 | 0.99 | 0.00 | 3.3 | Ti32 39%, Ti31 37%, Ti26 4% |

The orbital that holds the electron, or part of it, spans 7.8 atoms and lies near the conduction band's edge, so the electron has gone to the band. From this start the defect doesn't localise that carrier, so this isn't counted as a charge state of its own. The carrier is taken as free, which leaves out any weaker binding.

##### Charge −2

VASP printed this energy after each step of the relaxation, in eV, and then these last iterations.

```
   1 F= -.18792458E+04 E0= -.18792368E+04  d E =-.181524E-01
   1 F= -.18808651E+04 E0= -.18808592E+04  d E =-.188087E+04
   2 F= -.18812845E+04 E0= -.18812813E+04  d E =-.188128E+04
   3 F= -.18813626E+04 E0= -.18813592E+04  d E =-.188136E+04
   4 F= -.18814420E+04 E0= -.18814381E+04  d E =-.188144E+04
   5 F= -.18814707E+04 E0= -.18814665E+04  d E =-.188147E+04
   6 F= -.18815010E+04 E0= -.18814965E+04  d E =-.188150E+04
   7 F= -.18815157E+04 E0= -.18815109E+04  d E =-.188152E+04
   8 F= -.18815288E+04 E0= -.18815237E+04  d E =-.188153E+04
   9 F= -.18815333E+04 E0= -.18815276E+04  d E =-.188153E+04
  10 F= -.18815403E+04 E0= -.18815342E+04  d E =-.188154E+04
  11 F= -.18815429E+04 E0= -.18815368E+04  d E =-.188154E+04
  12 F= -.18815446E+04 E0= -.18815384E+04  d E =-.188154E+04
   1 F= -.18815455E+04 E0= -.18815393E+04  d E =-.124727E-01

       N       E                     dE             d eps       ncg     rms          rms(c)
...
DAV:   8    -0.188154733331E+04    0.12831E-01   -0.32609E-01   984   0.817E-01    0.175E+00
DAV:   9    -0.188154249256E+04    0.48408E-02   -0.80568E-02   928   0.440E-01    0.859E-01
DAV:  10    -0.188154411247E+04   -0.16199E-02   -0.25337E-02   976   0.272E-01    0.224E-01
DAV:  11    -0.188154583698E+04   -0.17245E-02   -0.79800E-03   880   0.160E-01    0.353E-01
DAV:  12    -0.188154531577E+04    0.52121E-03   -0.35038E-03   760   0.106E-01    0.125E-01
DAV:  13    -0.188154548906E+04   -0.17328E-03   -0.51959E-04   448   0.485E-02
   1 F= -.18815455E+04 E0= -.18815393E+04  d E =-.124727E-01

  free  energy   TOTEN  =     -1881.54548906 eV
  energy  without entropy=    -1881.53301636  energy(sigma->0) =    -1881.53925271
```

It started from the perfect crystal's positions, slightly shaken. In 14 steps F fell by 2.30 eV, E0 ended at −1881.5393 eV, and the largest force ended at 0.030 eV/Å. Its electrons are even in number, and this run had no unpaired spins. The relaxation and the second sampling of k took 63 min of wall time on 16 CPU cores.

Its atoms are Si 1 to 24, Ti 25 to 32, Se 33 to 103 and Pb 104 to 112. These are the relaxed atoms nearest to the defect, and any others that moved far.

| Atom | From the defect (Å) | Offset x, y, z (Å) | Moved (Å) |
|---|---|---|---|
| Pb104 (the defect's) | 0.00 | 0.00 0.00 0.00 | 0.85 |
| Si10 | 2.85 | −0.98 2.25 −1.44 | 0.17 |
| Pb108 | 3.19 | 2.19 1.53 1.75 | 0.84 |
| Se78 | 3.33 | −2.14 −1.24 2.23 | 0.20 |
| Se36 | 3.49 | 0.50 −1.63 −3.05 | 0.05 |
| Se41 | 3.56 | 0.99 −3.26 1.01 | 0.10 |
| Se34 | 3.69 | 0.73 −0.45 3.59 | 0.18 |
| Se79 | 3.74 | −2.17 −2.89 −0.99 | 0.06 |
| Se64 | 3.78 | −0.43 2.75 2.55 | 0.20 |
| Se65 | 3.81 | 2.80 1.69 −1.95 | 0.03 |
| Se101 | 4.07 | −3.23 1.64 −1.87 | 0.12 |
| Ti25 | 4.26 | −0.13 −2.73 3.27 | 0.12 |
| Se67 | 4.32 | −0.23 2.32 −3.64 | 0.06 |
| Si17 | 4.40 | −2.87 −3.12 1.19 | 0.09 |

These pairs are much closer than any of their kind in the perfect crystal: Si–Pb at 2.85 Å and Pb–Pb at 3.19 Å.

VASP's levels round the last filled one were these, in eV.

```
 k-point     1 :       0.2300    0.2700   -0.2500
  band No.  band energies     occupation
    360       2.3283      2.00000
    361       2.3851      2.00000
    362       2.4976      2.00000
    363       2.5440      2.00000
    364       3.3334      2.00000
    365       3.6190      1.72421
    366       3.6498      0.27551
    367       3.6857      0.00028
    368       3.7429      0.00000
    369       3.8864      0.00000
    370       3.9757      0.00000
    371       4.0089      0.00000
```

The mean potential at the atoms differs from the perfect cell's so that −0.108 eV is added to each, and the perfect cell's highest filled level, 2.401 eV, is taken away. The shares are from VASP's projections on the atoms.

| Band | Level (eV) | Filling | Atoms spanned | Largest shares |
|---|---|---|---|---|
| 364 | 0.82 | 1.00 | 8.6 | Pb104 20%, Pb108 18%, Ti27 14% |
| 365 | 1.11 | 0.86 | 8.1 | Ti30 18%, Ti29 17%, Ti26 15% |
| 366 | 1.14 | 0.14 | 5.8 | Ti31 27%, Ti32 26%, Ti25 12% |

The orbital that holds the electron, or part of it, spans 8.1 atoms and lies near the conduction band's edge, so the electron has gone to the band. From this start the defect doesn't localise that carrier, so this isn't counted as a charge state of its own. The carrier is taken as free, which leaves out any weaker binding.

##### Charge −3

VASP printed this energy after each step of the relaxation, in eV, and then these last iterations.

```
   1 F= -.18759137E+04 E0= -.18759124E+04  d E =-.249883E-02  mag=     1.1126
   1 F= -.18777926E+04 E0= -.18777917E+04  d E =-.187779E+04  mag=     1.0000
   2 F= -.18783414E+04 E0= -.18783414E+04  d E =-.187834E+04  mag=     1.0000
   3 F= -.18784522E+04 E0= -.18784522E+04  d E =-.187845E+04  mag=     1.0000
   4 F= -.18786373E+04 E0= -.18786373E+04  d E =-.187864E+04  mag=     1.0000
   5 F= -.18787092E+04 E0= -.18787092E+04  d E =-.187871E+04  mag=     1.0000
   6 F= -.18787652E+04 E0= -.18787652E+04  d E =-.187877E+04  mag=     1.0000
   7 F= -.18788230E+04 E0= -.18788230E+04  d E =-.187882E+04  mag=     1.0000
   8 F= -.18789132E+04 E0= -.18789132E+04  d E =-.187891E+04  mag=     1.0000
   9 F= -.18789285E+04 E0= -.18789285E+04  d E =-.187893E+04  mag=     1.0000
  10 F= -.18790043E+04 E0= -.18790043E+04  d E =-.187900E+04  mag=     1.0000
  11 F= -.18790453E+04 E0= -.18790453E+04  d E =-.187905E+04  mag=     1.0000
  12 F= -.18790851E+04 E0= -.18790851E+04  d E =-.187909E+04  mag=     1.0000
  13 F= -.18790861E+04 E0= -.18790861E+04  d E =-.187909E+04  mag=     1.0000
  14 F= -.18790993E+04 E0= -.18790993E+04  d E =-.187910E+04  mag=     1.0000
  15 F= -.18791026E+04 E0= -.18791026E+04  d E =-.187910E+04  mag=     1.0000
  16 F= -.18791089E+04 E0= -.18791089E+04  d E =-.187911E+04  mag=     1.0000
  17 F= -.18791025E+04 E0= -.18791025E+04  d E =-.187910E+04  mag=     1.0000
  18 F= -.18791099E+04 E0= -.18791099E+04  d E =-.187911E+04  mag=     1.0000
  19 F= -.18791082E+04 E0= -.18791082E+04  d E =-.187911E+04  mag=     1.0000
  20 F= -.18791120E+04 E0= -.18791120E+04  d E =-.187911E+04  mag=     1.0000
  21 F= -.18791085E+04 E0= -.18791085E+04  d E =-.187911E+04  mag=     1.0000
  22 F= -.18791127E+04 E0= -.18791127E+04  d E =-.187911E+04  mag=     1.0000
  23 F= -.18791075E+04 E0= -.18791075E+04  d E =-.187911E+04  mag=     1.0000
   1 F= -.18791081E+04 E0= -.18791081E+04  d E =-.239582E-27  mag=     1.0000

       N       E                     dE             d eps       ncg     rms          rms(c)
DAV:   1    -0.187910811341E+04   -0.18791E+04   -0.18878E-04   856   0.203E-02    0.230E-02
DAV:   2    -0.187910811732E+04   -0.39100E-05   -0.45415E-05   784   0.155E-02    0.160E-02
DAV:   3    -0.187910811863E+04   -0.13120E-05   -0.17898E-05   760   0.821E-03
   1 F= -.18791081E+04 E0= -.18791081E+04  d E =-.239582E-27  mag=     1.0000

  free  energy   TOTEN  =     -1879.10811863 eV
  energy  without entropy=    -1879.10811863  energy(sigma->0) =    -1879.10811863
```

It started from the perfect crystal's positions, slightly shaken. In 25 steps F fell by 3.19 eV, E0 ended at −1879.1081 eV, and the largest force ended at 0.088 eV/Å. The cell's moment is 1.00 μB. The relaxation and the second sampling of k took 192 min of wall time on 16 CPU cores.

Its atoms are Si 1 to 24, Ti 25 to 32, Se 33 to 103 and Pb 104 to 112. These are the relaxed atoms nearest to the defect, and any others that moved far or hold much spin, with the moments that VASP found in their spheres.

| Atom | From the defect (Å) | Offset x, y, z (Å) | Moved (Å) | Moment (μB) |
|---|---|---|---|---|
| Pb104 (the defect's) | 0.00 | 0.00 0.00 0.00 | 0.87 | −0.16 |
| Si10 | 2.82 | −1.04 1.83 −1.88 | 0.13 | −0.01 |
| Se64 | 2.88 | −0.69 2.02 1.94 | 0.61 | −0.01 |
| Pb108 | 3.30 | 2.87 0.78 1.43 | 1.36 | −0.14 |
| Se34 | 3.44 | 0.80 −0.93 3.22 | 0.21 | −0.04 |
| Se78 | 3.48 | −2.19 −1.82 2.01 | 0.13 | −0.02 |
| Se65 | 3.76 | 2.69 1.19 −2.34 | 0.13 | −0.02 |
| Se41 | 3.97 | 1.00 −3.78 0.68 | 0.13 | −0.02 |
| Se36 | 4.01 | 0.51 −2.15 −3.35 | 0.07 | 0.00 |
| Se101 | 4.12 | −3.28 1.13 −2.21 | 0.10 | 0.00 |
| Se79 | 4.20 | −2.15 −3.38 −1.25 | 0.10 | 0.00 |
| Si23 | 4.21 | −1.60 3.80 0.85 | 0.24 | 0.00 |
| Se61 | 4.33 | −0.84 4.05 −1.29 | 0.31 | −0.01 |
| Ti25 | 4.39 | −0.10 −3.23 2.98 | 0.20 | 0.54 |
| Ti27 | 5.44 | 1.28 4.38 2.96 | 0.08 | 0.45 |
| Ti26 | 5.54 | 2.47 −2.19 4.45 | 0.16 | 0.47 |
| Ti30 | 6.08 | −3.63 −2.10 4.40 | 0.06 | −0.53 |
| Ti31 | 7.26 | −4.90 4.45 2.99 | 0.14 | 0.45 |
| Ti32 | 7.38 | −2.30 5.44 4.42 | 0.18 | 0.52 |
| Ti29 | 7.49 | 6.08 −3.24 2.94 | 0.21 | −0.48 |
| Ti28 | 8.04 | 3.86 5.48 4.44 | 0.14 | 0.52 |

These pairs are much closer than any of their kind in the perfect crystal: Si–Pb at 2.82 Å and Pb–Pb at 3.30 Å.

VASP's levels round the last filled one were these, in eV.

```
 spin component 1
 k-point     1 :       0.2300    0.2700   -0.2500
  band No.  band energies     occupation
    361       2.4268      1.00000
    362       2.5099      1.00000
    363       2.5750      1.00000
    364       3.1338      1.00000
    365       3.1634      1.00000
    366       3.1945      1.00000
    367       3.8483      0.00000
    368       4.0010      0.00000
    369       4.0609      0.00000
    370       4.0884      0.00000
    371       4.1101      0.00000
    372       4.1414      0.00000
 spin component 2
 k-point     1 :       0.2300    0.2700   -0.2500
  band No.  band energies     occupation
    360       2.3597      1.00000
    361       2.4322      1.00000
    362       2.4794      1.00000
    363       2.5746      1.00000
    364       3.1915      1.00000
    365       3.2880      1.00000
    366       4.0747      0.00000
    367       4.1071      0.00000
    368       4.1730      0.00000
    369       4.2273      0.00000
    370       4.2827      0.00000
    371       4.2994      0.00000
```

The mean potential at the atoms differs from the perfect cell's so that −0.139 eV is added to each, and the perfect cell's highest filled level, 2.401 eV, is taken away. The shares are from VASP's projections on the atoms.

| Spin | Band | Level (eV) | Filling | Atoms spanned | Largest shares |
|---|---|---|---|---|---|
| up | 364 | 0.59 | 1.00 | 4.3 | Ti28 36%, Ti27 29%, Ti32 9% |
| up | 365 | 0.62 | 1.00 | 3.2 | Ti25 41%, Ti26 37%, Se33 4% |
| up | 366 | 0.65 | 1.00 | 4.2 | Ti32 35%, Ti31 32%, Ti28 9% |
| up | 367 | 1.31 | 0.00 | 11.5 | Ti28 14%, Pb104 13%, Pb108 13% |
| down | 364 | 0.65 | 1.00 | 2.8 | Ti30 44%, Ti29 40%, Se68 3% |
| down | 365 | 0.75 | 1.00 | 7.5 | Pb104 28%, Pb108 21%, Se65 5% |
| down | 366 | 1.54 | 0.00 | 4 | Ti30 37%, Ti29 32%, Ti25 7% |

The orbital that holds the electron, or part of it, spans 7.5 atoms and lies near the conduction band's edge, so the electron has gone to the band. From this start the defect doesn't localise that carrier, so this isn't counted as a charge state of its own. The carrier is taken as free, which leaves out any weaker binding.

##### Its transition levels

Only charge +2 counts as a state of its own, so no level is found.

#### The Se vacancy, on site Se17

##### Charge +2, from the atoms of charge +1

VASP printed this energy after each step of the relaxation, in eV, and then these last iterations.

```
   1 F= -.18380817E+04 E0= -.18380750E+04  d E =-.133121E-01
   1 F= -.18381198E+04 E0= -.18381190E+04  d E =-.183812E+04
   2 F= -.18381491E+04 E0= -.18381491E+04  d E =-.183815E+04
   3 F= -.18381962E+04 E0= -.18381962E+04  d E =-.183820E+04
   4 F= -.18382132E+04 E0= -.18382132E+04  d E =-.183821E+04
   5 F= -.18382991E+04 E0= -.18382991E+04  d E =-.183830E+04
   6 F= -.18383507E+04 E0= -.18383507E+04  d E =-.183835E+04
   7 F= -.18383871E+04 E0= -.18383871E+04  d E =-.183839E+04
   8 F= -.18384108E+04 E0= -.18384108E+04  d E =-.183841E+04
   9 F= -.18384152E+04 E0= -.18384152E+04  d E =-.183842E+04
  10 F= -.18384365E+04 E0= -.18384365E+04  d E =-.183844E+04
  11 F= -.18384564E+04 E0= -.18384564E+04  d E =-.183846E+04
  12 F= -.18384958E+04 E0= -.18384958E+04  d E =-.183850E+04
  13 F= -.18386007E+04 E0= -.18386007E+04  d E =-.183860E+04
  14 F= -.18384513E+04 E0= -.18384513E+04  d E =-.183845E+04
  15 F= -.18386487E+04 E0= -.18386487E+04  d E =-.183865E+04
  16 F= -.18387549E+04 E0= -.18387549E+04  d E =-.183875E+04
  17 F= -.18387474E+04 E0= -.18387474E+04  d E =-.183875E+04
  18 F= -.18388587E+04 E0= -.18388587E+04  d E =-.183886E+04
  19 F= -.18388760E+04 E0= -.18388760E+04  d E =-.183888E+04
  20 F= -.18388974E+04 E0= -.18388974E+04  d E =-.183890E+04
  21 F= -.18388963E+04 E0= -.18388963E+04  d E =-.183890E+04
  22 F= -.18389261E+04 E0= -.18389261E+04  d E =-.183893E+04
  23 F= -.18389290E+04 E0= -.18389290E+04  d E =-.183893E+04
  24 F= -.18389433E+04 E0= -.18389433E+04  d E =-.183894E+04
  25 F= -.18389362E+04 E0= -.18389362E+04  d E =-.183894E+04
  26 F= -.18389491E+04 E0= -.18389491E+04  d E =-.183895E+04
  27 F= -.18389468E+04 E0= -.18389468E+04  d E =-.183895E+04
  28 F= -.18389539E+04 E0= -.18389539E+04  d E =-.183895E+04
  29 F= -.18389542E+04 E0= -.18389542E+04  d E =-.183895E+04
  30 F= -.18389564E+04 E0= -.18389564E+04  d E =-.183896E+04
  31 F= -.18389574E+04 E0= -.18389574E+04  d E =-.183896E+04
   1 F= -.18389584E+04 E0= -.18389584E+04  d E =-.734458E-18

       N       E                     dE             d eps       ncg     rms          rms(c)
...
DAV:   4    -0.183896294500E+04    0.58670E-02   -0.39157E-01  1000   0.126E+00    0.965E-01
DAV:   5    -0.183895977690E+04    0.31681E-02   -0.10945E-01   920   0.674E-01    0.514E-01
DAV:   6    -0.183895943183E+04    0.34507E-03   -0.26837E-02   920   0.372E-01    0.389E-01
DAV:   7    -0.183895840818E+04    0.10237E-02   -0.14075E-02   920   0.227E-01    0.164E-01
DAV:   8    -0.183895836762E+04    0.40559E-04   -0.25484E-03   856   0.117E-01    0.803E-02
DAV:   9    -0.183895837544E+04   -0.78148E-05   -0.78876E-04   584   0.767E-02
   1 F= -.18389584E+04 E0= -.18389584E+04  d E =-.734458E-18

  free  energy   TOTEN  =     -1838.95837544 eV
  energy  without entropy=    -1838.95837544  energy(sigma->0) =    -1838.95837544
```

At this charge every ion could keep its nominal one. It started from an earlier relaxed structure of charge +1, whose atoms had ended in other places. In 33 steps F fell by 0.88 eV, E0 ended at −1838.9584 eV, and the largest force ended at 0.024 eV/Å. Its electrons are even in number, and this run had no unpaired spins. The relaxation and the second sampling of k took 71 min of wall time on 16 CPU cores.

Its atoms are Si 1 to 24, Ti 25 to 32, Se 33 to 103 and Pb 104 to 111. These are the relaxed atoms nearest to the defect, and any others that moved far.

| Atom | From the defect (Å) | Offset x, y, z (Å) | Moved (Å) |
|---|---|---|---|
| Pb107 | 3.19 | 2.93 0.57 1.12 | 0.68 |
| Se101 | 3.44 | −2.77 1.09 −1.73 | 0.08 |
| Se78 | 3.53 | −1.60 −1.80 2.58 | 0.11 |
| Se61 | 3.61 | 0.15 3.59 −0.35 | 0.35 |
| Si10 | 3.61 | −1.25 2.81 −1.89 | 1.46 |
| Se64 | 3.62 | 0.23 2.15 2.91 | 0.15 |
| Se36 | 3.69 | 1.18 −2.20 −2.72 | 0.09 |
| Se79 | 3.85 | −1.56 −3.46 −0.67 | 0.06 |
| Se65 | 3.86 | 3.14 1.23 −1.88 | 0.37 |
| Se34 | 4.10 | 1.38 −1.01 3.73 | 0.09 |
| Se67 | 4.12 | 0.07 2.05 −3.57 | 0.40 |
| Si23 | 4.18 | −0.90 3.69 1.73 | 0.15 |
| Se41 | 4.24 | 1.58 −3.74 1.22 | 0.06 |
| Pb111 | 4.40 | −4.12 0.69 1.38 | 0.35 |
| Si8 | 4.84 | 2.19 2.89 −3.20 | 0.36 |
| Se58 | 4.84 | 3.08 3.46 1.43 | 0.30 |
| Si20 | 5.61 | −3.88 2.41 −3.26 | 0.35 |
| Se84 | 5.67 | 5.67 0.06 −0.04 | 0.48 |
| Si22 | 5.82 | 5.35 1.80 −1.42 | 0.32 |
| Se89 | 5.92 | −3.05 4.47 −2.41 | 0.47 |

VASP's levels round the last filled one were these, in eV.

```
 k-point     1 :       0.2300    0.2700   -0.2500
  band No.  band energies     occupation
    351       2.1915      2.00000
    352       2.2472      2.00000
    353       2.2580      2.00000
    354       2.3134      2.00000
    355       2.3238      2.00000
    356       2.4145      2.00000
    357       3.3861      0.00000
    358       3.4289      0.00000
    359       3.4617      0.00000
    360       3.5060      0.00000
    361       3.5855      0.00000
    362       3.6445      0.00000
```

The mean potential at the atoms differs from the perfect cell's so that +0.075 eV is added to each, and the perfect cell's highest filled level, 2.401 eV, is taken away. The shares are from VASP's projections on the atoms.

| Band | Level (eV) | Filling | Atoms spanned | Largest shares |
|---|---|---|---|---|
| 356 | 0.09 | 1.00 | 41.7 | Se46 5%, Se69 5%, Se68 4% |
| 357 | 1.06 | 0.00 | 5.1 | Ti32 29%, Ti31 29%, Ti30 13% |

VASP's potentials at the atoms were these, in eV.

```
       1 -90.3270       2 -90.3086       3 -90.2051       4 -90.1665       5 -90.3949
       6 -90.3808       7 -90.5052       8 -90.6824       9 -90.3083      10 -91.1220
      11 -90.6023      12 -90.4126      13 -90.3378      14 -90.3181      15 -90.2116
      16 -90.2028      17 -90.3533      18 -90.3619      19 -90.8217      20 -91.0707
      21 -90.2779      22 -90.7677      23 -90.5181      24 -90.4049      25 -59.8997
      26 -59.8187      27 -59.9278      28 -59.8971      29 -59.9250      30 -59.9452
      31 -59.9198      32 -59.9559      33 -59.1542      34 -59.2084      35 -59.3306
      36 -59.3769      37 -59.5427      38 -59.2931      39 -59.3346      40 -59.5690
      41 -59.3724      42 -59.4118      43 -59.5669      44 -59.4237      45 -58.8009
      46 -59.2768      47 -59.4045      48 -59.5072      49 -59.2372      50 -59.2695
      51 -59.1821      52 -59.3906      53 -59.6585      54 -59.5123      55 -59.5670
      56 -59.5651      57 -59.6262      58 -59.6788      59 -59.5210      60 -59.5974
      61 -59.9583      62 -58.7519      63 -59.4280      64 -59.2037      65 -60.0317
      66 -58.7380      67 -59.8535      68 -59.2158      69 -59.3506      70 -59.3312
      71 -59.3808      72 -59.5848      73 -59.3247      74 -59.3532      75 -59.5672
      76 -59.3813      77 -59.4208      78 -59.4339      79 -59.4147      80 -58.7936
      81 -59.3300      82 -59.3660      83 -59.5444      84 -59.6165      85 -59.2467
      86 -59.3116      87 -59.2588      88 -59.3844      89 -60.8790      90 -59.4680
      91 -59.4482      92 -59.8933      93 -59.7487      94 -59.4773      95 -59.4897
      96 -59.6261      97 -59.8292      98 -58.7674      99 -59.3905     100 -59.5904
     101 -60.1949     102 -58.7712     103 -59.9810     104-100.4170     105-100.5017
     106-100.4905     107-101.1516     108-100.4595     109-100.4999     110-100.5370
     111-100.7922
```

The point-charge model gives +0.402 eV for the images. Beyond 6.14 Å the 75 far atoms' potentials differ from the model's by +0.092 V, with a scatter of 0.130 V. So E_corr = 0.402 − (+2)(0.092) = +0.217 eV.

E_defect − E_perfect = −1838.9584 − (−1848.8366) = 9.878 eV.

With the second sampling of k the same atoms gave this.

```
   1 F= -.18390615E+04 E0= -.18390615E+04  d E =-.967673E-17
```

There the difference is −1839.0615 − (−1848.9131) = 9.852 eV. The error bar is √(0.027² + 0.259² + 0.002²), which is rounded to 0.26 eV.

Against the pure elements, with E_F = 0, E_f = 9.878 + (0.217) + (−14.157) + (+2)(2.317) = 0.57 ± 0.26 eV. It becomes 0.57 + (0.06) = 0.63 eV when Se-rich and 0.57 + (−0.69) = −0.12 eV when Se-poor.

Another start ended at nearly the same energy, in 74 min of wall time on 16 CPU cores.

```
1 F= -.18389575E+04 E0= -.18389575E+04  d E =-.469957E-18
```

##### Charge +1

VASP printed this energy after each step of the relaxation, in eV, and then these last iterations.

```
   1 F= -.18349578E+04 E0= -.18349578E+04  d E =-.165742E-42  mag=     0.9996
   1 F= -.18352417E+04 E0= -.18352417E+04  d E =-.140043E-40  mag=     1.0000
   1 F= -.18355590E+04 E0= -.18355590E+04  d E =-.861621E-46  mag=     0.9997
   1 F= -.18355749E+04 E0= -.18355749E+04  d E =-.315178E-13  mag=     1.0002
   1 F= -.18356300E+04 E0= -.18356300E+04  d E =-.190375E-15  mag=     1.0000
   1 F= -.18356535E+04 E0= -.18356535E+04  d E =-.168487E-16  mag=     1.0003
   1 F= -.18356998E+04 E0= -.18356998E+04  d E =-.608401E-17  mag=     0.9999
   1 F= -.18357318E+04 E0= -.18357318E+04  d E =-.112079E-18  mag=     0.9983
   1 F= -.18357461E+04 E0= -.18357461E+04  d E =-.197985E-16  mag=     1.0000
   1 F= -.18357586E+04 E0= -.18357586E+04  d E =-.707963E-16  mag=     1.0000
   1 F= -.18357664E+04 E0= -.18357664E+04  d E =-.106138E-15  mag=     1.0000
   1 F= -.18357712E+04 E0= -.18357712E+04  d E =-.137943E-16  mag=     1.0000
   1 F= -.18357733E+04 E0= -.18357733E+04  d E =-.388983E-17  mag=     1.0000

       N       E                     dE             d eps       ncg     rms          rms(c)
...
DAV:   6    -0.183578056280E+04    0.33937E-02   -0.13245E-01  1896   0.672E-01    0.542E-01
DAV:   7    -0.183577654161E+04    0.40212E-02   -0.15012E-02  1776   0.274E-01    0.316E-01
DAV:   8    -0.183577455507E+04    0.19865E-02   -0.10072E-02  1872   0.235E-01    0.214E-01
DAV:   9    -0.183577346993E+04    0.10851E-02   -0.91470E-03  1840   0.235E-01    0.116E-01
DAV:  10    -0.183577330093E+04    0.16901E-03   -0.23090E-03  1672   0.989E-02    0.941E-02
DAV:  11    -0.183577330364E+04   -0.27105E-05   -0.48261E-04   864   0.460E-02
   1 F= -.18357733E+04 E0= -.18357733E+04  d E =-.388983E-17  mag=     1.0000

  free  energy   TOTEN  =     -1835.77330364 eV
  energy  without entropy=    -1835.77330364  energy(sigma->0) =    -1835.77330364
```

It has 1 electron more than the nominal charges would give. It started from the perfect crystal's positions, with the bonds round one or two ions bent to hold the extra charge, slightly shaken. In 13 steps F fell by 0.82 eV, E0 ended at −1835.7733 eV, and the largest force ended at 0.046 eV/Å. The cell's moment is 1.00 μB. The relaxation and the second sampling of k took 159 min of wall time on 16 CPU cores.

Its atoms are Si 1 to 24, Ti 25 to 32, Se 33 to 103 and Pb 104 to 111. These are the relaxed atoms nearest to the defect, and any others that moved far or hold much spin, with the moments that VASP found in their spheres.

| Atom | From the defect (Å) | Offset x, y, z (Å) | Moved (Å) | Moment (μB) |
|---|---|---|---|---|
| Pb107 | 2.08 | 1.66 0.85 0.93 | 0.79 | 0.07 |
| Si10 | 2.33 | −0.34 1.94 −1.24 | 0.29 | 0.09 |
| Se101 | 3.09 | −2.47 1.09 −1.50 | 0.31 | 0.03 |
| Se78 | 3.52 | −1.65 −1.79 2.54 | 0.12 | 0.00 |
| Se64 | 3.59 | −0.04 2.26 2.79 | 0.36 | 0.00 |
| Se36 | 3.71 | 1.12 −2.19 −2.77 | 0.04 | 0.00 |
| Se67 | 3.80 | 0.50 1.75 −3.33 | 0.18 | 0.09 |
| Se79 | 3.84 | −1.62 −3.41 −0.71 | 0.03 | 0.01 |
| Se34 | 3.99 | 1.35 −0.94 3.63 | 0.14 | 0.02 |
| Se65 | 4.07 | 3.54 1.05 −1.71 | 0.14 | 0.00 |
| Se61 | 4.14 | −0.12 4.10 −0.56 | 0.29 | 0.11 |
| Se41 | 4.18 | 1.56 −3.70 1.17 | 0.10 | 0.00 |
| Pb111 | 4.19 | −3.80 0.91 1.51 | 0.21 | 0.00 |
| Si23 | 4.35 | −1.01 3.93 1.57 | 0.27 | 0.00 |
| Se58 | 4.77 | 2.96 3.45 1.43 | 0.32 | 0.02 |

These pairs are much closer than any of their kind in the perfect crystal: Si–Pb at 3.14 Å.

VASP's levels round the last filled one were these, in eV.

```
 spin component 1
 k-point     1 :       0.2300    0.2700   -0.2500
  band No.  band energies     occupation
    352       2.1620      1.00000
    353       2.2177      1.00000
    354       2.2343      1.00000
    355       2.2508      1.00000
    356       2.2929      1.00000
    357       2.3770      1.00000
    358       3.3345      0.00000
    359       3.3592      0.00000
    360       3.3855      0.00000
    361       3.4315      0.00000
    362       3.5428      0.00000
    363       3.5814      0.00000
 spin component 2
 k-point     1 :       0.2300    0.2700   -0.2500
  band No.  band energies     occupation
    351       2.1538      1.00000
    352       2.1750      1.00000
    353       2.2245      1.00000
    354       2.2419      1.00000
    355       2.2540      1.00000
    356       2.3804      1.00000
    357       2.7498      0.00000
    358       3.3359      0.00000
    359       3.3711      0.00000
    360       3.3909      0.00000
    361       3.4399      0.00000
    362       3.5468      0.00000
```

The mean potential at the atoms differs from the perfect cell's so that +0.066 eV is added to each, and the perfect cell's highest filled level, 2.401 eV, is taken away. The shares are from VASP's projections on the atoms.

| Spin | Band | Level (eV) | Filling | Atoms spanned | Largest shares |
|---|---|---|---|---|---|
| up | 357 | 0.04 | 1.00 | 41.8 | Se46 5%, Se69 5%, Se34 5% |
| up | 358 | 1.00 | 0.00 | 5.2 | Ti32 30%, Ti31 29%, Ti28 8% |
| down | 356 | 0.04 | 1.00 | 41.2 | Se46 6%, Se69 5%, Se34 4% |
| down | 357 | 0.41 | 0.00 | 10.5 | Se61 17%, Pb107 15%, Si10 13% |

VASP's potentials at the atoms were these, in eV.

```
       1 -90.4399       2 -90.4190       3 -90.2782       4 -90.2484       5 -90.4246
       6 -90.4406       7 -90.4417       8 -90.5531       9 -90.3024      10 -90.4362
      11 -90.5945      12 -90.4944      13 -90.3810      14 -90.3580      15 -90.2933
      16 -90.2988      17 -90.4442      18 -90.4476      19 -90.4511      20 -90.6042
      21 -90.2729      22 -90.3771      23 -90.5582      24 -90.4466      25 -59.9857
      26 -59.9292      27 -59.9929      28 -60.0037      29 -59.9672      30 -59.9174
      31 -59.9370      32 -60.0027      33 -59.2508      34 -59.3614      35 -59.3963
      36 -59.4954      37 -59.6423      38 -59.3862      39 -59.4422      40 -59.6493
      41 -59.4675      42 -59.5014      43 -59.4582      44 -59.4706      45 -58.8189
      46 -59.3512      47 -59.4535      48 -59.6141      49 -59.2977      50 -59.3759
      51 -59.3365      52 -59.4426      53 -59.5445      54 -59.6040      55 -59.3949
      56 -59.5255      57 -59.6116      58 -59.6605      59 -59.5220      60 -59.6845
      61 -59.9470      62 -58.8340      63 -59.4676      64 -59.6383      65 -59.7663
      66 -58.8080      67 -59.8625      68 -59.2251      69 -59.3402      70 -59.4197
      71 -59.3879      72 -59.6013      73 -59.3814      74 -59.4111      75 -59.6006
      76 -59.4438      77 -59.5055      78 -59.5473      79 -59.5141      80 -58.8513
      81 -59.3776      82 -59.4544      83 -59.6055      84 -58.9034      85 -59.3543
      86 -59.3664      87 -59.3125      88 -59.4442      89 -59.5377      90 -59.5359
      91 -59.3446      92 -59.5311      93 -59.6042      94 -59.4531      95 -59.5067
      96 -59.6640      97 -59.6169      98 -58.8457      99 -59.4860     100 -59.4677
     101 -59.9323     102 -58.9088     103 -59.5293     104-100.5113     105-100.6043
     106-100.5863     107-100.9543     108-100.5277     109-100.5880     110-100.5901
     111-100.5305
```

The point-charge model gives +0.100 eV for the images. Beyond 6.14 Å the 77 far atoms' potentials differ from the model's by +0.078 V, with a scatter of 0.042 V. So E_corr = 0.100 − (+1)(0.078) = +0.022 eV.

E_defect − E_perfect = −1835.7733 − (−1848.8366) = 13.063 eV.

With the second sampling of k the same atoms gave this.

```
   1 F= -.18358612E+04 E0= -.18358612E+04  d E =-.335973E-25  mag=     0.9999
```

There the difference is −1835.8611 − (−1848.9131) = 13.052 eV. The error bar is √(0.011² + 0.042² + 0.003²), which is rounded to 0.05 eV.

Against the pure elements, with E_F = 0, E_f = 13.063 + (0.022) + (−14.157) + (+1)(2.317) = 1.25 ± 0.05 eV. It becomes 1.25 + (0.06) = 1.31 eV when Se-rich and 1.25 + (−0.69) = 0.55 eV when Se-poor.

##### Charge +1, another start, from the atoms of charge +2

VASP printed this energy after each step of the relaxation, in eV, and then these last iterations.

```
   1 F= -.18355733E+04 E0= -.18355716E+04  d E =-.329910E-02  mag=     1.0000
   1 F= -.18355659E+04 E0= -.18355657E+04  d E =-.183557E+04  mag=     1.0003
   2 F= -.18356807E+04 E0= -.18356807E+04  d E =-.183568E+04  mag=     1.0004
   3 F= -.18356892E+04 E0= -.18356892E+04  d E =-.183569E+04  mag=     0.9999
   4 F= -.18357032E+04 E0= -.18357032E+04  d E =-.183570E+04  mag=     1.0001
   5 F= -.18357037E+04 E0= -.18357037E+04  d E =-.183570E+04  mag=     0.9999
   6 F= -.18357083E+04 E0= -.18357083E+04  d E =-.183571E+04  mag=     1.0000
   7 F= -.18357084E+04 E0= -.18357084E+04  d E =-.183571E+04  mag=     0.9999
   8 F= -.18357100E+04 E0= -.18357100E+04  d E =-.183571E+04  mag=     1.0000
   1 F= -.18357102E+04 E0= -.18357102E+04  d E =-.347872E-12  mag=     1.0000

       N       E                     dE             d eps       ncg     rms          rms(c)
...
DAV:   3    -0.183572665038E+04    0.56051E-01   -0.31035E-01  1920   0.116E+00    0.993E-01
DAV:   4    -0.183571501206E+04    0.11638E-01   -0.20340E-01  2032   0.887E-01    0.664E-01
DAV:   5    -0.183571121328E+04    0.37988E-02   -0.63072E-02  1920   0.485E-01    0.317E-01
DAV:   6    -0.183571110908E+04    0.10420E-03   -0.16381E-02  1864   0.277E-01    0.267E-01
DAV:   7    -0.183571030688E+04    0.80220E-03   -0.48631E-03  1728   0.160E-01    0.130E-01
DAV:   8    -0.183571017094E+04    0.13594E-03   -0.11954E-03  1256   0.762E-02
   1 F= -.18357102E+04 E0= -.18357102E+04  d E =-.347872E-12  mag=     1.0000

  free  energy   TOTEN  =     -1835.71017094 eV
  energy  without entropy=    -1835.71017094  energy(sigma->0) =    -1835.71017094
```

It has 1 electron more than the nominal charges would give. It started from an earlier relaxed structure of charge +2, whose atoms had ended in other places. In 10 steps F fell by 0.14 eV, E0 ended at −1835.7102 eV, and the largest force ended at 0.030 eV/Å. The cell's moment is 1.00 μB. The relaxation and the second sampling of k took 21 min of wall time on 16 CPU cores.

Its atoms are Si 1 to 24, Ti 25 to 32, Se 33 to 103 and Pb 104 to 111. These are the relaxed atoms nearest to the defect, and any others that moved far or hold much spin, with the moments that VASP found in their spheres.

| Atom | From the defect (Å) | Offset x, y, z (Å) | Moved (Å) | Moment (μB) |
|---|---|---|---|---|
| Pb107 | 3.18 | 2.90 0.64 1.14 | 0.62 | 0.00 |
| Se101 | 3.43 | −2.76 1.08 −1.73 | 0.08 | 0.00 |
| Se78 | 3.53 | −1.60 −1.80 2.58 | 0.11 | 0.00 |
| Se64 | 3.58 | 0.24 2.12 2.88 | 0.18 | 0.00 |
| Se61 | 3.59 | 0.17 3.57 −0.37 | 0.37 | 0.00 |
| Si10 | 3.61 | −1.24 2.80 −1.91 | 1.45 | 0.00 |
| Se36 | 3.69 | 1.17 −2.20 −2.72 | 0.09 | 0.00 |
| Se79 | 3.86 | −1.56 −3.47 −0.67 | 0.07 | 0.00 |
| Se65 | 3.87 | 3.15 1.23 −1.87 | 0.35 | 0.00 |
| Se34 | 4.10 | 1.39 −1.01 3.72 | 0.09 | 0.00 |
| Se67 | 4.13 | 0.09 2.05 −3.59 | 0.39 | 0.00 |
| Si23 | 4.15 | −0.90 3.68 1.70 | 0.14 | 0.00 |
| Se41 | 4.28 | 1.59 −3.77 1.24 | 0.06 | 0.00 |
| Pb111 | 4.42 | −4.11 0.77 1.40 | 0.32 | 0.00 |
| Si8 | 4.84 | 2.20 2.89 −3.20 | 0.35 | 0.00 |
| Si20 | 5.60 | −3.87 2.41 −3.26 | 0.34 | 0.00 |
| Se84 | 5.68 | 5.68 0.07 −0.01 | 0.47 | 0.00 |
| Si22 | 5.83 | 5.37 1.80 −1.40 | 0.30 | 0.00 |
| Se89 | 5.91 | −3.04 4.46 −2.42 | 0.48 | 0.00 |
| Ti31 | 7.06 | −4.22 4.37 3.61 | 0.09 | 0.50 |
| Ti32 | 7.62 | −1.66 5.44 5.07 | 0.16 | 0.49 |

VASP's levels round the last filled one were these, in eV.

```
 spin component 1
 k-point     1 :       0.2300    0.2700   -0.2500
  band No.  band energies     occupation
    352       2.2440      1.00000
    353       2.2537      1.00000
    354       2.2964      1.00000
    355       2.3524      1.00000
    356       2.4408      1.00000
    357       3.1101      1.00000
    358       3.4170      0.00000
    359       3.4619      0.00000
    360       3.5399      0.00000
    361       3.6387      0.00000
    362       3.7165      0.00000
    363       3.7548      0.00000
 spin component 2
 k-point     1 :       0.2300    0.2700   -0.2500
  band No.  band energies     occupation
    351       2.2212      1.00000
    352       2.2453      1.00000
    353       2.2566      1.00000
    354       2.2985      1.00000
    355       2.3545      1.00000
    356       2.4545      1.00000
    357       3.4222      0.00000
    358       3.4641      0.00000
    359       3.5441      0.00000
    360       3.6444      0.00000
    361       3.7273      0.00000
    362       3.7642      0.00000
```

The mean potential at the atoms differs from the perfect cell's so that +0.054 eV is added to each, and the perfect cell's highest filled level, 2.401 eV, is taken away. The shares are from VASP's projections on the atoms.

| Spin | Band | Level (eV) | Filling | Atoms spanned | Largest shares |
|---|---|---|---|---|---|
| up | 357 | 0.76 | 1.00 | 2.8 | Ti31 42%, Ti32 42%, Se87 4% |
| up | 358 | 1.07 | 0.00 | 3.8 | Ti30 37%, Ti29 34%, Ti26 6% |
| down | 356 | 0.11 | 1.00 | 34.2 | Se86 8%, Se64 6%, Se51 5% |
| down | 357 | 1.08 | 0.00 | 4.1 | Ti30 36%, Ti29 32%, Ti26 8% |

The extra carrier sits on Ti31, 7.1 Å away, so this state is a polaron at a distance from the defect, and a nearer ion might bind it more strongly.

VASP's potentials at the atoms were these, in eV.

```
       1 -90.3784       2 -90.3637       3 -90.2385       4 -90.1907       5 -90.4153
       6 -90.3923       7 -90.5561       8 -90.7411       9 -90.3191      10 -91.1578
      11 -90.5239      12 -90.3142      13 -90.3740      14 -90.3599      15 -90.2505
      16 -90.2476      17 -90.3738      18 -90.3781      19 -90.8583      20 -91.1222
      21 -90.2931      22 -90.7856      23 -90.4830      24 -90.3437      25 -59.9129
      26 -59.8340      27 -59.8757      28 -59.8608      29 -59.9104      30 -59.9199
      31 -59.1582      32 -59.2010      33 -59.1739      34 -59.2371      35 -59.3428
      36 -59.4365      37 -59.5561      38 -59.3434      39 -59.3917      40 -59.5969
      41 -59.3857      42 -59.4430      43 -59.5527      44 -59.4489      45 -58.7813
      46 -59.2956      47 -59.4292      48 -59.5313      49 -59.2787      50 -59.2263
      51 -59.1366      52 -59.3277      53 -59.7146      54 -59.3609      55 -59.6013
      56 -59.6249      57 -59.6551      58 -59.6618      59 -59.4978      60 -59.5257
      61 -59.9706      62 -58.7719      63 -59.2520      64 -59.1756      65 -60.0867
      66 -58.7183      67 -59.9067      68 -59.2180      69 -59.3505      70 -59.3039
      71 -59.4233      72 -59.5892      73 -59.3680      74 -59.3932      75 -59.5482
      76 -59.3843      77 -59.4534      78 -59.4497      79 -59.4529      80 -58.7950
      81 -59.3485      82 -59.3933      83 -59.5543      84 -59.5718      85 -59.3061
      86 -58.9214      87 -58.8006      88 -59.2514      89 -60.9226      90 -59.3433
      91 -59.4882      92 -59.9481      93 -59.7657      94 -59.3692      95 -59.4743
      96 -59.5013      97 -59.8256      98 -58.7962      99 -59.3501     100 -59.4414
     101 -60.2412     102 -58.8092     103 -60.0205     104-100.4469     105-100.5369
     106-100.4797     107-101.1636     108-100.4161     109-100.4951     110-100.4596
     111-100.7353
```

Se89, 5.9 Å away, lies 1.5 V from the far atoms' median. So the alignment leaves out Si19.

The point-charge model gives +0.100 eV for the images. Beyond 6.14 Å the 74 remaining far atoms' potentials differ from the model's by +0.010 V, with a scatter of 0.190 V. So E_corr = 0.100 − (+1)(0.010) = +0.090 eV.

E_defect − E_perfect = −1835.7102 − (−1848.8366) = 13.126 eV.

With the second sampling of k the same atoms gave this.

```
   1 F= -.18358215E+04 E0= -.18358215E+04  d E =-.486466E-23  mag=     1.0000
```

There the difference is −1835.8215 − (−1848.9131) = 13.092 eV. The error bar is √(0.035² + 0.190² + 0.001²), which is rounded to 0.19 eV.

Against the pure elements, with E_F = 0, E_f = 13.126 + (0.090) + (−14.157) + (+1)(2.317) = 1.38 ± 0.19 eV. It becomes 1.38 + (0.06) = 1.44 eV when Se-rich and 1.38 + (−0.69) = 0.69 eV when Se-poor. The first start shown for this charge has a formation energy lower by 0.131 eV, and that one counts.

##### Charge 0

VASP printed this energy after each step of the relaxation, in eV, and then these last iterations.

```
   1 F= -.18321940E+04 E0= -.18321940E+04  d E =-.123430E-14  mag=    -0.0002
   1 F= -.18327888E+04 E0= -.18327888E+04  d E =-.598677E-48  mag=    -0.0000
   1 F= -.18331310E+04 E0= -.18331310E+04  d E =-.852271E-12  mag=     0.0000
   1 F= -.18331436E+04 E0= -.18331436E+04  d E =-.186161E-31  mag=    -0.0000
   1 F= -.18332075E+04 E0= -.18332075E+04  d E =-.306680E-40  mag=    -0.0000
   1 F= -.18332072E+04 E0= -.18332072E+04  d E =-.153836E-11  mag=    -0.0000
   1 F= -.18332303E+04 E0= -.18332303E+04  d E =-.103737E-11  mag=    -0.0000
   1 F= -.18332305E+04 E0= -.18332305E+04  d E =-.189660E-37  mag=     0.0000
   1 F= -.18332443E+04 E0= -.18332443E+04  d E =-.285548E-41  mag=     0.0000
   1 F= -.18332457E+04 E0= -.18332457E+04  d E =-.291653E-41  mag=     0.0000
   1 F= -.18332494E+04 E0= -.18332494E+04  d E =-.105207E-11  mag=    -0.0000
   1 F= -.18332500E+04 E0= -.18332500E+04  d E =-.517146E-12  mag=    -0.0000

       N       E                     dE             d eps       ncg     rms          rms(c)
...
DAV:   4    -0.183325217962E+04    0.66316E-01   -0.48445E-01  2032   0.149E+00    0.812E-01
DAV:   5    -0.183325427979E+04   -0.21002E-02   -0.15858E-01  1968   0.804E-01    0.603E-01
DAV:   6    -0.183325068419E+04    0.35956E-02   -0.40662E-02  1936   0.429E-01    0.362E-01
DAV:   7    -0.183325018437E+04    0.49982E-03   -0.53179E-03  1744   0.155E-01    0.231E-01
DAV:   8    -0.183325017464E+04    0.97266E-05   -0.46260E-03  1872   0.149E-01    0.136E-01
DAV:   9    -0.183325001476E+04    0.15988E-03   -0.22089E-03  1552   0.108E-01
   1 F= -.18332500E+04 E0= -.18332500E+04  d E =-.517146E-12  mag=    -0.0000

  free  energy   TOTEN  =     -1833.25001476 eV
  energy  without entropy=    -1833.25001476  energy(sigma->0) =    -1833.25001476
```

It has 2 electrons more than the nominal charges would give. It started from PET-MAD's structure, with the bonds round one or two ions bent to hold the extra charge, slightly shaken. In 12 steps F fell by 1.06 eV, E0 ended at −1833.2500 eV, and the largest force ended at 0.051 eV/Å. The cell's moment is 0.00 μB. The relaxation and the second sampling of k took 273 min of wall time on 16 CPU cores.

Its atoms are Si 1 to 24, Ti 25 to 32, Se 33 to 103 and Pb 104 to 111. These are the relaxed atoms nearest to the defect, and any others that moved far or hold much spin, with the moments that VASP found in their spheres.

| Atom | From the defect (Å) | Offset x, y, z (Å) | Moved (Å) | Moment (μB) |
|---|---|---|---|---|
| Pb107 | 2.06 | 1.71 0.78 0.84 | 0.78 | 0.00 |
| Si10 | 2.16 | −0.16 1.85 −1.11 | 0.43 | 0.00 |
| Se101 | 2.99 | −2.37 1.07 −1.46 | 0.42 | 0.00 |
| Se78 | 3.54 | −1.66 −1.79 2.56 | 0.10 | 0.00 |
| Se64 | 3.54 | 0.00 2.27 2.72 | 0.35 | 0.00 |
| Se36 | 3.68 | 1.10 −2.15 −2.78 | 0.07 | 0.00 |
| Se79 | 3.80 | −1.64 −3.36 −0.70 | 0.07 | 0.00 |
| Se67 | 3.81 | 0.50 1.79 −3.33 | 0.19 | 0.00 |
| Se34 | 4.05 | 1.31 −0.99 3.70 | 0.08 | 0.00 |
| Se65 | 4.09 | 3.57 1.03 −1.72 | 0.19 | 0.00 |
| Pb111 | 4.11 | −3.72 0.96 1.45 | 0.23 | 0.00 |
| Se61 | 4.17 | −0.15 4.12 −0.62 | 0.32 | 0.00 |
| Se41 | 4.18 | 1.53 −3.71 1.19 | 0.08 | 0.00 |
| Si23 | 4.33 | −0.97 3.95 1.49 | 0.27 | 0.00 |
| Si20 | 5.20 | −3.46 2.52 −2.94 | 0.32 | 0.00 |
| Se103 | 6.67 | −5.54 1.65 −3.31 | 0.32 | 0.00 |

These pairs are much closer than any of their kind in the perfect crystal: Si–Pb at 2.91 Å.

VASP's levels round the last filled one were these, in eV. The second spin's were the same.

```
 spin component 1
 k-point     1 :       0.2300    0.2700   -0.2500
  band No.  band energies     occupation
    352       2.1679      1.00000
    353       2.2058      1.00000
    354       2.2266      1.00000
    355       2.2562      1.00000
    356       2.3626      1.00000
    357       2.4330      1.00000
    358       3.3295      0.00000
    359       3.3628      0.00000
    360       3.3799      0.00000
    361       3.4219      0.00000
    362       3.5407      0.00000
    363       3.5801      0.00000
```

The mean potential at the atoms differs from the perfect cell's so that +0.055 eV is added to each, and the perfect cell's highest filled level, 2.401 eV, is taken away. The shares are from VASP's projections on the atoms.

| Band | Level (eV) | Filling | Atoms spanned | Largest shares |
|---|---|---|---|---|
| 357 | 0.09 | 1.00 | 13 | Se61 17%, Se67 14%, Pb107 11% |
| 358 | 0.98 | 0.00 | 5.8 | Ti31 28%, Ti32 27%, Ti30 8% |

E_defect − E_perfect = −1833.2500 − (−1848.8366) = 15.587 eV.

With the second sampling of k the same atoms gave this.

```
   1 F= -.18333341E+04 E0= -.18333341E+04  d E =-.721912E-44  mag=     0.0000
```

There the difference is −1833.3341 − (−1848.9131) = 15.579 eV. The error bar is √(0.008² + 0.002²), which is rounded to 0.01 eV.

Against the pure elements, with E_F = 0, E_f = 15.587 + (−14.157) = 1.43 ± 0.01 eV. It becomes 1.43 + (0.06) = 1.49 eV when Se-rich and 1.43 + (−0.69) = 0.74 eV when Se-poor.

##### Its transition levels

Its lowest states cross where E_F = (1.43 − (0.57))/2 = 0.43 eV, from +2 to 0.

#### The Se interstitial, from void 3

##### Charge 0

VASP printed this energy after each step of the relaxation, in eV, and then these last iterations.

```
   1 F= -.18621460E+04 E0= -.18621460E+04  d E =-.550248E-13  mag=     0.0002
   1 F= -.18621737E+04 E0= -.18621737E+04  d E =-.186217E+04  mag=    -0.0000
   2 F= -.18622537E+04 E0= -.18622537E+04  d E =-.186225E+04  mag=    -0.0000
   3 F= -.18622543E+04 E0= -.18622543E+04  d E =-.186225E+04  mag=    -0.0000
   4 F= -.18622813E+04 E0= -.18622813E+04  d E =-.186228E+04  mag=    -0.0000
   5 F= -.18622862E+04 E0= -.18622862E+04  d E =-.186229E+04  mag=     0.0000
   6 F= -.18622938E+04 E0= -.18622938E+04  d E =-.186229E+04  mag=    -0.0000
   7 F= -.18622967E+04 E0= -.18622967E+04  d E =-.186230E+04  mag=    -0.0000
   8 F= -.18622918E+04 E0= -.18622918E+04  d E =-.186229E+04  mag=     0.0000
   9 F= -.18623023E+04 E0= -.18623023E+04  d E =-.186230E+04  mag=    -0.0000
  10 F= -.18623019E+04 E0= -.18623019E+04  d E =-.186230E+04  mag=     0.0000
  11 F= -.18623040E+04 E0= -.18623040E+04  d E =-.186230E+04  mag=     0.0000
  12 F= -.18623059E+04 E0= -.18623059E+04  d E =-.186231E+04  mag=    -0.0000
  13 F= -.18623048E+04 E0= -.18623048E+04  d E =-.186230E+04  mag=     0.0000
  14 F= -.18623065E+04 E0= -.18623065E+04  d E =-.186231E+04  mag=     0.0000
   1 F= -.18623074E+04 E0= -.18623074E+04  d E =-.414921E-13  mag=     0.0000

       N       E                     dE             d eps       ncg     rms          rms(c)
...
DAV:   5    -0.186231060627E+04    0.13499E-01   -0.16773E-01  1968   0.792E-01    0.469E-01
DAV:   6    -0.186230955517E+04    0.10511E-02   -0.34468E-02  1856   0.363E-01    0.343E-01
DAV:   7    -0.186230823211E+04    0.13231E-02   -0.11039E-02  1792   0.215E-01    0.185E-01
DAV:   8    -0.186230777849E+04    0.45362E-03   -0.40288E-03  1840   0.131E-01    0.117E-01
DAV:   9    -0.186230750176E+04    0.27673E-03   -0.14375E-03  1408   0.933E-02    0.716E-02
DAV:  10    -0.186230742262E+04    0.79137E-04   -0.72952E-04   992   0.690E-02
   1 F= -.18623074E+04 E0= -.18623074E+04  d E =-.414921E-13  mag=     0.0000

  free  energy   TOTEN  =     -1862.30742262 eV
  energy  without entropy=    -1862.30742262  energy(sigma->0) =    -1862.30742262
```

It has 2 holes more than the nominal charges would give. It started from PET-MAD's structure, slightly shaken. In 16 steps F fell by 0.16 eV, E0 ended at −1862.3074 eV, and the largest force ended at 0.036 eV/Å. The cell's moment is 0.00 μB. The relaxation and the second sampling of k took 72 min of wall time on 16 CPU cores.

Its atoms are Si 1 to 24, Ti 25 to 32, Se 33 to 105 and Pb 106 to 113. These are the relaxed atoms nearest to the defect, and any others that moved far or hold much spin, with the moments that VASP found in their spheres.

| Atom | From the defect (Å) | Offset x, y, z (Å) | Moved (Å) | Moment (μB) |
|---|---|---|---|---|
| Se105 (the defect's) | 0.00 | 0.00 0.00 0.00 |  | 0.00 |
| Se45 | 2.38 | −1.59 −0.37 1.72 | 0.55 | 0.00 |
| Pb108 | 2.90 | 2.63 −1.22 0.08 | 0.32 | 0.00 |
| Se33 | 3.14 | 0.86 0.45 −2.99 | 0.07 | 0.00 |
| Se73 | 3.29 | −2.31 1.33 −1.93 | 0.09 | 0.00 |
| Se64 | 3.53 | −1.81 −2.34 −1.93 | 0.08 | 0.00 |
| Se35 | 3.56 | 0.64 3.44 −0.68 | 0.23 | 0.00 |
| Si9 | 3.58 | −0.80 −2.36 2.57 | 0.13 | 0.00 |
| Se58 | 3.65 | 1.40 −1.70 2.91 | 0.02 | 0.00 |
| Si6 | 3.76 | −1.63 3.26 −0.92 | 0.09 | 0.00 |
| Se39 | 3.98 | 0.96 2.17 3.20 | 0.02 | 0.00 |
| Si12 | 4.03 | −0.64 −3.91 −0.75 | 0.07 | 0.00 |
| Se78 | 4.14 | −2.36 3.16 1.25 | 0.05 | 0.00 |
| Pb112 | 4.19 | −4.07 −0.99 −0.11 | 0.43 | 0.00 |
| Se81 | 5.42 | 5.27 −0.37 1.22 | 0.39 | 0.00 |

These pairs are much closer than any of their kind in the perfect crystal: Se–Se at 2.38 Å.

VASP's levels round the last filled one were these, in eV. The second spin's were the same.

```
 spin component 1
 k-point     1 :       0.2300    0.2700   -0.2500
  band No.  band energies     occupation
    358       2.3397      1.00000
    359       2.3572      1.00000
    360       2.3942      1.00000
    361       2.4939      1.00000
    362       2.6500      1.00000
    363       2.8988      1.00000
    364       3.4967      0.00000
    365       3.5314      0.00000
    366       3.5649      0.00000
    367       3.6133      0.00000
    368       3.6983      0.00000
    369       3.7535      0.00000
```

The mean potential at the atoms differs from the perfect cell's so that −0.063 eV is added to each, and the perfect cell's highest filled level, 2.401 eV, is taken away. The shares are from VASP's projections on the atoms.

| Band | Level (eV) | Filling | Atoms spanned | Largest shares |
|---|---|---|---|---|
| 362 | 0.19 | 1.00 | 9.7 | Se105 29%, Se81 8%, Se35 6% |
| 363 | 0.44 | 1.00 | 5.9 | Se105 39%, Se45 10%, Ti25 4% |
| 364 | 1.03 | 0.00 | 7.3 | Ti30 22%, Ti29 20%, Ti31 15% |

E_defect − E_perfect = −1862.3074 − (−1848.8366) = −13.471 eV.

With the second sampling of k the same atoms gave this.

```
   1 F= -.18623698E+04 E0= -.18623698E+04  d E =-.827873E-17  mag=     0.0000
```

There the difference is −1862.3698 − (−1848.9131) = −13.457 eV. The error bar is √(0.014² + 0.001²), which is rounded to 0.02 eV.

Against the pure elements, with E_F = 0, E_f = −13.471 − (−14.157) = 0.69 ± 0.02 eV. It becomes 0.69 − (0.06) = 0.63 eV when Se-rich and 0.69 − (−0.69) = 1.38 eV when Se-poor.

Another start, started with one Pb oxidised by two, ended at nearly the same energy, in 37 min of wall time on 16 CPU cores.

```
1 F= -.18623069E+04 E0= -.18623069E+04  d E =-.185178E-12
```

##### Charge −1

VASP printed this energy after each step of the relaxation, in eV, and then these last iterations.

```
   1 F= -.18586456E+04 E0= -.18586447E+04  d E =-.178631E-02  mag=     0.9999
   1 F= -.18586930E+04 E0= -.18586930E+04  d E =-.185869E+04  mag=     1.0042
   2 F= -.18588940E+04 E0= -.18588940E+04  d E =-.185889E+04  mag=     1.0005
   3 F= -.18588918E+04 E0= -.18588918E+04  d E =-.185889E+04  mag=     1.0000
   4 F= -.18589233E+04 E0= -.18589233E+04  d E =-.185892E+04  mag=     0.9997
   5 F= -.18589232E+04 E0= -.18589232E+04  d E =-.185892E+04  mag=     1.0005
   6 F= -.18589319E+04 E0= -.18589319E+04  d E =-.185893E+04  mag=     0.9999
   7 F= -.18589321E+04 E0= -.18589321E+04  d E =-.185893E+04  mag=     1.0002
   8 F= -.18589363E+04 E0= -.18589363E+04  d E =-.185894E+04  mag=     0.9999
   9 F= -.18589375E+04 E0= -.18589375E+04  d E =-.185894E+04  mag=     1.0000
  10 F= -.18589387E+04 E0= -.18589387E+04  d E =-.185894E+04  mag=     0.9999
  11 F= -.18589390E+04 E0= -.18589390E+04  d E =-.185894E+04  mag=     0.9997
   1 F= -.18589403E+04 E0= -.18589403E+04  d E =-.124079E-11  mag=     1.0000

       N       E                     dE             d eps       ncg     rms          rms(c)
...
DAV:   3    -0.185895710202E+04    0.33411E-01   -0.22352E-01  1960   0.107E+00    0.940E-01
DAV:   4    -0.185894386142E+04    0.13241E-01   -0.16226E-01  2048   0.793E-01    0.545E-01
DAV:   5    -0.185894101869E+04    0.28427E-02   -0.46638E-02  1920   0.436E-01    0.273E-01
DAV:   6    -0.185894106916E+04   -0.50472E-04   -0.16955E-02  1856   0.235E-01    0.228E-01
DAV:   7    -0.185894045405E+04    0.61511E-03   -0.31081E-03  1648   0.111E-01    0.125E-01
DAV:   8    -0.185894028300E+04    0.17105E-03   -0.10476E-03  1168   0.684E-02
   1 F= -.18589403E+04 E0= -.18589403E+04  d E =-.124079E-11  mag=     1.0000

  free  energy   TOTEN  =     -1858.94028300 eV
  energy  without entropy=    -1858.94028300  energy(sigma->0) =    -1858.94028300
```

It has 1 hole more than the nominal charges would give. It started from PET-MAD's structure, with the bonds round one or two ions bent to hold the extra charge, slightly shaken. In 13 steps F fell by 0.29 eV, E0 ended at −1858.9403 eV, and the largest force ended at 0.030 eV/Å. The cell's moment is 1.00 μB. The relaxation and the second sampling of k took 39 min of wall time on 16 CPU cores.

Its atoms are Si 1 to 24, Ti 25 to 32, Se 33 to 105 and Pb 106 to 113. These are the relaxed atoms nearest to the defect, and any others that moved far or hold much spin, with the moments that VASP found in their spheres.

| Atom | From the defect (Å) | Offset x, y, z (Å) | Moved (Å) | Moment (μB) |
|---|---|---|---|---|
| Se105 (the defect's) | 0.00 | 0.00 0.00 0.00 |  | 0.00 |
| Se45 | 2.37 | −1.64 −0.44 1.66 | 0.56 | 0.00 |
| Pb108 | 2.92 | 2.65 −1.23 0.00 | 0.29 | 0.00 |
| Se33 | 3.17 | 0.87 0.42 −3.01 | 0.08 | 0.00 |
| Se73 | 3.29 | −2.30 1.29 −1.98 | 0.08 | 0.00 |
| Se35 | 3.55 | 0.66 3.42 −0.72 | 0.24 | 0.00 |
| Si9 | 3.58 | −0.82 −2.42 2.52 | 0.15 | 0.00 |
| Se64 | 3.62 | −1.82 −2.39 −2.01 | 0.09 | −0.01 |
| Se58 | 3.62 | 1.38 −1.74 2.86 | 0.04 | 0.00 |
| Si6 | 3.71 | −1.60 3.21 −0.95 | 0.06 | 0.00 |
| Se39 | 3.93 | 0.98 2.13 3.16 | 0.01 | 0.00 |
| Si12 | 4.08 | −0.64 −3.94 −0.82 | 0.09 | 0.01 |
| Pb112 | 4.09 | −3.91 −1.15 −0.28 | 0.33 | 0.00 |
| Se78 | 4.09 | −2.35 3.12 1.21 | 0.04 | 0.00 |
| Ti32 | 6.27 | −3.43 −4.44 −2.80 | 0.12 | 0.49 |
| Ti31 | 9.23 | −6.01 −5.56 −4.25 | 0.09 | 0.49 |

These pairs are much closer than any of their kind in the perfect crystal: Se–Se at 2.37 Å.

VASP's levels round the last filled one were these, in eV.

```
 spin component 1
 k-point     1 :       0.2300    0.2700   -0.2500
  band No.  band energies     occupation
    359       2.3624      1.00000
    360       2.4069      1.00000
    361       2.5220      1.00000
    362       2.6992      1.00000
    363       2.8996      1.00000
    364       3.2340      1.00000
    365       3.5117      0.00000
    366       3.5745      0.00000
    367       3.6108      0.00000
    368       3.7492      0.00000
    369       3.8180      0.00000
    370       3.8775      0.00000
 spin component 2
 k-point     1 :       0.2300    0.2700   -0.2500
  band No.  band energies     occupation
    358       2.3402      1.00000
    359       2.3645      1.00000
    360       2.4099      1.00000
    361       2.5288      1.00000
    362       2.7050      1.00000
    363       2.9018      1.00000
    364       3.5227      0.00000
    365       3.5807      0.00000
    366       3.6156      0.00000
    367       3.7559      0.00000
    368       3.8324      0.00000
    369       3.8872      0.00000
```

The mean potential at the atoms differs from the perfect cell's so that −0.081 eV is added to each, and the perfect cell's highest filled level, 2.401 eV, is taken away. The shares are from VASP's projections on the atoms.

| Spin | Band | Level (eV) | Filling | Atoms spanned | Largest shares |
|---|---|---|---|---|---|
| up | 362 | 0.22 | 1.00 | 8.7 | Se105 30%, Se81 9%, Se35 6% |
| up | 363 | 0.42 | 1.00 | 6.5 | Se105 37%, Se45 8%, Ti25 4% |
| up | 364 | 0.75 | 1.00 | 2.9 | Ti31 42%, Ti32 41%, Se88 3% |
| up | 365 | 1.03 | 0.00 | 3.6 | Ti30 37%, Ti29 36%, Ti26 4% |
| down | 362 | 0.22 | 1.00 | 8.8 | Se105 30%, Se81 8%, Se35 6% |
| down | 363 | 0.42 | 1.00 | 6.4 | Se105 37%, Se45 8%, Ti25 4% |
| down | 364 | 1.04 | 0.00 | 3.7 | Ti30 36%, Ti29 36%, Ti26 6% |

But the nominal charges don't describe this state. The highest filled orbital is led by Ti31, where an electron's potential energy has changed by +0.8 eV, so that ion has been reduced.

VASP's potentials at the atoms were these, in eV.

```
       1 -90.3664       2 -90.3346       3 -90.2191       4 -90.1909       5 -90.3321
       6 -90.3611       7 -90.4805       8 -90.4236       9 -90.5509      10 -90.2423
      11 -90.2468      12 -90.3310      13 -90.3422      14 -90.3360      15 -90.2522
      16 -90.2027      17 -90.3135      18 -90.3172      19 -90.3937      20 -90.4028
      21 -90.2609      22 -90.2144      23 -90.3235      24 -90.3164      25 -59.7272
      26 -59.7132      27 -59.6963      28 -59.7923      29 -59.8176      30 -59.7164
      31 -59.0416      32 -59.1164      33 -59.1444      34 -59.1514      35 -59.2958
      36 -59.3815      37 -59.4491      38 -59.3323      39 -59.3929      40 -59.5308
      41 -59.2820      42 -59.4158      43 -59.3952      44 -59.4069      45 -60.0820
      46 -59.2446      47 -59.3436      48 -59.5252      49 -58.7507      50 -59.2779
      51 -59.1368      52 -59.0600      53 -59.2776      54 -59.4807      55 -59.2616
      56 -59.5160      57 -59.4783      58 -59.8337      59 -59.1993      60 -59.5671
      61 -59.4323      62 -59.4288      63 -58.7496      64 -59.1958      65 -59.2277
      66 -59.5702      67 -58.6976      68 -59.3638      69 -59.1396      70 -59.2177
      71 -59.2357      72 -59.3730      73 -59.5357      74 -59.3464      75 -59.3873
      76 -59.5094      77 -59.3027      78 -59.4673      79 -59.3463      80 -59.4126
      81 -58.7351      82 -59.2774      83 -59.3158      84 -59.5149      85 -58.7370
      86 -59.2954      87 -58.8657      88 -58.7227      89 -59.3788      90 -59.4394
      91 -59.3210      92 -59.3919      93 -59.4491      94 -59.5956      95 -59.1830
      96 -59.4911      97 -59.3641      98 -59.3995      99 -58.7786     100 -59.2751
     101 -59.1085     102 -59.5688     103 -58.7541     104 -59.3552     105 -58.9477
     106-100.4172     107-100.4723     108-100.2270     109-100.3956     110-100.3891
     111-100.4467     112-100.6954     113-100.3513
```

The point-charge model gives +0.100 eV for the images. Beyond 6.14 Å the 75 far atoms' potentials differ from the model's by −0.147 V, with a scatter of 0.154 V. So E_corr = 0.100 − (−1)(−0.147) = −0.047 eV.

E_defect − E_perfect = −1858.9403 − (−1848.8366) = −10.104 eV.

With the second sampling of k the same atoms gave this.

```
   1 F= -.18590217E+04 E0= -.18590217E+04  d E =-.844744E-13  mag=     1.0000
```

There the difference is −1859.0217 − (−1848.9131) = −10.109 eV. The error bar is √(0.005² + 0.154² + 0.001²), which is rounded to 0.16 eV.

Against the pure elements, with E_F = 0, E_f = −10.104 + (−0.047) − (−14.157) + (−1)(2.317) = 1.69 ± 0.16 eV. It becomes 1.69 − (0.06) = 1.63 eV when Se-rich and 1.69 − (−0.69) = 2.38 eV when Se-poor.

##### Charge −2

VASP printed this energy after each step of the relaxation, in eV, and then these last iterations.

```
   1 F= -.18548626E+04 E0= -.18548584E+04  d E =-.839288E-02
   1 F= -.18548551E+04 E0= -.18548530E+04  d E =-.185486E+04
   2 F= -.18551371E+04 E0= -.18551347E+04  d E =-.185514E+04
   3 F= -.18551272E+04 E0= -.18551247E+04  d E =-.185513E+04
   4 F= -.18551694E+04 E0= -.18551669E+04  d E =-.185517E+04
   5 F= -.18551697E+04 E0= -.18551671E+04  d E =-.185517E+04
   6 F= -.18551800E+04 E0= -.18551774E+04  d E =-.185518E+04
   7 F= -.18551805E+04 E0= -.18551778E+04  d E =-.185518E+04
   8 F= -.18551837E+04 E0= -.18551810E+04  d E =-.185518E+04
   9 F= -.18551843E+04 E0= -.18551816E+04  d E =-.185518E+04
   1 F= -.18551857E+04 E0= -.18551830E+04  d E =-.533059E-02

       N       E                     dE             d eps       ncg     rms          rms(c)
...
DAV:   8    -0.185518000572E+04    0.18267E-01   -0.16566E-01   888   0.465E-01    0.443E-01
DAV:   9    -0.185518674464E+04   -0.67389E-02   -0.27012E-02   864   0.207E-01    0.685E-01
DAV:  10    -0.185518524093E+04    0.15037E-02   -0.24884E-02   840   0.151E-01    0.355E-01
DAV:  11    -0.185518568707E+04   -0.44615E-03   -0.60386E-03   776   0.106E-01    0.163E-01
DAV:  12    -0.185518576006E+04   -0.72984E-04   -0.30212E-03   640   0.744E-02    0.199E-01
DAV:  13    -0.185518565997E+04    0.10008E-03   -0.15544E-03   424   0.494E-02
   1 F= -.18551857E+04 E0= -.18551830E+04  d E =-.533059E-02

  free  energy   TOTEN  =     -1855.18565997 eV
  energy  without entropy=    -1855.18032938  energy(sigma->0) =    -1855.18299468
```

It started from PET-MAD's structure, slightly shaken. In 11 steps F fell by 0.32 eV, E0 ended at −1855.1830 eV, and the largest force ended at 0.020 eV/Å. Its electrons are even in number, and this run had no unpaired spins. The relaxation and the second sampling of k took 50 min of wall time on 16 CPU cores.

Its atoms are Si 1 to 24, Ti 25 to 32, Se 33 to 105 and Pb 106 to 113. These are the relaxed atoms nearest to the defect, and any others that moved far.

| Atom | From the defect (Å) | Offset x, y, z (Å) | Moved (Å) |
|---|---|---|---|
| Se105 (the defect's) | 0.00 | 0.00 0.00 0.00 |  |
| Se45 | 2.37 | −1.66 −0.40 1.64 | 0.61 |
| Pb108 | 2.93 | 2.69 −1.15 −0.16 | 0.20 |
| Se33 | 3.22 | 0.91 0.43 −3.06 | 0.07 |
| Se73 | 3.31 | −2.25 1.33 −2.02 | 0.10 |
| Si9 | 3.53 | −0.80 −2.36 2.49 | 0.13 |
| Se35 | 3.56 | 0.68 3.41 −0.74 | 0.21 |
| Se58 | 3.57 | 1.40 −1.71 2.80 | 0.07 |
| Se64 | 3.59 | −1.78 −2.34 −2.05 | 0.10 |
| Si6 | 3.76 | −1.58 3.26 −1.00 | 0.10 |
| Se39 | 3.93 | 1.01 2.16 3.13 | 0.02 |
| Si12 | 4.01 | −0.59 −3.88 −0.83 | 0.10 |
| Se78 | 4.09 | −2.32 3.15 1.17 | 0.05 |
| Pb112 | 4.09 | −3.92 −1.07 −0.40 | 0.40 |

These pairs are much closer than any of their kind in the perfect crystal: Se–Se at 2.37 Å.

VASP's levels round the last filled one were these, in eV.

```
 k-point     1 :       0.2300    0.2700   -0.2500
  band No.  band energies     occupation
    359       2.3602      2.00000
    360       2.4282      2.00000
    361       2.5474      2.00000
    362       2.7481      2.00000
    363       2.9680      2.00000
    364       3.6217      1.91074
    365       3.6697      0.08914
    366       3.7000      0.00012
    367       3.7405      0.00000
    368       3.9223      0.00000
    369       3.9661      0.00000
    370       4.0250      0.00000
```

The mean potential at the atoms differs from the perfect cell's so that −0.094 eV is added to each, and the perfect cell's highest filled level, 2.401 eV, is taken away. The shares are from VASP's projections on the atoms.

| Band | Level (eV) | Filling | Atoms spanned | Largest shares |
|---|---|---|---|---|
| 362 | 0.25 | 1.00 | 7.4 | Se105 34%, Se35 7%, Se81 7% |
| 363 | 0.47 | 1.00 | 5.7 | Se105 40%, Se45 9%, Ti25 4% |
| 364 | 1.13 | 0.96 | 10.4 | Ti31 13%, Ti29 13%, Ti30 13% |
| 365 | 1.17 | 0.04 | 7.5 | Ti28 19%, Ti27 18%, Ti30 18% |

The defect, or an ion beside it, has given up one or more of the electrons that its nominal charge would keep. The orbital that holds the electron, or part of it, spans 10.4 atoms and lies near the conduction band's edge, so the electron has gone to the band. From this start the defect doesn't localise that carrier, so this isn't counted as a charge state of its own. The carrier is taken as free, which leaves out any weaker binding.

##### Charge −2, another start, started in void 1, away from the host's anions

VASP printed this energy after each step of the relaxation, in eV, and then these last iterations.

```
   1 F= -.18531859E+04 E0= -.18531752E+04  d E =-.213426E-01
   1 F= -.18539010E+04 E0= -.18538938E+04  d E =-.185390E+04
   2 F= -.18542566E+04 E0= -.18542529E+04  d E =-.185426E+04
   3 F= -.18543595E+04 E0= -.18543553E+04  d E =-.185436E+04
   4 F= -.18544190E+04 E0= -.18544146E+04  d E =-.185442E+04
   5 F= -.18545585E+04 E0= -.18545549E+04  d E =-.185456E+04
   6 F= -.18546513E+04 E0= -.18546481E+04  d E =-.185465E+04
   7 F= -.18547030E+04 E0= -.18546998E+04  d E =-.185470E+04
   8 F= -.18547544E+04 E0= -.18547514E+04  d E =-.185475E+04
   9 F= -.18548105E+04 E0= -.18548075E+04  d E =-.185481E+04
  10 F= -.18548611E+04 E0= -.18548582E+04  d E =-.185486E+04
  11 F= -.18548968E+04 E0= -.18548937E+04  d E =-.185490E+04
  12 F= -.18549250E+04 E0= -.18549213E+04  d E =-.185493E+04
  13 F= -.18549582E+04 E0= -.18549542E+04  d E =-.185496E+04
  14 F= -.18549819E+04 E0= -.18549776E+04  d E =-.185498E+04
  15 F= -.18550031E+04 E0= -.18549985E+04  d E =-.185500E+04
  16 F= -.18550108E+04 E0= -.18550059E+04  d E =-.185501E+04
  17 F= -.18550239E+04 E0= -.18550188E+04  d E =-.185502E+04
  18 F= -.18550273E+04 E0= -.18550221E+04  d E =-.185503E+04
  19 F= -.18550304E+04 E0= -.18550252E+04  d E =-.185503E+04
  20 F= -.18550318E+04 E0= -.18550264E+04  d E =-.185503E+04
   1 F= -.18550328E+04 E0= -.18550273E+04  d E =-.109770E-01

       N       E                     dE             d eps       ncg     rms          rms(c)
...
DAV:  10    -0.185502716498E+04    0.13156E-01   -0.16306E-01   784   0.354E-01    0.584E-01
DAV:  11    -0.185503479539E+04   -0.76304E-02   -0.54323E-02   800   0.213E-01    0.103E+00
DAV:  12    -0.185503120625E+04    0.35891E-02   -0.19206E-02   808   0.142E-01    0.175E-01
DAV:  13    -0.185503292391E+04   -0.17177E-02   -0.23489E-03   600   0.803E-02    0.339E-01
DAV:  14    -0.185503259358E+04    0.33033E-03   -0.15857E-03   424   0.486E-02    0.946E-02
DAV:  15    -0.185503280835E+04   -0.21477E-03   -0.45815E-04   424   0.329E-02
   1 F= -.18550328E+04 E0= -.18550273E+04  d E =-.109770E-01

  free  energy   TOTEN  =     -1855.03280835 eV
  energy  without entropy=    -1855.02183137  energy(sigma->0) =    -1855.02731986
```

It started from the perfect crystal's positions, slightly shaken. In 22 steps F fell by 1.85 eV, E0 ended at −1855.0273 eV, and the largest force ended at 0.038 eV/Å. Its electrons are even in number, and this run had no unpaired spins. The relaxation and the second sampling of k took 61 min of wall time on 16 CPU cores.

Its atoms are Si 1 to 24, Ti 25 to 32, Se 33 to 105 and Pb 106 to 113. These are the relaxed atoms nearest to the defect, and any others that moved far.

| Atom | From the defect (Å) | Offset x, y, z (Å) | Moved (Å) |
|---|---|---|---|
| Se105 (the defect's) | 0.00 | 0.00 0.00 0.00 |  |
| Se63 | 2.32 | 2.19 −0.73 0.25 | 0.38 |
| Pb106 | 2.77 | −1.18 −1.61 −1.92 | 1.10 |
| Se40 | 3.31 | −1.59 −2.03 2.07 | 0.21 |
| Se57 | 3.52 | 0.74 1.49 3.11 | 0.05 |
| Se53 | 3.53 | 0.27 3.35 −1.10 | 0.34 |
| Se51 | 3.62 | 0.55 0.48 −3.54 | 0.21 |
| Se55 | 3.78 | −2.62 1.26 −2.41 | 0.14 |
| Si3 | 3.81 | 2.33 −2.51 1.67 | 0.12 |
| Se60 | 3.89 | −2.65 2.70 0.89 | 0.10 |
| Si12 | 3.92 | −1.99 3.12 −1.27 | 0.15 |
| Se99 | 4.20 | −4.11 −0.82 0.28 | 0.23 |
| Se46 | 4.22 | 1.44 −2.90 −2.70 | 0.13 |
| Se91 | 4.37 | 3.44 1.27 −2.37 | 0.12 |

These pairs are much closer than any of their kind in the perfect crystal: Se–Se at 2.32 Å.

VASP's levels round the last filled one were these, in eV.

```
 k-point     1 :       0.2300    0.2700   -0.2500
  band No.  band energies     occupation
    359       2.3476      2.00000
    360       2.4015      2.00000
    361       2.5077      2.00000
    362       2.6046      2.00000
    363       2.7914      2.00000
    364       3.5958      1.77160
    365       3.6299      0.22676
    366       3.6574      0.00164
    367       3.7073      0.00000
    368       3.8895      0.00000
    369       3.9405      0.00000
    370       3.9930      0.00000
```

The mean potential at the atoms differs from the perfect cell's so that −0.094 eV is added to each, and the perfect cell's highest filled level, 2.401 eV, is taken away. The shares are from VASP's projections on the atoms.

| Band | Level (eV) | Filling | Atoms spanned | Largest shares |
|---|---|---|---|---|
| 362 | 0.11 | 1.00 | 12.7 | Se105 18%, Se63 17%, Pb106 10% |
| 363 | 0.30 | 1.00 | 4.6 | Se105 45%, Se40 6%, Ti28 6% |
| 364 | 1.10 | 0.89 | 10.3 | Ti31 14%, Ti32 13%, Ti30 12% |
| 365 | 1.14 | 0.11 | 10 | Ti31 15%, Ti32 15%, Ti26 13% |

The defect, or an ion beside it, has given up one or more of the electrons that its nominal charge would keep. The orbital that holds the electron, or part of it, spans 10.3 atoms and lies near the conduction band's edge, so the electron has gone to the band. From this start the defect doesn't localise that carrier, so this isn't counted as a charge state of its own. The carrier is taken as free, which leaves out any weaker binding.

##### Its transition levels

Its lowest states cross where E_F = (1.69 − (0.69))/1 = 1.00 eV, from 0 to −1.

#### The Se-on-Pb antisite, on site Pb1

##### Charge +4

VASP printed this energy after each step of the relaxation, in eV, and then these last iterations.

```
   1 F= -.18131006E+04 E0= -.18130899E+04  d E =-.214135E-01
   1 F= -.18139171E+04 E0= -.18139071E+04  d E =-.181392E+04
   2 F= -.18144074E+04 E0= -.18144003E+04  d E =-.181441E+04
   3 F= -.18146690E+04 E0= -.18146661E+04  d E =-.181467E+04
   4 F= -.18147390E+04 E0= -.18147390E+04  d E =-.181474E+04
   5 F= -.18147951E+04 E0= -.18147951E+04  d E =-.181480E+04
   6 F= -.18148533E+04 E0= -.18148533E+04  d E =-.181485E+04
   7 F= -.18148928E+04 E0= -.18148928E+04  d E =-.181489E+04
   8 F= -.18149143E+04 E0= -.18149143E+04  d E =-.181491E+04
   9 F= -.18149361E+04 E0= -.18149361E+04  d E =-.181494E+04
  10 F= -.18149531E+04 E0= -.18149531E+04  d E =-.181495E+04
  11 F= -.18149701E+04 E0= -.18149701E+04  d E =-.181497E+04
  12 F= -.18150168E+04 E0= -.18150168E+04  d E =-.181502E+04
  13 F= -.18150397E+04 E0= -.18150397E+04  d E =-.181504E+04
  14 F= -.18151118E+04 E0= -.18151118E+04  d E =-.181511E+04
  15 F= -.18152299E+04 E0= -.18152299E+04  d E =-.181523E+04
  16 F= -.18153283E+04 E0= -.18153283E+04  d E =-.181533E+04
  17 F= -.18153670E+04 E0= -.18153670E+04  d E =-.181537E+04
  18 F= -.18154536E+04 E0= -.18154536E+04  d E =-.181545E+04
  19 F= -.18154976E+04 E0= -.18154976E+04  d E =-.181550E+04
  20 F= -.18155566E+04 E0= -.18155566E+04  d E =-.181556E+04
  21 F= -.18155890E+04 E0= -.18155890E+04  d E =-.181559E+04
  22 F= -.18156308E+04 E0= -.18156308E+04  d E =-.181563E+04
  23 F= -.18154578E+04 E0= -.18154578E+04  d E =-.181546E+04
  24 F= -.18156760E+04 E0= -.18156760E+04  d E =-.181568E+04
  25 F= -.18156873E+04 E0= -.18156873E+04  d E =-.181569E+04
  26 F= -.18157002E+04 E0= -.18157002E+04  d E =-.181570E+04
  27 F= -.18157017E+04 E0= -.18157017E+04  d E =-.181570E+04
  28 F= -.18157065E+04 E0= -.18157065E+04  d E =-.181571E+04
  29 F= -.18157075E+04 E0= -.18157075E+04  d E =-.181571E+04
   1 F= -.18157097E+04 E0= -.18157097E+04  d E =-.136616E-31

       N       E                     dE             d eps       ncg     rms          rms(c)
...
DAV:   3    -0.181572483940E+04    0.32267E-01   -0.31397E-01   960   0.127E+00    0.967E-01
DAV:   4    -0.181571080319E+04    0.14036E-01   -0.17198E-01  1016   0.855E-01    0.486E-01
DAV:   5    -0.181570993541E+04    0.86778E-03   -0.38104E-02   904   0.414E-01    0.262E-01
DAV:   6    -0.181570989710E+04    0.38313E-04   -0.72013E-03   952   0.178E-01    0.199E-01
DAV:   7    -0.181570970539E+04    0.19170E-03   -0.28977E-03   832   0.104E-01    0.110E-01
DAV:   8    -0.181570966036E+04    0.45036E-04   -0.64949E-04   488   0.701E-02
   1 F= -.18157097E+04 E0= -.18157097E+04  d E =-.136616E-31

  free  energy   TOTEN  =     -1815.70966036 eV
  energy  without entropy=    -1815.70966036  energy(sigma->0) =    -1815.70966036
```

It started from the perfect crystal's positions, slightly shaken. In 31 steps F fell by 2.61 eV, E0 ended at −1815.7097 eV, and the largest force ended at 0.039 eV/Å. Its electrons are even in number, and this run had no unpaired spins. The relaxation and the second sampling of k took 74 min of wall time on 16 CPU cores.

Its atoms are Si 1 to 24, Ti 25 to 32, Se 33 to 105 and Pb 106 to 112. These are the relaxed atoms nearest to the defect, and any others that moved far.

| Atom | From the defect (Å) | Offset x, y, z (Å) | Moved (Å) |
|---|---|---|---|
| Se69 (the defect's) | 0.00 | 0.00 0.00 0.00 | 0.90 |
| Se63 | 2.34 | 1.09 1.08 1.77 | 0.72 |
| Se35 | 2.52 | −1.01 −2.26 0.46 | 0.33 |
| Se46 | 2.75 | 2.17 −1.04 −1.34 | 0.72 |
| Se51 | 3.07 | 0.50 2.34 −1.92 | 0.08 |
| Ti26 | 3.57 | 0.08 −3.02 −1.90 | 0.23 |
| Si3 | 3.78 | 2.14 −0.57 3.06 | 0.22 |
| Si18 | 3.94 | 2.89 −2.67 0.22 | 0.39 |
| Se42 | 3.95 | 1.84 −2.67 2.25 | 0.20 |
| Se40 | 3.97 | −1.79 0.27 3.53 | 0.15 |
| Se34 | 3.99 | −1.70 −1.87 −3.08 | 0.22 |
| Si6 | 4.12 | −3.42 −2.28 0.21 | 0.22 |
| Se55 | 4.16 | −2.69 3.05 −0.88 | 0.16 |
| Se92 | 4.73 | 3.48 3.10 −0.80 | 0.11 |
| Pb108 | 5.64 | 0.04 −0.22 −5.64 | 0.97 |
| Se72 | 5.77 | 5.11 −2.61 0.61 | 0.37 |
| Se65 | 5.77 | −3.68 0.98 −4.33 | 1.01 |
| Se88 | 6.44 | −5.63 2.25 −2.17 | 0.32 |
| Se49 | 6.96 | −2.96 −0.30 −6.29 | 0.79 |
| Si23 | 7.48 | −4.31 3.01 −5.32 | 0.38 |
| Se96 | 8.59 | 5.72 3.17 −5.57 | 0.44 |
| Se62 | 8.74 | −3.38 3.24 −7.38 | 0.35 |

These pairs are much closer than any of their kind in the perfect crystal: Se–Se at 2.34 Å, Se–Se at 2.45 Å, Se–Se at 2.52 Å and Se–Se at 2.64 Å.

VASP's levels round the last filled one were these, in eV.

```
 k-point     1 :       0.2300    0.2700   -0.2500
  band No.  band energies     occupation
    349       2.2197      2.00000
    350       2.2287      2.00000
    351       2.2702      2.00000
    352       2.2894      2.00000
    353       2.3168      2.00000
    354       2.3717      2.00000
    355       3.0282      0.00000
    356       3.1872      0.00000
    357       3.2661      0.00000
    358       3.3227      0.00000
    359       3.3563      0.00000
    360       3.3954      0.00000
```

The mean potential at the atoms differs from the perfect cell's so that +0.110 eV is added to each, and the perfect cell's highest filled level, 2.401 eV, is taken away. The shares are from VASP's projections on the atoms.

| Band | Level (eV) | Filling | Atoms spanned | Largest shares |
|---|---|---|---|---|
| 354 | 0.08 | 1.00 | 6.6 | Se100 37%, Se75 8%, Se83 5% |
| 355 | 0.74 | 0.00 | 9.8 | Ti30 17%, Ti25 17%, Ti26 16% |

VASP's potentials at the atoms were these, in eV.

```
       1 -90.2186       2 -90.2283       3 -90.5869       4 -90.1494       5 -90.5301
       6 -90.6526       7 -90.3257       8 -90.5024       9 -90.1234      10 -90.6399
      11 -90.5639      12 -90.4478      13 -90.3368      14 -90.2237      15 -90.0869
      16 -90.1488      17 -90.4528      18 -90.6807      19 -90.2106      20 -90.3670
      21 -90.1442      22 -90.3812      23 -90.5808      24 -90.3930      25 -60.2219
      26 -60.1193      27 -59.9135      28 -60.0859      29 -60.1673      30 -60.1687
      31 -59.9922      32 -60.0810      33 -59.5929      34 -59.4457      35 -60.5547
      36 -59.2778      37 -59.7522      38 -59.3984      39 -59.2436      40 -59.2354
      41 -59.5543      42 -59.7878      43 -59.8331      44 -59.4698      45 -58.7124
      46 -60.6919      47 -59.5283      48 -59.5055      49 -60.3993      50 -59.1618
      51 -59.4116      52 -59.4699      53 -59.4426      54 -59.4531      55 -59.5423
      56 -59.1645      57 -59.4520      58 -59.5425      59 -59.6914      60 -59.3701
      61 -59.6944      62 -59.7225      63 -60.3349      64 -59.4051      65 -60.4812
      66 -59.9097      67 -58.7253      68 -59.6542      69 -61.5232      70 -59.4323
      71 -59.9414      72 -59.5457      73 -59.2828      74 -59.8035      75 -59.2361
      76 -59.2903      77 -59.7179      78 -59.4808      79 -59.5099      80 -59.7177
      81 -59.4257      82 -58.7099      83 -59.5352      84 -59.4773      85 -59.4881
      86 -59.2016      87 -59.1507      88 -59.3692      89 -59.2883      90 -59.4202
      91 -59.3177      92 -59.6256      93 -59.2101      94 -59.2792      95 -59.5060
      96 -59.4631      97 -59.3992      98 -59.6447      99 -59.5750     100 -58.7097
     101 -59.4049     102 -59.4840     103 -59.7835     104 -58.7737     105 -59.4241
     106-100.5232     107-100.4727     108-100.9208     109-100.4562     110-100.5462
     111-100.4980     112-100.6123
```

The point-charge model gives +1.606 eV for the images. Beyond 6.14 Å the 72 far atoms' potentials differ from the model's by +0.200 V, with a scatter of 0.221 V. So E_corr = 1.606 − (+4)(0.200) = +0.808 eV.

E_defect − E_perfect = −1815.7097 − (−1848.8366) = 33.127 eV.

With the second sampling of k the same atoms gave this.

```
   1 F= -.18157603E+04 E0= -.18157603E+04  d E =-.509312E-28
```

There the difference is −1815.7603 − (−1848.9131) = 33.153 eV. The error bar is √(0.026² + 0.883² + 0.002²), which is rounded to 0.89 eV.

Against the pure elements, with E_F = 0, E_f = 33.127 + (0.808) + (−55.900) − (−14.157) + (+4)(2.317) = 1.46 ± 0.89 eV. It becomes 1.46 + (−1.34) − (0.06) = 0.05 eV when Se-rich and 1.46 + (−0.59) − (−0.69) = 1.56 eV when Se-poor.

##### Charge +3

VASP printed this energy after each step of the relaxation, in eV, and then these last iterations.

```
   1 F= -.18108566E+04 E0= -.18108515E+04  d E =-.103649E-01  mag=     0.9732
   1 F= -.18116459E+04 E0= -.18116420E+04  d E =-.181165E+04  mag=     0.9959
   2 F= -.18121155E+04 E0= -.18121143E+04  d E =-.181212E+04  mag=     0.9967
   3 F= -.18123589E+04 E0= -.18123587E+04  d E =-.181236E+04  mag=     0.9993
   4 F= -.18123906E+04 E0= -.18123899E+04  d E =-.181239E+04  mag=     1.0000
   5 F= -.18124413E+04 E0= -.18124410E+04  d E =-.181244E+04  mag=     0.9999
   6 F= -.18124808E+04 E0= -.18124805E+04  d E =-.181248E+04  mag=     0.9999
   7 F= -.18125104E+04 E0= -.18125104E+04  d E =-.181251E+04  mag=     1.0002
   8 F= -.18125195E+04 E0= -.18125195E+04  d E =-.181252E+04  mag=     1.0001
   9 F= -.18125381E+04 E0= -.18125381E+04  d E =-.181254E+04  mag=     1.0000
  10 F= -.18125545E+04 E0= -.18125545E+04  d E =-.181255E+04  mag=     1.0003
  11 F= -.18125651E+04 E0= -.18125651E+04  d E =-.181257E+04  mag=     1.0000
  12 F= -.18125821E+04 E0= -.18125821E+04  d E =-.181258E+04  mag=     1.0000
  13 F= -.18125988E+04 E0= -.18125988E+04  d E =-.181260E+04  mag=     1.0000
  14 F= -.18126277E+04 E0= -.18126277E+04  d E =-.181263E+04  mag=     1.0004
  15 F= -.18127354E+04 E0= -.18127354E+04  d E =-.181274E+04  mag=     1.0000
  16 F= -.18126290E+04 E0= -.18126290E+04  d E =-.181263E+04  mag=     1.0000
  17 F= -.18128051E+04 E0= -.18128051E+04  d E =-.181281E+04  mag=     1.0001
  18 F= -.18128777E+04 E0= -.18128777E+04  d E =-.181288E+04  mag=     1.0000
  19 F= -.18129649E+04 E0= -.18129649E+04  d E =-.181296E+04  mag=     0.9999
  20 F= -.18130041E+04 E0= -.18130041E+04  d E =-.181300E+04  mag=     1.0000
  21 F= -.18130515E+04 E0= -.18130515E+04  d E =-.181305E+04  mag=     1.0000
  22 F= -.18130558E+04 E0= -.18130558E+04  d E =-.181306E+04  mag=     0.9999
  23 F= -.18130886E+04 E0= -.18130886E+04  d E =-.181309E+04  mag=     1.0000
  24 F= -.18131150E+04 E0= -.18131150E+04  d E =-.181312E+04  mag=     0.9999
  25 F= -.18131429E+04 E0= -.18131429E+04  d E =-.181314E+04  mag=     0.9999
  26 F= -.18131777E+04 E0= -.18131777E+04  d E =-.181318E+04  mag=     1.0000
  27 F= -.18132032E+04 E0= -.18132032E+04  d E =-.181320E+04  mag=     1.0000
  28 F= -.18132122E+04 E0= -.18132122E+04  d E =-.181321E+04  mag=     1.0000
  29 F= -.18132260E+04 E0= -.18132260E+04  d E =-.181323E+04  mag=     1.0000
  30 F= -.18132303E+04 E0= -.18132303E+04  d E =-.181323E+04  mag=     1.0000
  31 F= -.18132424E+04 E0= -.18132424E+04  d E =-.181324E+04  mag=     1.0000
  32 F= -.18132436E+04 E0= -.18132436E+04  d E =-.181324E+04  mag=     1.0000
  33 F= -.18132466E+04 E0= -.18132466E+04  d E =-.181325E+04  mag=     1.0000
   1 F= -.18132472E+04 E0= -.18132472E+04  d E =-.144017E-13  mag=     1.0000

       N       E                     dE             d eps       ncg     rms          rms(c)
...
DAV:   4    -0.181325522296E+04    0.18044E-01   -0.28467E-01  2056   0.108E+00    0.793E-01
DAV:   5    -0.181325037192E+04    0.48510E-02   -0.11954E-01  1872   0.739E-01    0.453E-01
DAV:   6    -0.181324951089E+04    0.86103E-03   -0.35114E-02  1880   0.370E-01    0.344E-01
DAV:   7    -0.181324789656E+04    0.16143E-02   -0.75459E-03  1760   0.200E-01    0.168E-01
DAV:   8    -0.181324732757E+04    0.56899E-03   -0.19024E-03  1520   0.970E-02    0.725E-02
DAV:   9    -0.181324720907E+04    0.11850E-03   -0.15451E-03  1424   0.867E-02
   1 F= -.18132472E+04 E0= -.18132472E+04  d E =-.144017E-13  mag=     1.0000

  free  energy   TOTEN  =     -1813.24720907 eV
  energy  without entropy=    -1813.24720907  energy(sigma->0) =    -1813.24720907
```

It started from the perfect crystal's positions, slightly shaken. In 35 steps F fell by 2.39 eV, E0 ended at −1813.2472 eV, and the largest force ended at 0.049 eV/Å. The cell's moment is 1.00 μB. The relaxation and the second sampling of k took 165 min of wall time on 16 CPU cores.

Its atoms are Si 1 to 24, Ti 25 to 32, Se 33 to 105 and Pb 106 to 112. These are the relaxed atoms nearest to the defect, and any others that moved far or hold much spin, with the moments that VASP found in their spheres.

| Atom | From the defect (Å) | Offset x, y, z (Å) | Moved (Å) | Moment (μB) |
|---|---|---|---|---|
| Se69 (the defect's) | 0.00 | 0.00 0.00 0.00 | 0.86 | 0.19 |
| Se63 | 2.34 | 1.54 1.20 1.29 | 0.12 | 0.05 |
| Se46 | 2.44 | 1.53 −0.96 −1.63 | 0.21 | 0.00 |
| Se35 | 2.91 | −1.32 −2.59 −0.10 | 0.17 | 0.14 |
| Se51 | 3.41 | 0.34 2.36 −2.43 | 0.04 | 0.02 |
| Se40 | 3.42 | −1.77 0.17 2.92 | 0.05 | 0.01 |
| Si3 | 3.49 | 2.21 −0.56 2.64 | 0.18 | 0.01 |
| Se42 | 3.63 | 1.73 −2.63 1.81 | 0.11 | 0.01 |
| Si18 | 3.70 | 2.61 −2.61 −0.29 | 0.23 | 0.00 |
| Ti26 | 3.88 | −0.25 −3.07 −2.36 | 0.05 | −0.04 |
| Se55 | 4.37 | −2.83 3.01 −1.41 | 0.14 | 0.00 |
| Si6 | 4.41 | −3.61 −2.51 −0.35 | 0.10 | 0.00 |
| Se34 | 4.58 | −1.97 −1.97 −3.63 | 0.10 | 0.00 |
| Si1 | 4.65 | −0.86 −1.35 4.37 | 0.04 | 0.00 |
| Pb108 | 6.14 | −0.15 −0.28 −6.13 | 0.91 | 0.00 |
| Se65 | 6.33 | −3.92 0.86 −4.89 | 1.11 | 0.00 |
| Se88 | 6.76 | −5.78 2.19 −2.73 | 0.33 | 0.00 |
| Se49 | 7.56 | −3.15 −0.39 −6.86 | 0.74 | 0.00 |
| Si23 | 7.93 | −4.49 2.92 −5.85 | 0.38 | 0.00 |
| Se96 | 8.82 | 5.54 3.11 −6.11 | 0.44 | 0.00 |
| Se62 | 9.23 | −3.55 3.15 −7.91 | 0.32 | 0.00 |

These pairs are much closer than any of their kind in the perfect crystal: Se–Se at 2.34 Å and Se–Se at 2.44 Å.

VASP's levels round the last filled one were these, in eV.

```
 spin component 1
 k-point     1 :       0.2300    0.2700   -0.2500
  band No.  band energies     occupation
    350       2.1889      1.00000
    351       2.2182      1.00000
    352       2.2297      1.00000
    353       2.2706      1.00000
    354       2.3166      1.00000
    355       2.3488      1.00000
    356       3.2564      0.00000
    357       3.3085      0.00000
    358       3.3559      0.00000
    359       3.3714      0.00000
    360       3.4754      0.00000
    361       3.5332      0.00000
 spin component 2
 k-point     1 :       0.2300    0.2700   -0.2500
  band No.  band energies     occupation
    349       2.1937      1.00000
    350       2.1998      1.00000
    351       2.2344      1.00000
    352       2.2674      1.00000
    353       2.2830      1.00000
    354       2.3513      1.00000
    355       2.5645      0.00000
    356       3.2604      0.00000
    357       3.3079      0.00000
    358       3.3607      0.00000
    359       3.3730      0.00000
    360       3.4811      0.00000
```

The mean potential at the atoms differs from the perfect cell's so that +0.097 eV is added to each, and the perfect cell's highest filled level, 2.401 eV, is taken away. The shares are from VASP's projections on the atoms.

| Spin | Band | Level (eV) | Filling | Atoms spanned | Largest shares |
|---|---|---|---|---|---|
| up | 355 | 0.04 | 1.00 | 12.4 | Se100 26%, Se83 6%, Se75 5% |
| up | 356 | 0.95 | 0.00 | 6 | Ti31 24%, Ti32 22%, Ti28 19% |
| down | 354 | 0.05 | 1.00 | 9.8 | Se100 29%, Se75 7%, Se83 5% |
| down | 355 | 0.26 | 0.00 | 9.6 | Se69 25%, Se35 16%, Se63 7% |

VASP's potentials at the atoms were these, in eV.

```
       1 -90.3206       2 -90.2849       3 -90.5132       4 -90.1778       5 -90.4800
       6 -90.4767       7 -90.3717       8 -90.5434       9 -90.1783      10 -90.6705
      11 -90.6053      12 -90.4909      13 -90.3531      14 -90.2738      15 -90.1762
      16 -90.1714      17 -90.4093      18 -90.6283      19 -90.2749      20 -90.4301
      21 -90.1912      22 -90.4336      23 -90.5960      24 -90.4339      25 -60.0872
      26 -59.9035      27 -59.8685      28 -60.0558      29 -60.0124      30 -60.0301
      31 -60.0356      32 -60.1171      33 -59.4417      34 -59.2988      35 -59.6841
      36 -59.3635      37 -59.6659      38 -59.4531      39 -59.3181      40 -59.4134
      41 -59.4966      42 -59.7019      43 -59.6797      44 -59.4596      45 -58.7719
      46 -60.5649      47 -59.4348      48 -59.5424      49 -60.3868      50 -59.2294
      51 -59.3574      52 -59.4722      53 -59.4480      54 -59.5048      55 -59.5891
      56 -59.2226      57 -59.4802      58 -59.5588      59 -59.7049      60 -59.4239
      61 -59.6960      62 -59.7356      63 -60.1316      64 -59.4702      65 -60.4606
      66 -59.9190      67 -58.7461      68 -59.7027      69 -61.1885      70 -59.2944
      71 -59.3788      72 -59.4754      73 -59.3450      74 -59.6459      75 -59.2730
      76 -59.3332      77 -59.6858      78 -59.4287      79 -59.4498      80 -59.5772
      81 -59.4303      82 -58.7420      83 -59.4484      84 -59.4356      85 -59.5277
      86 -59.2731      87 -59.2089      88 -59.4111      89 -59.3369      90 -59.4365
      91 -59.3788      92 -59.6306      93 -59.2613      94 -59.3463      95 -59.5118
      96 -59.4419      97 -59.4466      98 -59.6759      99 -59.6257     100 -58.7231
     101 -59.4263     102 -59.5278     103 -59.8043     104 -58.7750     105 -59.4794
     106-100.5376     107-100.5110     108-100.9643     109-100.4620     110-100.5235
     111-100.5192     112-100.6334
```

Se49, 7.6 Å away, lies 1.5 V from the far atoms' median. So the alignment leaves out Si10, Se49 and Se65.

The point-charge model gives +0.904 eV for the images. Beyond 6.14 Å the 73 remaining far atoms' potentials differ from the model's by +0.162 V, with a scatter of 0.125 V. So E_corr = 0.904 − (+3)(0.162) = +0.416 eV.

E_defect − E_perfect = −1813.2472 − (−1848.8366) = 35.589 eV.

With the second sampling of k the same atoms gave this.

```
   1 F= -.18133284E+04 E0= -.18133284E+04  d E =-.190740E-09  mag=     1.0000
```

There the difference is −1813.3284 − (−1848.9131) = 35.585 eV. The error bar is √(0.005² + 0.376² + 0.001²), which is rounded to 0.38 eV.

Against the pure elements, with E_F = 0, E_f = 35.589 + (0.416) + (−55.900) − (−14.157) + (+3)(2.317) = 1.21 ± 0.38 eV. It becomes 1.21 + (−1.34) − (0.06) = −0.19 eV when Se-rich and 1.21 + (−0.59) − (−0.69) = 1.31 eV when Se-poor.

##### Charge +3, another start, from the atoms of charge +2

VASP printed this energy after each step of the relaxation, in eV, and then these last iterations.

```
   1 F= -.18127323E+04 E0= -.18127278E+04  d E =-.908642E-02  mag=     0.9748
   1 F= -.18127447E+04 E0= -.18127425E+04  d E =-.181274E+04  mag=     0.9997
   2 F= -.18127550E+04 E0= -.18127539E+04  d E =-.181275E+04  mag=     0.9996
   3 F= -.18127603E+04 E0= -.18127593E+04  d E =-.181276E+04  mag=     0.9996
   4 F= -.18127650E+04 E0= -.18127641E+04  d E =-.181277E+04  mag=     0.9997
   5 F= -.18127671E+04 E0= -.18127665E+04  d E =-.181277E+04  mag=     0.9998
   6 F= -.18127686E+04 E0= -.18127683E+04  d E =-.181277E+04  mag=     0.9997
   1 F= -.18127693E+04 E0= -.18127691E+04  d E =-.406629E-03  mag=     0.9996

       N       E                     dE             d eps       ncg     rms          rms(c)
...
DAV:   3    -0.181279210886E+04    0.89499E-01   -0.54533E-01  1904   0.171E+00    0.130E+00
DAV:   4    -0.181277555357E+04    0.16555E-01   -0.32014E-01  2056   0.122E+00    0.819E-01
DAV:   5    -0.181277030400E+04    0.52496E-02   -0.94956E-02  1888   0.649E-01    0.427E-01
DAV:   6    -0.181276991887E+04    0.38513E-03   -0.23029E-02  1968   0.321E-01    0.309E-01
DAV:   7    -0.181276936895E+04    0.54993E-03   -0.81186E-03  1808   0.179E-01    0.150E-01
DAV:   8    -0.181276930438E+04    0.64568E-04   -0.16261E-03  1512   0.866E-02
   1 F= -.18127693E+04 E0= -.18127691E+04  d E =-.406629E-03  mag=     0.9996

  free  energy   TOTEN  =     -1812.76930438 eV
  energy  without entropy=    -1812.76889775  energy(sigma->0) =    -1812.76910107
```

It started from an earlier relaxed structure of charge +2, whose atoms had ended in other places. In 8 steps F fell by 0.04 eV, E0 ended at −1812.7691 eV, and the largest force ended at 0.030 eV/Å. The cell's moment is 1.00 μB. The relaxation and the second sampling of k took 52 min of wall time on 16 CPU cores.

Its atoms are Si 1 to 24, Ti 25 to 32, Se 33 to 105 and Pb 106 to 112. These are the relaxed atoms nearest to the defect, and any others that moved far or hold much spin, with the moments that VASP found in their spheres.

| Atom | From the defect (Å) | Offset x, y, z (Å) | Moved (Å) | Moment (μB) |
|---|---|---|---|---|
| Se69 (the defect's) | 0.00 | 0.00 0.00 0.00 | 0.93 | 0.03 |
| Se63 | 2.31 | 1.55 0.99 1.41 | 0.14 | 0.01 |
| Se46 | 2.43 | 1.39 −1.24 −1.56 | 0.26 | 0.00 |
| Se35 | 3.21 | −1.59 −2.79 −0.02 | 0.08 | 0.05 |
| Se51 | 3.32 | 0.03 1.76 −2.82 | 0.59 | 0.00 |
| Si3 | 3.53 | 1.98 −0.82 2.80 | 0.15 | 0.00 |
| Se40 | 3.60 | −1.97 −0.16 3.01 | 0.08 | 0.00 |
| Si18 | 3.73 | 2.34 −2.90 −0.15 | 0.18 | 0.00 |
| Se42 | 3.74 | 1.44 −2.86 1.94 | 0.03 | 0.00 |
| Ti26 | 4.06 | −0.51 −3.38 −2.19 | 0.07 | −0.01 |
| Se55 | 4.21 | −3.00 2.73 −1.12 | 0.15 | 0.00 |
| Se92 | 4.29 | 3.02 2.77 −1.25 | 0.11 | 0.00 |
| Se53 | 4.54 | −0.07 4.54 0.20 | 0.22 | 0.00 |
| Se34 | 4.76 | −2.32 −2.33 −3.44 | 0.08 | 0.02 |
| Ti27 | 5.02 | −1.95 3.20 −3.34 | 0.38 | 0.01 |
| Se59 | 5.64 | −0.26 2.13 −5.21 | 0.74 | 0.00 |
| Pb108 | 6.07 | −1.42 −0.75 −5.85 | 0.37 | 0.00 |

These pairs are much closer than any of their kind in the perfect crystal: Se–Se at 2.31 Å, Se–Se at 2.43 Å and Se–Se at 2.44 Å.

VASP's levels round the last filled one were these, in eV.

```
 spin component 1
 k-point     1 :       0.2300    0.2700   -0.2500
  band No.  band energies     occupation
    350       2.1536      1.00000
    351       2.1742      1.00000
    352       2.1922      1.00000
    353       2.2443      1.00000
    354       2.2753      1.00000
    355       2.2984      0.99984
    356       3.2598      0.00000
    357       3.2883      0.00000
    358       3.3227      0.00000
    359       3.3420      0.00000
    360       3.3712      0.00000
    361       3.4464      0.00000
 spin component 2
 k-point     1 :       0.2300    0.2700   -0.2500
  band No.  band energies     occupation
    349       2.1541      1.00000
    350       2.1893      1.00000
    351       2.2007      1.00000
    352       2.2345      1.00000
    353       2.2732      1.00000
    354       2.3126      0.99523
    355       2.3858      0.00493
    356       3.2616      0.00000
    357       3.2888      0.00000
    358       3.3238      0.00000
    359       3.3429      0.00000
    360       3.3723      0.00000
```

The mean potential at the atoms differs from the perfect cell's so that +0.104 eV is added to each, and the perfect cell's highest filled level, 2.401 eV, is taken away. The shares are from VASP's projections on the atoms.

| Spin | Band | Level (eV) | Filling | Atoms spanned | Largest shares |
|---|---|---|---|---|---|
| up | 355 | 0.00 | 1.00 | 39.2 | Se33 6%, Se35 5%, Se84 4% |
| up | 356 | 0.96 | 0.00 | 6.9 | Ti28 29%, Ti27 15%, Ti31 13% |
| down | 354 | 0.02 | 1.00 | 17.3 | Se100 19%, Se75 9%, Se38 5% |
| down | 355 | 0.09 | 0.00 | 29.6 | Se33 7%, Se100 7%, Se35 6% |

The orbital that holds the hole, or part of it, spans 29.6 atoms and lies near the valence band's edge, so the hole has gone to the band. Another start for this charge left no carrier in a band, and that one counts as the defect's own state. Its cell's energy is 0.48 eV lower than this.

##### Charge +2, from the atoms of charge +3

VASP printed this energy after each step of the relaxation, in eV, and then these last iterations.

```
   1 F= -.18106079E+04 E0= -.18106079E+04  d E =-.323023E-13
   1 F= -.18105748E+04 E0= -.18105748E+04  d E =-.181057E+04
   2 F= -.18107234E+04 E0= -.18107234E+04  d E =-.181072E+04
   3 F= -.18107244E+04 E0= -.18107244E+04  d E =-.181072E+04
   4 F= -.18107535E+04 E0= -.18107535E+04  d E =-.181075E+04
   5 F= -.18107506E+04 E0= -.18107506E+04  d E =-.181075E+04
   6 F= -.18107606E+04 E0= -.18107606E+04  d E =-.181076E+04
   7 F= -.18107590E+04 E0= -.18107590E+04  d E =-.181076E+04
   8 F= -.18107628E+04 E0= -.18107628E+04  d E =-.181076E+04
   1 F= -.18107631E+04 E0= -.18107631E+04  d E =-.103108E-30

       N       E                     dE             d eps       ncg     rms          rms(c)
...
DAV:   2    -0.181079381629E+04    0.62053E-01   -0.39364E-01   816   0.163E+00    0.959E-01
DAV:   3    -0.181076564184E+04    0.28174E-01   -0.13239E-01   936   0.881E-01    0.555E-01
DAV:   4    -0.181076467147E+04    0.97037E-03   -0.77604E-02   992   0.610E-01    0.396E-01
DAV:   5    -0.181076335631E+04    0.13152E-02   -0.23712E-02   912   0.329E-01    0.209E-01
DAV:   6    -0.181076312201E+04    0.23429E-03   -0.39797E-03   888   0.149E-01    0.137E-01
DAV:   7    -0.181076306360E+04    0.58410E-04   -0.16825E-03   760   0.824E-02
   1 F= -.18107631E+04 E0= -.18107631E+04  d E =-.103108E-30

  free  energy   TOTEN  =     -1810.76306360 eV
  energy  without entropy=    -1810.76306360  energy(sigma->0) =    -1810.76306360
```

It started from an earlier relaxed structure of charge +3, whose atoms had ended in other places. In 10 steps F fell by 0.16 eV, E0 ended at −1810.7631 eV, and the largest force ended at 0.031 eV/Å. Its electrons are even in number, and this run had no unpaired spins. The relaxation and the second sampling of k took 28 min of wall time on 16 CPU cores.

Its atoms are Si 1 to 24, Ti 25 to 32, Se 33 to 105 and Pb 106 to 112. These are the relaxed atoms nearest to the defect, and any others that moved far.

| Atom | From the defect (Å) | Offset x, y, z (Å) | Moved (Å) |
|---|---|---|---|
| Se69 (the defect's) | 0.00 | 0.00 0.00 0.00 | 0.92 |
| Se63 | 2.34 | 1.65 1.24 1.11 | 0.08 |
| Se46 | 2.42 | 1.39 −0.95 −1.73 | 0.17 |
| Se35 | 2.99 | −1.44 −2.61 −0.24 | 0.14 |
| Se40 | 3.32 | −1.81 0.19 2.78 | 0.06 |
| Si3 | 3.36 | 2.20 −0.51 2.49 | 0.17 |
| Se51 | 3.53 | 0.30 2.38 −2.59 | 0.07 |
| Se42 | 3.56 | 1.73 −2.61 1.70 | 0.14 |
| Si18 | 3.64 | 2.52 −2.59 −0.44 | 0.19 |
| Ti26 | 3.94 | −0.36 −3.09 −2.43 | 0.10 |
| Se55 | 4.44 | −2.87 3.01 −1.57 | 0.13 |
| Si1 | 4.50 | −0.87 −1.33 4.21 | 0.06 |
| Si6 | 4.52 | −3.69 −2.56 −0.50 | 0.09 |
| Si15 | 4.69 | −4.00 −0.44 2.40 | 0.06 |
| Pb108 | 6.27 | −0.20 −0.31 −6.26 | 0.90 |
| Se65 | 6.50 | −3.99 0.82 −5.06 | 1.15 |
| Se88 | 6.85 | −5.81 2.18 −2.89 | 0.34 |
| Se49 | 7.73 | −3.21 −0.43 −7.02 | 0.71 |
| Si23 | 8.06 | −4.54 2.89 −6.00 | 0.37 |
| Se96 | 8.89 | 5.50 3.09 −6.27 | 0.44 |

These pairs are much closer than any of their kind in the perfect crystal: Se–Se at 2.34 Å and Se–Se at 2.42 Å.

VASP's levels round the last filled one were these, in eV.

```
 k-point     1 :       0.2300    0.2700   -0.2500
  band No.  band energies     occupation
    350       2.1880      2.00000
    351       2.2106      2.00000
    352       2.2538      2.00000
    353       2.2940      2.00000
    354       2.3527      2.00000
    355       2.4724      2.00000
    356       3.2307      0.00000
    357       3.3422      0.00000
    358       3.3746      0.00000
    359       3.4169      0.00000
    360       3.4747      0.00000
    361       3.5533      0.00000
```

The mean potential at the atoms differs from the perfect cell's so that +0.089 eV is added to each, and the perfect cell's highest filled level, 2.401 eV, is taken away. The shares are from VASP's projections on the atoms.

| Band | Level (eV) | Filling | Atoms spanned | Largest shares |
|---|---|---|---|---|
| 355 | 0.16 | 1.00 | 10.4 | Se69 28%, Se35 9%, Se63 5% |
| 356 | 0.92 | 0.00 | 5 | Ti31 29%, Ti32 28%, Ti28 13% |

VASP's potentials at the atoms were these, in eV.

```
       1 -90.3153       2 -90.2917       3 -90.3736       4 -90.1909       5 -90.4492
       6 -90.3598       7 -90.4328       8 -90.6100       9 -90.2352      10 -90.7287
      11 -90.6508      12 -90.5306      13 -90.3312      14 -90.2847      15 -90.1626
      16 -90.1859      17 -90.3909      18 -90.5204      19 -90.3487      20 -90.5109
      21 -90.2398      22 -90.4986      23 -90.6378      24 -90.4666      25 -59.9622
      26 -59.8119      27 -59.8582      28 -60.0203      29 -59.9486      30 -59.9721
      31 -60.0578      32 -60.1480      33 -59.2517      34 -59.2326      35 -59.2415
      36 -59.3567      37 -59.6116      38 -59.3691      39 -59.3168      40 -59.3936
      41 -59.4350      42 -59.5644      43 -59.5928      44 -59.4523      45 -58.8100
      46 -60.3364      47 -59.4151      48 -59.5520      49 -60.4101      50 -59.2388
      51 -59.3279      52 -59.4655      53 -59.4487      54 -59.5774      55 -59.6240
      56 -59.2907      57 -59.5400      58 -59.5893      59 -59.7393      60 -59.4767
      61 -59.7150      62 -59.7876      63 -59.8426      64 -59.5088      65 -60.4868
      66 -59.9624      67 -58.7662      68 -59.7605      69 -60.4020      70 -59.2369
      71 -59.3054      72 -59.4032      73 -59.3486      74 -59.5666      75 -59.2555
      76 -59.3258      77 -59.6059      78 -59.4045      79 -59.3896      80 -59.5048
      81 -59.4321      82 -58.7670      83 -59.3861      84 -59.4005      85 -59.5394
      86 -59.3372      87 -59.2306      88 -59.4453      89 -59.3765      90 -59.4549
      91 -59.4596      92 -59.6364      93 -59.3214      94 -59.4209      95 -59.5535
      96 -59.4626      97 -59.4892      98 -59.7089      99 -59.6861     100 -58.6900
     101 -59.4400     102 -59.5671     103 -59.8628     104 -58.7681     105 -59.5500
     106-100.5268     107-100.5417     108-101.0274     109-100.4497     110-100.5286
     111-100.5527     112-100.6863
```

Se49, 7.7 Å away, lies 1.5 V from the far atoms' median. So the alignment leaves out Si10, Se49 and Se65.

The point-charge model gives +0.402 eV for the images. Beyond 6.14 Å the 73 remaining far atoms' potentials differ from the model's by +0.142 V, with a scatter of 0.138 V. So E_corr = 0.402 − (+2)(0.142) = +0.117 eV.

E_defect − E_perfect = −1810.7631 − (−1848.8366) = 38.074 eV.

With the second sampling of k the same atoms gave this.

```
   1 F= -.18108652E+04 E0= -.18108652E+04  d E =-.157018E-41
```

There the difference is −1810.8652 − (−1848.9131) = 38.048 eV. The error bar is √(0.026² + 0.276² + 0.001²), which is rounded to 0.28 eV.

Against the pure elements, with E_F = 0, E_f = 38.074 + (0.117) + (−55.900) − (−14.157) + (+2)(2.317) = 1.08 ± 0.28 eV. It becomes 1.08 + (−1.34) − (0.06) = −0.32 eV when Se-rich and 1.08 + (−0.59) − (−0.69) = 1.18 eV when Se-poor.

##### Charge +2, another start

VASP printed this energy after each step of the relaxation, in eV, and then these last iterations.

```
   1 F= -.18085627E+04 E0= -.18085627E+04  d E =-.461296E-04
   1 F= -.18093337E+04 E0= -.18093337E+04  d E =-.180933E+04
   2 F= -.18097716E+04 E0= -.18097714E+04  d E =-.180977E+04
   3 F= -.18099961E+04 E0= -.18099953E+04  d E =-.181000E+04
   4 F= -.18100325E+04 E0= -.18100322E+04  d E =-.181003E+04
   5 F= -.18100678E+04 E0= -.18100678E+04  d E =-.181007E+04
   6 F= -.18101121E+04 E0= -.18101121E+04  d E =-.181011E+04
   7 F= -.18101353E+04 E0= -.18101353E+04  d E =-.181014E+04
   8 F= -.18101626E+04 E0= -.18101626E+04  d E =-.181016E+04
   9 F= -.18102061E+04 E0= -.18102061E+04  d E =-.181021E+04
  10 F= -.18102087E+04 E0= -.18102087E+04  d E =-.181021E+04
  11 F= -.18102612E+04 E0= -.18102612E+04  d E =-.181026E+04
  12 F= -.18102868E+04 E0= -.18102868E+04  d E =-.181029E+04
  13 F= -.18103146E+04 E0= -.18103146E+04  d E =-.181031E+04
  14 F= -.18103363E+04 E0= -.18103363E+04  d E =-.181034E+04
  15 F= -.18103651E+04 E0= -.18103651E+04  d E =-.181037E+04
  16 F= -.18103760E+04 E0= -.18103760E+04  d E =-.181038E+04
  17 F= -.18103708E+04 E0= -.18103708E+04  d E =-.181037E+04
  18 F= -.18103908E+04 E0= -.18103908E+04  d E =-.181039E+04
  19 F= -.18103953E+04 E0= -.18103953E+04  d E =-.181040E+04
  20 F= -.18104027E+04 E0= -.18104027E+04  d E =-.181040E+04
  21 F= -.18104040E+04 E0= -.18104040E+04  d E =-.181040E+04
  22 F= -.18104063E+04 E0= -.18104063E+04  d E =-.181041E+04
   1 F= -.18104066E+04 E0= -.18104066E+04  d E =-.475877E-48

       N       E                     dE             d eps       ncg     rms          rms(c)
...
DAV:   3    -0.181041838786E+04    0.48055E-01   -0.27057E-01   936   0.120E+00    0.857E-01
DAV:   4    -0.181040871172E+04    0.96761E-02   -0.15987E-01  1024   0.821E-01    0.519E-01
DAV:   5    -0.181040736362E+04    0.13481E-02   -0.49175E-02   936   0.453E-01    0.289E-01
DAV:   6    -0.181040704785E+04    0.31577E-03   -0.10486E-02   952   0.221E-01    0.220E-01
DAV:   7    -0.181040665425E+04    0.39361E-03   -0.31506E-03   800   0.112E-01    0.112E-01
DAV:   8    -0.181040661242E+04    0.41830E-04   -0.87249E-04   552   0.678E-02
   1 F= -.18104066E+04 E0= -.18104066E+04  d E =-.475877E-48

  free  energy   TOTEN  =     -1810.40661242 eV
  energy  without entropy=    -1810.40661242  energy(sigma->0) =    -1810.40661242
```

It started from the perfect crystal's positions, slightly shaken. In 24 steps F fell by 1.84 eV, E0 ended at −1810.4066 eV, and the largest force ended at 0.027 eV/Å. Its electrons are even in number, and this run had no unpaired spins. The relaxation and the second sampling of k took 105 min of wall time on 16 CPU cores.

Its atoms are Si 1 to 24, Ti 25 to 32, Se 33 to 105 and Pb 106 to 112. These are the relaxed atoms nearest to the defect, and any others that moved far.

| Atom | From the defect (Å) | Offset x, y, z (Å) | Moved (Å) |
|---|---|---|---|
| Se69 (the defect's) | 0.00 | 0.00 0.00 0.00 | 0.94 |
| Se63 | 2.31 | 1.58 0.93 1.42 | 0.18 |
| Se46 | 2.43 | 1.36 −1.30 −1.54 | 0.24 |
| Se51 | 3.22 | 0.01 1.65 −2.76 | 0.58 |
| Se35 | 3.27 | −1.65 −2.82 0.00 | 0.08 |
| Si3 | 3.55 | 1.96 −0.88 2.82 | 0.13 |
| Se40 | 3.64 | −2.01 −0.22 3.03 | 0.08 |
| Si18 | 3.75 | 2.30 −2.96 −0.14 | 0.14 |
| Se42 | 3.76 | 1.39 −2.90 1.95 | 0.07 |
| Ti26 | 4.13 | −0.57 −3.49 −2.14 | 0.12 |
| Se55 | 4.17 | −3.01 2.66 −1.09 | 0.14 |
| Se92 | 4.23 | 3.02 2.70 −1.23 | 0.09 |
| Se53 | 4.49 | −0.09 4.49 0.22 | 0.19 |
| Se34 | 4.81 | −2.34 −2.43 −3.43 | 0.08 |
| Ti27 | 4.94 | −1.95 3.09 −3.32 | 0.36 |
| Se59 | 5.57 | −0.27 2.02 −5.18 | 0.77 |
| Pb108 | 6.05 | −1.43 −0.87 −5.81 | 0.40 |

These pairs are much closer than any of their kind in the perfect crystal: Se–Se at 2.31 Å, Se–Se at 2.43 Å and Se–Se at 2.46 Å.

VASP's levels round the last filled one were these, in eV.

```
 k-point     1 :       0.2300    0.2700   -0.2500
  band No.  band energies     occupation
    350       2.1749      2.00000
    351       2.1953      2.00000
    352       2.2169      2.00000
    353       2.2502      2.00000
    354       2.3173      2.00000
    355       2.3529      2.00000
    356       3.2254      0.00000
    357       3.2632      0.00000
    358       3.2896      0.00000
    359       3.3595      0.00000
    360       3.3834      0.00000
    361       3.4325      0.00000
```

The mean potential at the atoms differs from the perfect cell's so that +0.092 eV is added to each, and the perfect cell's highest filled level, 2.401 eV, is taken away. The shares are from VASP's projections on the atoms.

| Band | Level (eV) | Filling | Atoms spanned | Largest shares |
|---|---|---|---|---|
| 355 | 0.04 | 1.00 | 12.1 | Se100 25%, Se83 6%, Se75 6% |
| 356 | 0.92 | 0.00 | 5.6 | Ti28 32%, Ti31 16%, Ti27 16% |

VASP's potentials at the atoms were these, in eV.

```
       1 -90.2676       2 -90.2690       3 -90.4823       4 -90.2031       5 -90.4328
       6 -90.3623       7 -90.3912       8 -90.4259       9 -90.2770      10 -90.3618
      11 -90.6775      12 -90.6180      13 -90.3505      14 -90.3027      15 -90.1372
      16 -90.1781      17 -90.4081      18 -90.6139      19 -90.3617      20 -90.3711
      21 -90.3153      22 -90.3201      23 -90.5229      24 -90.6268      25 -60.0063
      26 -59.8941      27 -60.0809      28 -60.3620      29 -59.9892      30 -59.9575
      31 -60.0442      32 -60.0215      33 -59.3161      34 -59.3804      35 -59.1644
      36 -59.2934      37 -59.6753      38 -59.4239      39 -59.2985      40 -59.2774
      41 -59.4534      42 -59.6964      43 -59.5138      44 -59.4397      45 -58.8785
      46 -60.4754      47 -59.4098      48 -59.5711      49 -59.0130      50 -59.2481
      51 -60.3893      52 -59.4325      53 -59.6334      54 -59.4428      55 -59.8571
      56 -59.3111      57 -59.4396      58 -59.6662      59 -60.6484      60 -59.5598
      61 -59.8011      62 -59.6156      63 -60.1529      64 -59.5760      65 -59.5268
      66 -59.6255      67 -58.7954      68 -59.4066      69 -60.7367      70 -59.2357
      71 -59.3229      72 -59.4516      73 -59.3505      74 -59.6030      75 -59.2478
      76 -59.3567      77 -59.6872      78 -59.4413      79 -59.3816      80 -59.5411
      81 -59.4273      82 -58.9122      83 -59.3610      84 -59.4267      85 -59.5650
      86 -58.8154      87 -59.2136      88 -59.4693      89 -59.4018      90 -59.5633
      91 -59.4096      92 -59.7495      93 -59.3441      94 -59.3855      95 -59.6147
      96 -59.5137      97 -59.5894      98 -59.8222      99 -59.6961     100 -58.7040
     101 -59.7629     102 -59.5182     103 -59.6701     104 -58.7716     105 -59.3773
     106-100.5425     107-100.7556     108-100.6741     109-100.4519     110-100.5426
     111-100.6215     112-100.5861
```

The point-charge model gives +0.402 eV for the images. Beyond 6.14 Å the 73 far atoms' potentials differ from the model's by +0.122 V, with a scatter of 0.081 V. So E_corr = 0.402 − (+2)(0.122) = +0.157 eV.

E_defect − E_perfect = −1810.4066 − (−1848.8366) = 38.430 eV.

With the second sampling of k the same atoms gave this.

```
   1 F= -.18105254E+04 E0= -.18105254E+04  d E =-.325382E-47
```

There the difference is −1810.5254 − (−1848.9131) = 38.388 eV. The error bar is √(0.042² + 0.162² + 0.001²), which is rounded to 0.17 eV.

Against the pure elements, with E_F = 0, E_f = 38.430 + (0.157) + (−55.900) − (−14.157) + (+2)(2.317) = 1.48 ± 0.17 eV. It becomes 1.48 + (−1.34) − (0.06) = 0.07 eV when Se-rich and 1.48 + (−0.59) − (−0.69) = 1.58 eV when Se-poor. The first start shown for this charge has a formation energy lower by 0.397 eV, and that one counts.

##### Charge +1

VASP printed this energy after each step of the relaxation, in eV, and then these last iterations.

```
   1 F= -.18062269E+04 E0= -.18062269E+04  d E =-.357377E-10  mag=     1.0000
   1 F= -.18068911E+04 E0= -.18068911E+04  d E =-.180689E+04  mag=     1.0000
   2 F= -.18073927E+04 E0= -.18073927E+04  d E =-.180739E+04  mag=     1.0001
   3 F= -.18076538E+04 E0= -.18076538E+04  d E =-.180765E+04  mag=     1.0000
   4 F= -.18076765E+04 E0= -.18076764E+04  d E =-.180768E+04  mag=     1.0000
   5 F= -.18077121E+04 E0= -.18077121E+04  d E =-.180771E+04  mag=     0.9999
   6 F= -.18077311E+04 E0= -.18077311E+04  d E =-.180773E+04  mag=     1.0001
   7 F= -.18077459E+04 E0= -.18077458E+04  d E =-.180775E+04  mag=     1.0000
   8 F= -.18077493E+04 E0= -.18077493E+04  d E =-.180775E+04  mag=     1.0000
   9 F= -.18077535E+04 E0= -.18077535E+04  d E =-.180775E+04  mag=     1.0000
  10 F= -.18077541E+04 E0= -.18077541E+04  d E =-.180775E+04  mag=     1.0000
  11 F= -.18077555E+04 E0= -.18077555E+04  d E =-.180776E+04  mag=     1.0000
   1 F= -.18077558E+04 E0= -.18077557E+04  d E =-.896152E-04  mag=     1.0000

       N       E                     dE             d eps       ncg     rms          rms(c)
...
DAV:   3    -0.180776819732E+04    0.31032E-01   -0.20314E-01  1856   0.107E+00    0.820E-01
DAV:   4    -0.180775850901E+04    0.96883E-02   -0.12900E-01  2064   0.733E-01    0.449E-01
DAV:   5    -0.180775615446E+04    0.23545E-02   -0.31141E-02  1872   0.380E-01    0.213E-01
DAV:   6    -0.180775610749E+04    0.46977E-04   -0.70001E-03  1896   0.162E-01    0.167E-01
DAV:   7    -0.180775586374E+04    0.24374E-03   -0.22544E-03  1544   0.101E-01    0.983E-02
DAV:   8    -0.180775575839E+04    0.10535E-03   -0.45320E-04   848   0.625E-02
   1 F= -.18077558E+04 E0= -.18077557E+04  d E =-.896152E-04  mag=     1.0000

  free  energy   TOTEN  =     -1807.75575839 eV
  energy  without entropy=    -1807.75566877  energy(sigma->0) =    -1807.75571358
```

It started from the perfect crystal's positions, slightly shaken. In 13 steps F fell by 1.53 eV, E0 ended at −1807.7557 eV, and the largest force ended at 0.028 eV/Å. The cell's moment is 1.00 μB. The relaxation and the second sampling of k took 49 min of wall time on 16 CPU cores.

Its atoms are Si 1 to 24, Ti 25 to 32, Se 33 to 105 and Pb 106 to 112. These are the relaxed atoms nearest to the defect, and any others that moved far or hold much spin, with the moments that VASP found in their spheres.

| Atom | From the defect (Å) | Offset x, y, z (Å) | Moved (Å) | Moment (μB) |
|---|---|---|---|---|
| Se69 (the defect's) | 0.00 | 0.00 0.00 0.00 | 0.85 | 0.16 |
| Se63 | 2.34 | 1.57 1.17 1.27 | 0.03 | 0.02 |
| Se46 | 2.43 | 1.46 −1.02 −1.65 | 0.18 | 0.00 |
| Se35 | 2.99 | −1.45 −2.61 −0.14 | 0.08 | 0.06 |
| Se51 | 3.36 | 0.29 2.24 −2.49 | 0.08 | 0.08 |
| Se40 | 3.42 | −1.83 0.07 2.89 | 0.07 | 0.01 |
| Si3 | 3.46 | 2.15 −0.61 2.65 | 0.14 | 0.01 |
| Se42 | 3.61 | 1.63 −2.67 1.81 | 0.04 | 0.01 |
| Si18 | 3.68 | 2.51 −2.68 −0.30 | 0.17 | 0.00 |
| Ti26 | 3.97 | −0.36 −3.18 −2.35 | 0.09 | −0.01 |
| Se55 | 4.36 | −2.87 2.99 −1.34 | 0.06 | 0.01 |
| Si6 | 4.55 | −3.72 −2.59 −0.39 | 0.04 | 0.00 |
| Se92 | 4.66 | 3.26 3.04 −1.34 | 0.03 | 0.01 |
| Si1 | 4.67 | −0.93 −1.44 4.34 | 0.06 | 0.00 |

These pairs are much closer than any of their kind in the perfect crystal: Se–Se at 2.34 Å and Se–Se at 2.43 Å.

VASP's levels round the last filled one were these, in eV.

```
 spin component 1
 k-point     1 :       0.2300    0.2700   -0.2500
  band No.  band energies     occupation
    351       2.1622      1.00000
    352       2.1776      1.00000
    353       2.2398      1.00000
    354       2.2528      1.00000
    355       2.2809      1.00000
    356       2.3614      0.99999
    357       3.2599      0.00000
    358       3.3118      0.00000
    359       3.3931      0.00000
    360       3.4573      0.00000
    361       3.4959      0.00000
    362       3.5846      0.00000
 spin component 2
 k-point     1 :       0.2300    0.2700   -0.2500
  band No.  band energies     occupation
    350       2.1675      1.00000
    351       2.1875      1.00000
    352       2.2101      1.00000
    353       2.2536      1.00000
    354       2.2633      1.00000
    355       2.3780      0.99908
    356       2.4660      0.00093
    357       3.2614      0.00000
    358       3.3119      0.00000
    359       3.3949      0.00000
    360       3.4602      0.00000
    361       3.5012      0.00000
```

The mean potential at the atoms differs from the perfect cell's so that +0.075 eV is added to each, and the perfect cell's highest filled level, 2.401 eV, is taken away. The shares are from VASP's projections on the atoms.

| Spin | Band | Level (eV) | Filling | Atoms spanned | Largest shares |
|---|---|---|---|---|---|
| up | 356 | 0.03 | 1.00 | 36.6 | Se88 7%, Se65 5%, Se51 5% |
| up | 357 | 0.93 | 0.00 | 5.5 | Ti25 26%, Ti26 23%, Ti30 18% |
| down | 355 | 0.05 | 1.00 | 35.6 | Se51 7%, Se65 5%, Se102 5% |
| down | 356 | 0.14 | 0.00 | 14.7 | Se69 21%, Se51 9%, Se35 7% |

VASP's potentials at the atoms were these, in eV.

```
       1 -90.4193       2 -90.3769       3 -90.6328       4 -90.2845       5 -90.5218
       6 -90.5279       7 -90.3737       8 -90.4084       9 -90.2398      10 -90.2821
      11 -90.4604      12 -90.4180      13 -90.4846      14 -90.4002      15 -90.2971
      16 -90.2595      17 -90.4976      18 -90.7215      19 -90.3431      20 -90.3764
      21 -90.2725      22 -90.2866      23 -90.4551      24 -90.4380      25 -60.0795
      26 -59.9570      27 -59.8718      28 -59.9070      29 -60.0857      30 -60.0554
      31 -59.9123      32 -59.9881      33 -59.4347      34 -59.4138      35 -59.5209
      36 -59.4211      37 -59.7752      38 -59.5702      39 -59.4318      40 -59.5044
      41 -59.5039      42 -59.8229      43 -59.6239      44 -59.5293      45 -58.8370
      46 -60.6174      47 -59.5311      48 -59.6070      49 -58.8539      50 -59.3456
      51 -59.3969      52 -59.2500      53 -59.4416      54 -59.4225      55 -59.4822
      56 -59.2878      57 -59.4293      58 -59.5955      59 -59.4932      60 -59.4525
      61 -59.6341      62 -59.5126      63 -60.2176      64 -59.4550      65 -59.3954
      66 -59.6375      67 -58.8629      68 -59.3694      69 -61.1325      70 -59.3459
      71 -59.4339      72 -59.5258      73 -59.4645      74 -59.7024      75 -59.4050
      76 -59.4762      77 -59.8079      78 -59.4994      79 -59.5467      80 -59.6339
      81 -59.5163      82 -58.8365      83 -59.4978      84 -59.5147      85 -59.5976
      86 -58.8483      87 -59.3106      88 -59.3650      89 -59.2479      90 -59.4500
      91 -59.4023      92 -59.5330      93 -59.3252      94 -59.3810      95 -59.5860
      96 -59.4160      97 -59.5046      98 -59.6328      99 -59.5144     100 -58.8441
     101 -59.4099     102 -59.3868     103 -59.6105     104 -58.8292     105 -59.3620
     106-100.5979     107-100.5698     108-100.5457     109-100.5470     110-100.6087
     111-100.5684     112-100.5336
```

The point-charge model gives +0.100 eV for the images. Beyond 6.14 Å the 74 far atoms' potentials differ from the model's by +0.076 V, with a scatter of 0.042 V. So E_corr = 0.100 − (+1)(0.076) = +0.024 eV.

E_defect − E_perfect = −1807.7557 − (−1848.8366) = 41.081 eV.

With the second sampling of k the same atoms gave this.

```
   1 F= -.18078302E+04 E0= -.18078291E+04  d E =-.218558E-02  mag=     1.0000
```

There the difference is −1807.8291 − (−1848.9131) = 41.084 eV. The error bar is √(0.003² + 0.042² + 0.001²), which is rounded to 0.04 eV.

Against the pure elements, with E_F = 0, E_f = 41.081 + (0.024) + (−55.900) − (−14.157) + (+1)(2.317) = 1.68 ± 0.04 eV. It becomes 1.68 + (−1.34) − (0.06) = 0.27 eV when Se-rich and 1.68 + (−0.59) − (−0.69) = 1.78 eV when Se-poor.

##### Charge 0

VASP printed this energy after each step of the relaxation, in eV, and then these last iterations.

```
   1 F= -.18051952E+04 E0= -.18051952E+04  d E =-.663264E-35
   1 F= -.18051637E+04 E0= -.18051637E+04  d E =-.180516E+04
   2 F= -.18052985E+04 E0= -.18052985E+04  d E =-.180530E+04
   3 F= -.18053074E+04 E0= -.18053074E+04  d E =-.180531E+04
   4 F= -.18053289E+04 E0= -.18053289E+04  d E =-.180533E+04
   5 F= -.18053301E+04 E0= -.18053301E+04  d E =-.180533E+04
   6 F= -.18053345E+04 E0= -.18053345E+04  d E =-.180533E+04
   1 F= -.18053347E+04 E0= -.18053347E+04  d E =-.786331E-13

       N       E                     dE             d eps       ncg     rms          rms(c)
...
DAV:   3    -0.180534960791E+04    0.88105E-01   -0.41545E-01   920   0.157E+00    0.115E+00
DAV:   4    -0.180534144362E+04    0.81643E-02   -0.32311E-01  1032   0.112E+00    0.822E-01
DAV:   5    -0.180533558316E+04    0.58605E-02   -0.96287E-02   936   0.664E-01    0.385E-01
DAV:   6    -0.180533536595E+04    0.21721E-03   -0.18115E-02   928   0.281E-01    0.295E-01
DAV:   7    -0.180533477221E+04    0.59374E-03   -0.67232E-03   896   0.161E-01    0.152E-01
DAV:   8    -0.180533470712E+04    0.65086E-04   -0.15839E-03   760   0.973E-02
   1 F= -.18053347E+04 E0= -.18053347E+04  d E =-.786331E-13

  free  energy   TOTEN  =     -1805.33470712 eV
  energy  without entropy=    -1805.33470712  energy(sigma->0) =    -1805.33470712
```

It started from PET-MAD's structure, slightly shaken. In 8 steps F fell by 0.14 eV, E0 ended at −1805.3347 eV, and the largest force ended at 0.051 eV/Å. Its electrons are even in number, and this run had no unpaired spins. The relaxation and the second sampling of k took 14 min of wall time on 16 CPU cores.

Its atoms are Si 1 to 24, Ti 25 to 32, Se 33 to 105 and Pb 106 to 112. These are the relaxed atoms nearest to the defect, and any others that moved far.

| Atom | From the defect (Å) | Offset x, y, z (Å) | Moved (Å) |
|---|---|---|---|
| Se69 (the defect's) | 0.00 | 0.00 0.00 0.00 | 0.91 |
| Se63 | 2.35 | 1.66 1.26 1.10 | 0.07 |
| Se46 | 2.42 | 1.37 −0.94 −1.76 | 0.14 |
| Se35 | 2.98 | −1.48 −2.57 −0.28 | 0.10 |
| Se40 | 3.29 | −1.82 0.17 2.74 | 0.05 |
| Si3 | 3.34 | 2.18 −0.50 2.48 | 0.14 |
| Se42 | 3.53 | 1.71 −2.59 1.68 | 0.10 |
| Se51 | 3.56 | 0.31 2.37 −2.64 | 0.07 |
| Si18 | 3.62 | 2.50 −2.57 −0.46 | 0.15 |
| Ti26 | 3.97 | −0.37 −3.09 −2.46 | 0.11 |
| Si1 | 4.48 | −0.89 −1.35 4.18 | 0.05 |
| Se55 | 4.48 | −2.86 3.11 −1.51 | 0.04 |
| Si6 | 4.54 | −3.73 −2.53 −0.55 | 0.04 |
| Si15 | 4.69 | −4.02 −0.43 2.38 | 0.04 |

These pairs are much closer than any of their kind in the perfect crystal: Se–Se at 2.35 Å and Se–Se at 2.42 Å.

VASP's levels round the last filled one were these, in eV.

```
 k-point     1 :       0.2300    0.2700   -0.2500
  band No.  band energies     occupation
    351       2.1714      2.00000
    352       2.2039      2.00000
    353       2.2343      2.00000
    354       2.2465      2.00000
    355       2.3547      2.00000
    356       2.4069      2.00000
    357       3.2820      0.00000
    358       3.3293      0.00000
    359       3.4041      0.00000
    360       3.4956      0.00000
    361       3.5385      0.00000
    362       3.6146      0.00000
```

The mean potential at the atoms differs from the perfect cell's so that +0.066 eV is added to each, and the perfect cell's highest filled level, 2.401 eV, is taken away. The shares are from VASP's projections on the atoms.

| Band | Level (eV) | Filling | Atoms spanned | Largest shares |
|---|---|---|---|---|
| 356 | 0.07 | 1.00 | 21.9 | Se69 17%, Se35 5%, Se52 4% |
| 357 | 0.95 | 0.00 | 5.7 | Ti30 25%, Ti29 24%, Ti25 17% |

E_defect − E_perfect = −1805.3347 − (−1848.8366) = 43.502 eV.

With the second sampling of k the same atoms gave this.

```
   1 F= -.18054169E+04 E0= -.18054169E+04  d E =-.254443E-48
```

There the difference is −1805.4169 − (−1848.9131) = 43.496 eV. The error bar is √(0.006² + 0.002²), which is rounded to 0.01 eV.

Against the pure elements, with E_F = 0, E_f = 43.502 + (−55.900) − (−14.157) = 1.76 ± 0.01 eV. It becomes 1.76 + (−1.34) − (0.06) = 0.35 eV when Se-rich and 1.76 + (−0.59) − (−0.69) = 1.86 eV when Se-poor.

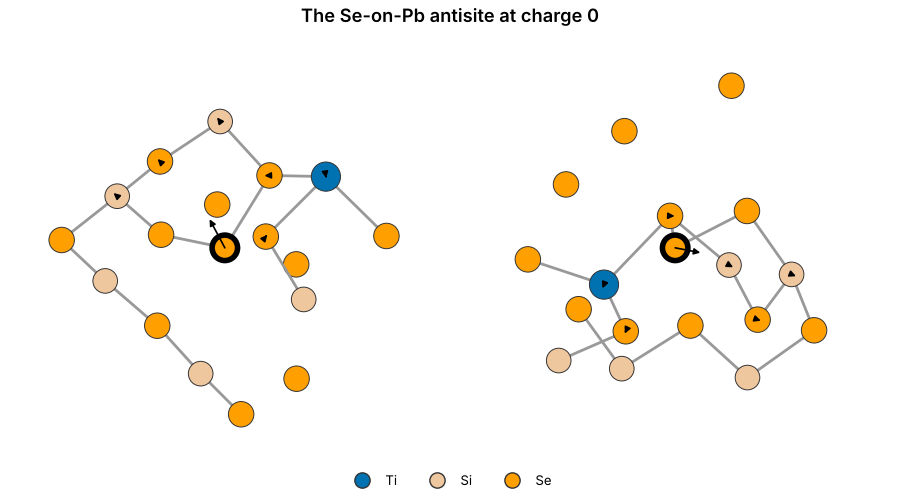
The relaxed atoms within 5.0 Å of the Se-on-Pb antisite at charge 0, in two views. The defect's own atom has a thick black ring. An arrow starts at an atom's new place and shows the move that brought it there, at true scale, where that is over 0.1 Å.

##### Its transition levels

Its lowest states cross where E_F = (1.76 − (1.08))/2 = 0.34 eV, from +2 to 0.

### All the formation energies

| Defect | Charge | Se-rich (eV) | Se-poor (eV) | Error bar (eV) |
|---|---|---|---|---|
| Ti vacancy | 0 | 0.48 | 1.99 | 0.03 |
| Ti vacancy | −1 | 1.68 | 3.19 | 0.06 |
| Ti vacancy | −2 | 2.47 | 3.98 | 0.11 |
| Ti vacancy | −3 | 4.13 | 5.63 | 0.28 |
| Ti vacancy | −4 | 5.54 | 7.05 | 0.29 |
| Ti interstitial | +4 | 1.17 | −0.34 | 0.29 |
| Ti interstitial | +3 | 1.03 | −0.47 | 0.19 |
| Ti interstitial | +2 | 1.39 | −0.11 | 0.14 |
| Ti-on-Si antisite | +2 | 0.12 | 0.12 | 0.32 |
| Ti-on-Si antisite | 0 | 0.70 | 0.70 | 0.03 |
| Ti-on-Pb antisite | +2 | 1.04 | 0.29 | 0.11 |
| Ti-on-Pb antisite | +1 | 1.50 | 0.75 | 0.04 |
| Ti-on-Pb antisite | 0 | 2.28 | 1.53 | 0.01 |
| Si vacancy | 0 | 1.13 | 2.63 | 0.02 |
| Si vacancy | −1 | 2.08 | 3.58 | 0.12 |
| Si vacancy | −2 | 3.69 | 5.20 | 0.32 |
| Si vacancy | −3 | 4.87 | 6.37 | 0.62 |
| Si interstitial | +4 | 1.52 | 0.01 | 0.30 |
| Si interstitial | +3 | 1.48 | −0.03 | 0.18 |
| Si interstitial | +2 | 0.99 | −0.52 | 0.09 |
| Si-on-Ti antisite | +2 | −0.55 | −0.55 | 0.23 |
| Si-on-Ti antisite | 0 | 0.35 | 0.35 | 0.02 |
| Si-on-Ti antisite | −1 | 1.34 | 1.34 | 0.06 |
| Si-on-Ti antisite | −2 | 2.41 | 2.41 | 0.31 |
| Si-on-Pb antisite | +2 | 0.69 | −0.06 | 0.13 |
| Si-on-Pb antisite | +1 | 1.26 | 0.51 | 0.06 |
| Si-on-Pb antisite | 0 | 1.79 | 1.04 | 0.02 |
| Pb vacancy | 0 | 0.65 | 1.40 | 0.01 |
| Pb vacancy | −1 | 1.61 | 2.36 | 0.04 |
| Pb vacancy | −2 | 2.45 | 3.20 | 0.15 |
| Pb interstitial | +2 | −0.40 | −1.15 | 0.08 |
| Pb interstitial | +1 | 0.32 | −0.44 | 0.08 |
| Pb interstitial | 0 | 1.17 | 0.42 | 0.04 |
| Pb-on-Ti antisite | 0 | 0.91 | 1.66 | 0.01 |
| Pb-on-Ti antisite | −1 | 1.50 | 2.25 | 0.03 |
| Pb-on-Ti antisite | −2 | 2.27 | 3.02 | 0.09 |
| Pb-on-Si antisite | 0 | 1.15 | 1.90 | 0.01 |
| Pb-on-Si antisite | −1 | 1.83 | 2.59 | 0.07 |
| Pb-on-Si antisite | −2 | 2.55 | 3.30 | 0.21 |
| Pb-on-Se antisite | +2 | 1.23 | −0.27 | 0.15 |
| Se vacancy | +2 | 0.63 | −0.12 | 0.26 |
| Se vacancy | +1 | 1.31 | 0.55 | 0.05 |
| Se vacancy | 0 | 1.49 | 0.74 | 0.01 |
| Se interstitial | 0 | 0.63 | 1.38 | 0.02 |
| Se interstitial | −1 | 1.63 | 2.38 | 0.16 |
| Se-on-Pb antisite | +4 | 0.05 | 1.56 | 0.89 |
| Se-on-Pb antisite | +3 | −0.19 | 1.31 | 0.38 |
| Se-on-Pb antisite | +2 | −0.32 | 1.18 | 0.28 |
| Se-on-Pb antisite | +1 | 0.27 | 1.78 | 0.04 |
| Se-on-Pb antisite | 0 | 0.35 | 1.86 | 0.01 |

These are for a Fermi level at the valence band's top, and each grows by its charge times the Fermi level.

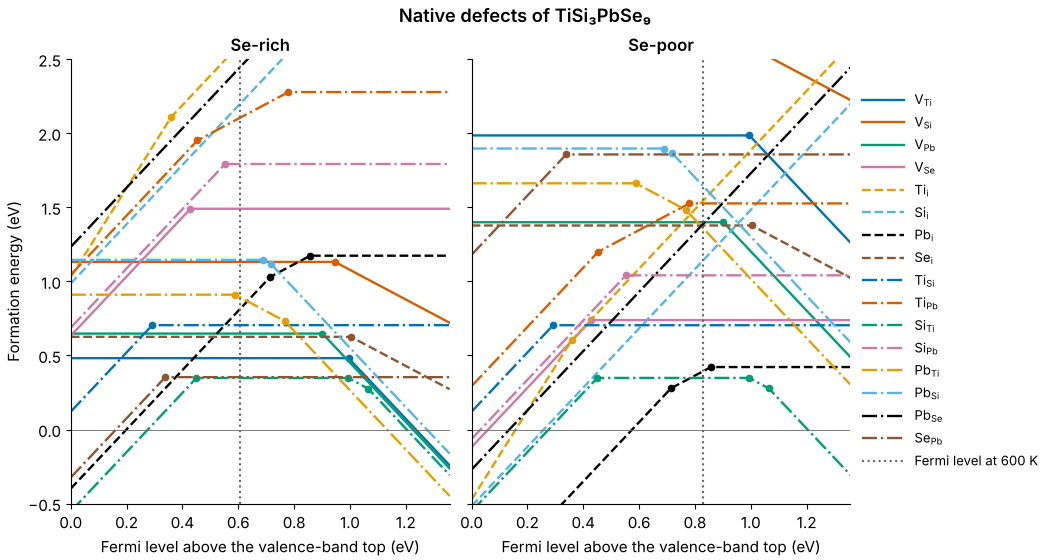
Each defect's formation energy against the Fermi level, in the lowest of the charge states that gave an energy, under Se-rich and Se-poor conditions. A line's slope is the charge, and a dot is a transition level. Vacancies (V) are solid, interstitials (i) dashed and antisites dash-dotted. The dotted line is the Fermi level at which the undoped crystal is neutral at 600 K. Lines above 2.5 eV or below −0.5 eV are cut off.

| Defect | Transition levels (eV above the valence band's top) |
|---|---|
| Ti vacancy | (0/−2) at 1.00 ± 0.05 |
| Ti interstitial | (+3/+2) at 0.36 ± 0.24 (at +2 an electron is on a host Ti 3.7 Å away) |
| Ti-on-Si antisite | (+2/0) at 0.29 ± 0.16 |
| Ti-on-Pb antisite | (+2/+1) at 0.45 ± 0.11; (+1/0) at 0.78 ± 0.03 (at 0 an electron is on a host Ti 3.8 Å away) |
| Si vacancy | (0/−1) at 0.95 ± 0.11 (at −1 an electron is on a host Ti 8.9 Å away) |
| Si interstitial | +2 throughout, of the charges tried |
| Si-on-Ti antisite | (+2/0) at 0.45 ± 0.12; (0/−1) at 0.99 ± 0.06; (−1/−2) at 1.06 ± 0.31 (at −1 the electron is on a host Ti 6.1 Å away) (at −2 an electron is on a host Ti 6.4 Å away) |
| Si-on-Pb antisite | (+2/0) at 0.55 ± 0.06 |
| Pb vacancy | (0/−2) at 0.90 ± 0.07 |
| Pb interstitial | (+2/+1) at 0.71 ± 0.11; (+1/0) at 0.86 ± 0.08 (at +1 the electron is on a host Ti 5.0 Å away) (at 0 an electron is on a host Ti 9.3 Å away) |
| Pb-on-Ti antisite | (0/−1) at 0.59 ± 0.03; (−1/−2) at 0.77 ± 0.09 |
| Pb-on-Si antisite | (0/−1) at 0.69 ± 0.07; (−1/−2) at 0.72 ± 0.22 |
| Pb-on-Se antisite | +2 throughout, of the charges tried |
| Se vacancy | (+2/0) at 0.43 ± 0.13 |
| Se interstitial | (0/−1) at 1.00 ± 0.16 (at −1 an electron is on a host Ti 9.2 Å away) |
| Se-on-Pb antisite | (+2/0) at 0.34 ± 0.14 |

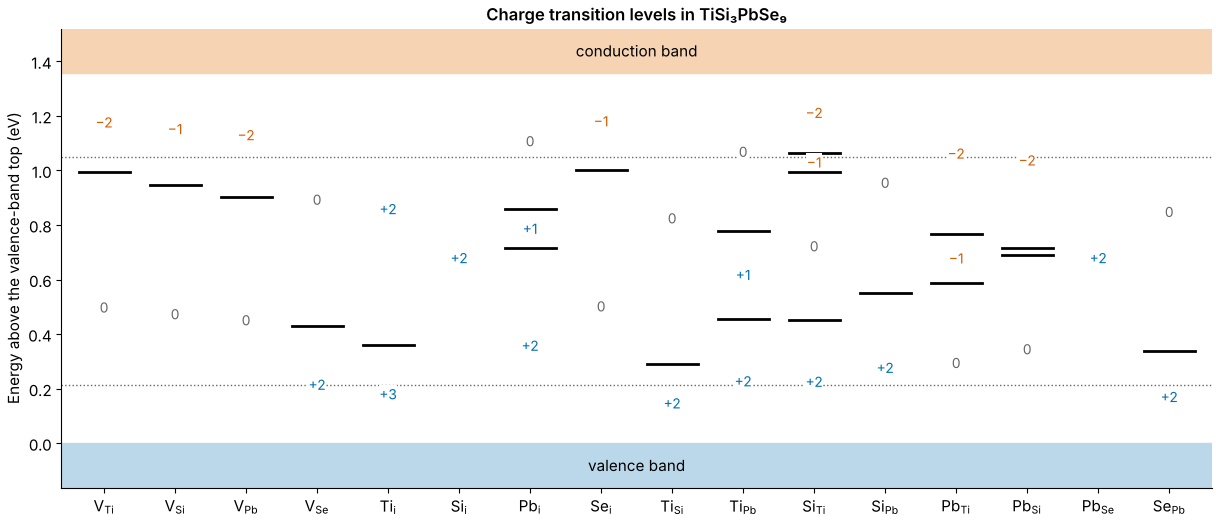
Each defect's transition levels in the gap, as black bars, with the charge that it takes for a Fermi level between them. Only some charges were tried, so a level can be missing, most of all for a dear defect. A defect without a bar keeps one of those charges across the gap, and a range too narrow for a label has none. The band edges are HSE06's, and the dotted lines are those of r²SCAN+rVV10.

### Disorder that keeps the composition

A set of defects that changes neither the composition nor the charge has an energy that depends on no chemical potential or band edge. Its members are far apart, and take the cheapest of their calculated charges that cancel, one for each kind. Where a charge gave no energy, that can force unlikely ones, and the sum is only an upper bound. In its error bar their changes with k add with their signs.

| Set | Defects | Their E_f against the pure elements (eV) | Sum (eV) | For each defect (eV) |
|---|---|---|---|---|
| Ti–Si exchange | Ti-on-Si antisite at 0, Si-on-Ti antisite at 0 | (−1.70) + (2.75) | 1.05 ± 0.01 | 0.53 |
| Pb Frenkel pair | Pb vacancy at 0, Pb interstitial at 0 | (1.99) + (−0.17) | 1.82 ± 0.04 | 0.91 |
| Se Frenkel pair | Se vacancy at 0, Se interstitial at 0 | (1.43) + (0.69) | 2.12 ± 0.01 | 1.06 |
| Schottky set | Pb vacancy at 0, 9 × Se vacancy at 0, 3 × Si vacancy at 0, Ti vacancy at 0 | (1.99) + 9 × (1.43) + 3 × (2.57) + (4.33), with 14 atoms returned to the crystal at −0.641 each | 17.94 ± 0.14 | 1.28 |
| Si–Pb exchange | Si-on-Pb antisite at 0, Pb-on-Si antisite at 0 | (1.69) + (1.24) | 2.94 ± 0.03 | 1.47 |
| Ti–Pb exchange | Ti-on-Pb antisite at +1, Pb-on-Ti antisite at −1 | (−1.01) + (4.00) | 3.00 ± 0.05 | 1.50 |
| Ti Frenkel pair | Ti vacancy at −2, Ti interstitial at +2 | (6.32) + (−2.46) | 3.86 ± 0.18 | 1.93 |
| Si Frenkel pair | Si vacancy at −2, Si interstitial at +2 | (5.14) + (−0.46) | 4.68 ± 0.33 | 2.34 |

### A larger supercell

The error bars leave out the supercell's size, so the leading defects were relaxed again in 168 atoms, a cell with edges of 16.11, 16.67 and 18.41 Å. Only the directions in which it grew are tested. Each started from the smaller cell's displacements, with the k-point (0.230, −0.230, 0.333).

The perfect supercell's runs took 30 min of wall time on 16 CPU cores. VASP's last iterations for it, and its energy in eV, were these.

```
       N       E                     dE             d eps       ncg     rms          rms(c)
DAV:   1    -0.277328150996E+04   -0.27733E+04   -0.20051E+00  1120   0.219E+00    0.193E+00
DAV:   2    -0.277323807813E+04    0.43432E-01   -0.27359E-01  1288   0.107E+00    0.767E-01
DAV:   3    -0.277321622217E+04    0.21856E-01   -0.91486E-02  1296   0.489E-01    0.367E-01
DAV:   4    -0.277321760223E+04   -0.13801E-02   -0.49963E-02  1504   0.324E-01    0.293E-01
DAV:   5    -0.277321738196E+04    0.22026E-03   -0.13474E-02  1360   0.206E-01    0.188E-01
DAV:   6    -0.277321705454E+04    0.32743E-03   -0.32353E-03  1184   0.107E-01
   1 F= -.27732171E+04 E0= -.27732171E+04  d E =-.625112E-24

  free  energy   TOTEN  =     -2773.21705454 eV
  energy  without entropy=    -2773.21705454  energy(sigma->0) =    -2773.21705454
```

It printed this electrostatic potential at each atom, as an electron's energy in eV. Its atoms are Si 1 to 36, Ti 37 to 48, Se 49 to 156 and Pb 157 to 168.

```
       1 -90.3948       2 -90.3645       3 -90.2811       4 -90.2479       5 -90.4232
       6 -90.4514       7 -90.3644       8 -90.3948       9 -90.2479      10 -90.2811
      11 -90.4511      12 -90.4233      13 -90.3946      14 -90.3642      15 -90.2811
      16 -90.2479      17 -90.4231      18 -90.4511      19 -90.3645      20 -90.3947
      21 -90.2479      22 -90.2812      23 -90.4514      24 -90.4232      25 -90.3950
      26 -90.3646      27 -90.2812      28 -90.2481      29 -90.4236      30 -90.4514
      31 -90.3645      32 -90.3949      33 -90.2481      34 -90.2811      35 -90.4510
      36 -90.4236      37 -59.9416      38 -59.8866      39 -59.8858      40 -59.9435
      41 -59.9330      42 -59.8944      43 -59.8919      44 -59.9355      45 -59.9365
      46 -59.8924      47 -59.8857      48 -59.9419      49 -59.2195      50 -59.3058
      51 -59.3795      52 -59.4039      53 -59.6056      54 -59.3673      55 -59.4212
      56 -59.6062      57 -59.4142      58 -59.5018      59 -59.4847      60 -59.4747
      61 -58.8097      62 -59.3639      63 -59.4297      64 -59.5792      65 -58.8305
      66 -59.3065      67 -59.3061      68 -59.2195      69 -59.4143      70 -59.4212
      71 -59.4852      72 -59.3066      73 -59.4039      74 -59.5790      75 -59.3797
      76 -59.4745      77 -59.6061      78 -59.5020      79 -58.8305      80 -59.4297
      81 -59.3640      82 -59.6064      83 -58.8097      84 -59.3673      85 -59.2195
      86 -59.3059      87 -59.3792      88 -59.4038      89 -59.6063      90 -59.3672
      91 -59.4210      92 -59.6061      93 -59.4144      94 -59.5019      95 -59.4848
      96 -59.4747      97 -58.8095      98 -59.3638      99 -59.4296     100 -59.5791
     101 -58.8305     102 -59.3065     103 -59.3058     104 -59.2197     105 -59.4144
     106 -59.4210     107 -59.4848     108 -59.3066     109 -59.4039     110 -59.5793
     111 -59.3792     112 -59.4747     113 -59.6059     114 -59.5018     115 -58.8304
     116 -59.4292     117 -59.3634     118 -59.6061     119 -58.8097     120 -59.3673
     121 -59.2198     122 -59.3062     123 -59.3797     124 -59.4041     125 -59.6065
     126 -59.3674     127 -59.4213     128 -59.6062     129 -59.4146     130 -59.5020
     131 -59.4854     132 -59.4749     133 -58.8100     134 -59.3640     135 -59.4299
     136 -59.5795     137 -58.8303     138 -59.3068     139 -59.3061     140 -59.2196
     141 -59.4143     142 -59.4214     143 -59.4856     144 -59.3066     145 -59.4039
     146 -59.5793     147 -59.3798     148 -59.4749     149 -59.6065     150 -59.5019
     151 -58.8305     152 -59.4304     153 -59.3644     154 -59.6064     155 -58.8098
     156 -59.3674     157-100.5154     158-100.5595     159-100.5593     160-100.5153
     161-100.5153     162-100.5596     163-100.5597     164-100.5153     165-100.5150
     166-100.5593     167-100.5596     168-100.5150
```

#### The Si-on-Ti antisite at 0

VASP's energies, step by step, were these.

```
   1 F= -.27660762E+04 E0= -.27660762E+04  d E =-.542216E-19
   1 F= -.27661205E+04 E0= -.27661205E+04  d E =-.276612E+04
   2 F= -.27664086E+04 E0= -.27664086E+04  d E =-.276641E+04
   3 F= -.27663722E+04 E0= -.27663722E+04  d E =-.276637E+04
   4 F= -.27664802E+04 E0= -.27664802E+04  d E =-.276648E+04
   5 F= -.27664741E+04 E0= -.27664741E+04  d E =-.276647E+04
   6 F= -.27664925E+04 E0= -.27664925E+04  d E =-.276649E+04
   7 F= -.27664922E+04 E0= -.27664922E+04  d E =-.276649E+04
   8 F= -.27664973E+04 E0= -.27664973E+04  d E =-.276650E+04
   9 F= -.27664983E+04 E0= -.27664983E+04  d E =-.276650E+04
  10 F= -.27664988E+04 E0= -.27664988E+04  d E =-.276650E+04
  11 F= -.27664994E+04 E0= -.27664994E+04  d E =-.276650E+04
   1 F= -.27665002E+04 E0= -.27665002E+04  d E =-.340660E-16

  free  energy   TOTEN  =     -2766.50022162 eV
  energy  without entropy=    -2766.50022162  energy(sigma->0) =    -2766.50022162
```

The difference from the perfect cell is −2766.5002 − (−2773.2171) = 6.717 eV. So the formation energy changes by (6.717) − (6.750) = −0.03 eV. The relaxation took 33 min of wall time on 16 CPU cores.

#### The Pb interstitial at +1

VASP's energies, step by step, were these.

```
   1 F= -.28323762E+04 E0= -.28323762E+04  d E =-.112898E-18  mag=     0.9990
   1 F= -.28323782E+04 E0= -.28323782E+04  d E =-.283238E+04  mag=     0.9962
   2 F= -.28326098E+04 E0= -.28326098E+04  d E =-.283261E+04  mag=     1.0025
   3 F= -.28326004E+04 E0= -.28326004E+04  d E =-.283260E+04  mag=     1.0035
   4 F= -.28326530E+04 E0= -.28326530E+04  d E =-.283265E+04  mag=     1.0025
   5 F= -.28326489E+04 E0= -.28326489E+04  d E =-.283265E+04  mag=     1.0009
   6 F= -.28326615E+04 E0= -.28326615E+04  d E =-.283266E+04  mag=     0.9993
   7 F= -.28326606E+04 E0= -.28326606E+04  d E =-.283266E+04  mag=     1.0001
   8 F= -.28326653E+04 E0= -.28326653E+04  d E =-.283267E+04  mag=     1.0002
   1 F= -.28326659E+04 E0= -.28326659E+04  d E =-.118982E-11  mag=     1.0000

  free  energy   TOTEN  =     -2832.66591200 eV
  energy  without entropy=    -2832.66591200  energy(sigma->0) =    -2832.66591200
```

Its potentials at the atoms were these. Its atoms are Si 1 to 36, Ti 37 to 48, Se 49 to 156 and Pb 157 to 169.

```
       1 -90.2980       2 -90.2309       3 -90.2957       4 -90.1256       5 -90.2981
       6 -90.3256       7 -90.6211       8 -90.6283       9 -90.3389      10 -90.2598
      11 -90.2931      12 -90.4787      13 -90.4098      14 -90.2912      15 -90.4332
      16 -90.1143      17 -90.2910      18 -90.3978      19 -90.2558      20 -90.2830
      21 -90.2559      22 -90.1902      23 -90.2833      24 -90.2661      25 -90.3214
      26 -90.2367      27 -90.1709      28 -90.0829      29 -90.2786      30 -90.4108
      31 -90.3136      32 -90.3039      33 -90.1315      34 -90.1276      35 -90.2555
      36 -90.2751      37 -59.8200      38 -59.7562      39 -59.0718      40 -59.2026
      41 -59.8649      42 -59.7919      43 -59.7598      44 -59.7852      45 -59.8248
      46 -59.7739      47 -59.7495      48 -59.8144      49 -59.1101      50 -59.1924
      51 -59.2759      52 -59.2872      53 -59.5699      54 -59.3217      55 -59.3011
      56 -59.5098      57 -59.2786      58 -59.4620      59 -59.3876      60 -59.3483
      61 -58.7569      62 -59.2831      63 -59.3197      64 -59.4375      65 -58.6826
      66 -59.2104      67 -58.9052      68 -58.7217      69 -59.5852      70 -59.6287
      71 -59.3603      72 -59.3389      73 -60.1936      74 -59.7131      75 -59.1637
      76 -59.8582      77 -59.3559      78 -59.4028      79 -59.2334      80 -59.3719
      81 -59.0989      82 -59.6119      83 -58.6841      84 -59.4956      85 -59.1602
      86 -59.2182      87 -59.3371      88 -59.3856      89 -59.5135      90 -59.4900
      91 -59.3944      92 -59.7104      93 -59.3130      94 -59.5203      95 -59.3690
      96 -59.3364      97 -58.8094      98 -59.4338      99 -59.2893     100 -59.4736
     101 -58.7184     102 -59.1801     103 -59.1725     104 -59.0758     105 -59.2581
     106 -59.3169     107 -59.2628     108 -59.4081     109 -59.2986     110 -59.5127
     111 -59.2284     112 -59.4418     113 -59.4459     114 -59.3831     115 -58.7339
     116 -59.2448     117 -59.2055     118 -59.4760     119 -58.6421     120 -59.2848
     121 -59.1085     122 -59.1904     123 -59.2619     124 -59.2888     125 -59.4751
     126 -59.2692     127 -59.3125     128 -59.5969     129 -59.2886     130 -59.3834
     131 -59.3698     132 -59.3228     133 -58.6942     134 -59.2698     135 -59.3040
     136 -59.4305     137 -58.7056     138 -59.1627     139 -59.1959     140 -59.0708
     141 -59.2732     142 -59.3417     143 -59.3322     144 -59.1873     145 -59.3358
     146 -59.4940     147 -59.2145     148 -59.3513     149 -59.4452     150 -59.3405
     151 -58.8502     152 -59.2848     153 -59.2123     154 -59.5338     155 -58.6315
     156 -59.2441     157-100.5140     158-100.3850     159-100.4630     160-100.3548
     161-100.3837     162-100.4429     163-100.4285     164-100.3109     165-100.4994
     166-100.4088     167-100.5172     168-100.3628     169-100.8661
```

The difference from the perfect cell is −2832.6659 − (−2773.2171) = −59.449 eV, and E_corr = 0.095 − (+1)(−0.096) = +0.190 eV. So the formation energy changes by (−59.258) − (−59.246) = −0.01 eV. The relaxation took 22 min of wall time on 60 CPU cores.

#### The Se-on-Pb antisite at 0

VASP's energies, step by step, were these.

```
   1 F= -.27295230E+04 E0= -.27295230E+04  d E =-.938022E-12
   1 F= -.27295879E+04 E0= -.27295879E+04  d E =-.272959E+04
   2 F= -.27296801E+04 E0= -.27296801E+04  d E =-.272968E+04
   3 F= -.27296805E+04 E0= -.27296805E+04  d E =-.272968E+04
   4 F= -.27297086E+04 E0= -.27297086E+04  d E =-.272971E+04
   5 F= -.27297052E+04 E0= -.27297052E+04  d E =-.272971E+04
   6 F= -.27297151E+04 E0= -.27297151E+04  d E =-.272972E+04
   7 F= -.27297145E+04 E0= -.27297145E+04  d E =-.272971E+04
   8 F= -.27297172E+04 E0= -.27297172E+04  d E =-.272972E+04
   1 F= -.27297174E+04 E0= -.27297174E+04  d E =-.640151E-45

  free  energy   TOTEN  =     -2729.71739350 eV
  energy  without entropy=    -2729.71739350  energy(sigma->0) =    -2729.71739350
```

The difference from the perfect cell is −2729.7174 − (−2773.2171) = 43.500 eV. So the formation energy changes by (43.500) − (43.502) = 0.00 eV. The relaxation took 52 min of wall time on 16 CPU cores.

The tables and diagrams keep the smaller cell's energies, so that all the defects are treated alike.

### Equilibrium

A charge state's concentration is its sites per cm³ times exp(−E_f/kT), held below the number of sites, which a defect's charges share, and the Fermi level is where all charges cancel. Different defects don't compete for a site. Only the chosen site and its equivalents are counted. The entropy of vibrations and of spins is left out, as are clusters of defects. Free carriers follow Boltzmann's statistics in one parabolic valley, whose mass comes from the curvatures along x, y and z at the band's very edge. Those are taken from the calculation that relaxed the crystal. In a band this undercounts the states, and so the carriers, if there are several valleys, other bands near the edge, or a heavy direction between the axes. For holes the inverse masses along x, y and z are 2.866, 0.252 and 0.042, so the mass is (1² × 0.35 × 3.97 × 23.81)^(1/3) = 3.21, where the first factor is the edge's degeneracy. For electrons the inverse masses along x, y and z are −0.010, 0.000 and 0.031, of which any under 0.02 in size counts as that, so the mass is (1² × 50.00 × 50.00 × 32.26)^(1/3) = 43.20, where the first factor is the edge's degeneracy. A band then offers 2(2πmkT/h²)^(3/2) states, which at 600 K is 4.1×10²⁰ cm⁻³ for holes and 2.0×10²² cm⁻³ for electrons. The temperatures are chosen to show the trend, and aren't a recipe for growth. The crystal may not survive the higher ones.

#### Se-rich

|  | 450 K | 600 K | 750 K | 900 K | E_f at 600 K (eV) |
|---|---|---|---|---|---|
| Fermi level (eV) | 0.62 | 0.61 | 0.59 | 0.58 |  |
| Si-on-Ti antisite at 0 (cm⁻³) | 1.7×10¹⁷ | 1.6×10¹⁸ | 6.1×10¹⁸ | 1.5×10¹⁹ | 0.35 |
| Se-on-Pb antisite at 0 (cm⁻³) | 1.5×10¹⁷ | 1.4×10¹⁸ | 5.6×10¹⁸ | 1.4×10¹⁹ | 0.35 |
| Ti vacancy at 0 (cm⁻³) | 5.4×10¹⁵ | 1.2×10¹⁷ | 7.8×10¹⁷ | 2.7×10¹⁸ | 0.48 |
| Se interstitial at 0 (cm⁻³) | 1.3×10¹⁴ | 7.5×10¹⁵ | 8.4×10¹⁶ | 4.2×10¹⁷ | 0.63 |
| Pb vacancy at 0 (cm⁻³) | 7.5×10¹³ | 4.9×10¹⁵ | 6.0×10¹⁶ | 3.2×10¹⁷ | 0.65 |
| Si-on-Ti antisite at +2 (cm⁻³) | 2.7×10¹³ | 3.7×10¹⁵ | 7.2×10¹⁶ | 5.3×10¹⁷ | 0.66 |
| Ti-on-Si antisite at 0 (cm⁻³) | 1.7×10¹³ | 1.6×10¹⁵ | 2.5×10¹⁶ | 1.5×10¹⁷ | 0.70 |
| Si-on-Ti antisite at −1 (cm⁻³) | 1.1×10¹³ | 9.1×10¹⁴ | 1.3×10¹⁶ | 7.2×10¹⁶ | 0.73 |
| Pb interstitial at +2 (cm⁻³) | 5.1×10¹¹ | 1.9×10¹⁴ | 6.7×10¹⁵ | 7.4×10¹⁶ | 0.82 |
| Se-on-Pb antisite at +1 (cm⁻³) | 1.3×10¹¹ | 5.3×10¹³ | 2.0×10¹⁵ | 2.2×10¹⁶ | 0.88 |
| Se-on-Pb antisite at +2 (cm⁻³) | 7.3×10¹⁰ | 4.4×10¹³ | 2.1×10¹⁵ | 2.8×10¹⁶ | 0.89 |
| Pb-on-Ti antisite at −1 (cm⁻³) | 2.0×10¹¹ | 4.4×10¹³ | 1.1×10¹⁵ | 9.6×10¹⁵ | 0.89 |
| Pb-on-Ti antisite at 0 (cm⁻³) | 8.6×10¹⁰ | 3.0×10¹³ | 1.0×10¹⁵ | 1.1×10¹⁶ | 0.91 |
| Pb interstitial at +1 (cm⁻³) | 4.4×10¹⁰ | 2.4×10¹³ | 1.0×10¹⁵ | 1.3×10¹⁶ | 0.92 |
| Free holes (cm⁻³) | 3.0×10¹³ | 3.2×10¹⁵ | 5.8×10¹⁶ | 4.3×10¹⁷ |  |
| Free electrons (cm⁻³) | 7.3×10¹³ | 1.0×10¹⁶ | 2.1×10¹⁷ | 1.6×10¹⁸ |  |
| Fermi level after cooling to 300 K (eV) | 0.67 | 0.75 | 0.80 | 0.83 |  |
| Free holes after cooling (cm⁻³) | 7.0×10⁸ | 3.3×10⁷ | 5.7×10⁶ | 2.0×10⁶ |  |
| Free electrons after cooling (cm⁻³) | 2.3×10¹⁰ | 4.9×10¹¹ | 2.9×10¹² | 8.4×10¹² |  |

For example, the Si-on-Ti antisite at 0 has 1.3×10²¹ sites per cm³, and at 600 K it costs 0.348 eV, where kT is 0.0517 eV. That gives 1.6×10¹⁸ cm⁻³.

The neutrality was solved again 300 times, with each formation energy drawn independently from its error bar. The middle 68% of those put the Fermi level at 600 K at 0.58 to 0.69 eV and the Si-on-Ti antisite at 0 at 1.1×10¹⁸ to 2.3×10¹⁸ cm⁻³, and after cooling gave 1.3×10⁷ to 2.7×10⁹ free holes and 6.1×10⁹ to 1.3×10¹² free electrons per cm³.

#### Se-poor

|  | 450 K | 600 K | 750 K | 900 K | E_f at 600 K (eV) |
|---|---|---|---|---|---|
| Fermi level (eV) | 0.85 | 0.83 | 0.81 | 0.79 |  |
| Si-on-Ti antisite at 0 (cm⁻³) | 1.7×10¹⁷ | 1.6×10¹⁸ | 6.1×10¹⁸ | 1.5×10¹⁹ | 0.35 |
| Pb interstitial at +1 (cm⁻³) | 3.0×10¹⁶ | 6.7×10¹⁷ | 4.2×10¹⁸ | 1.4×10¹⁹ | 0.39 |
| Pb interstitial at 0 (cm⁻³) | 2.5×10¹⁶ | 3.9×10¹⁷ | 2.0×10¹⁸ | 5.7×10¹⁸ | 0.42 |
| Pb interstitial at +2 (cm⁻³) | 9.1×10¹⁴ | 7.3×10¹⁶ | 9.8×10¹⁷ | 5.5×10¹⁸ | 0.51 |
| Si-on-Ti antisite at −1 (cm⁻³) | 4.2×10¹⁵ | 6.6×10¹⁶ | 3.5×10¹⁷ | 1.0×10¹⁸ | 0.51 |
| Ti-on-Si antisite at 0 (cm⁻³) | 1.8×10¹³ | 1.6×10¹⁵ | 2.5×10¹⁶ | 1.5×10¹⁷ | 0.70 |
| Se vacancy at 0 (cm⁻³) | 7.2×10¹² | 8.4×10¹⁴ | 1.5×10¹⁶ | 9.8×10¹⁶ | 0.74 |
| Si-on-Ti antisite at −2 (cm⁻³) | 1.7×10¹³ | 6.9×10¹⁴ | 6.6×10¹⁵ | 2.9×10¹⁶ | 0.75 |
| Si-on-Pb antisite at 0 (cm⁻³) | 3.0×10⁹ | 2.4×10¹² | 1.4×10¹⁴ | 2.0×10¹⁵ | 1.04 |
| Si-on-Ti antisite at +2 (cm⁻³) | 1.8×10⁸ | 6.8×10¹¹ | 9.4×10¹³ | 2.5×10¹⁵ | 1.11 |
| Si interstitial at +2 (cm⁻³) | 7.3×10⁷ | 3.5×10¹¹ | 5.5×10¹³ | 1.6×10¹⁵ | 1.14 |
| Si-on-Pb antisite at +1 (cm⁻³) | 8.5×10⁵ | 8.1×10⁹ | 2.0×10¹² | 7.6×10¹³ | 1.34 |
| Pb-on-Ti antisite at −2 (cm⁻³) | 2.5×10⁶ | 5.2×10⁹ | 5.2×10¹¹ | 1.1×10¹³ | 1.36 |
| Se interstitial at 0 (cm⁻³) | 5.1×10⁵ | 3.6×10⁹ | 7.5×10¹¹ | 2.6×10¹³ | 1.38 |
| Free holes (cm⁻³) | 7.9×10¹⁰ | 4.4×10¹³ | 2.1×10¹⁵ | 2.9×10¹⁶ |  |
| Free electrons (cm⁻³) | 2.8×10¹⁶ | 7.4×10¹⁷ | 5.8×10¹⁸ | 2.4×10¹⁹ |  |
| Fermi level after cooling to 300 K (eV) | 0.91 | 0.92 | 0.93 | 0.93 |  |
| Free holes after cooling (cm⁻³) | 7.5×10⁴ | 5.0×10⁴ | 3.9×10⁴ | 3.2×10⁴ |  |
| Free electrons after cooling (cm⁻³) | 2.2×10¹⁴ | 3.3×10¹⁴ | 4.2×10¹⁴ | 5.1×10¹⁴ |  |

For example, the Si-on-Ti antisite at 0 has 1.3×10²¹ sites per cm³, and at 600 K it costs 0.348 eV, where kT is 0.0517 eV. That gives 1.6×10¹⁸ cm⁻³.

The neutrality was solved again 300 times, with each formation energy drawn independently from its error bar. The middle 68% of those put the Fermi level at 600 K at 0.80 to 0.86 eV and the Si-on-Ti antisite at 0 at 1.1×10¹⁸ to 2.3×10¹⁸ cm⁻³, and after cooling gave 1.1×10⁴ to 1.3×10⁶ free holes and 1.2×10¹³ to 1.5×10¹⁵ free electrons per cm³.

In cooling, each kind of defect keeps the number that it had when hot, and only its charge changes.

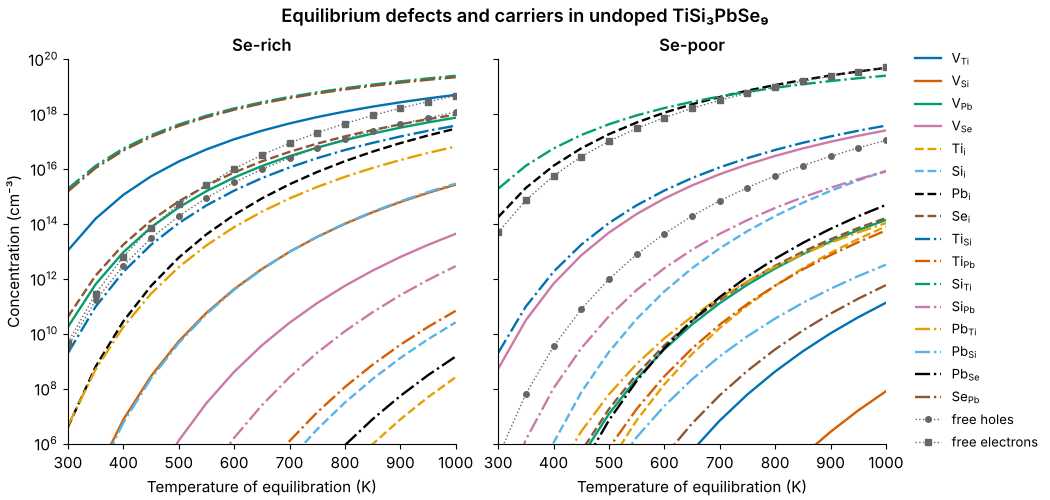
The concentrations of defects, summed over their charge states, and of carriers, if the crystal reaches equilibrium at each temperature. The formation energies and chemical potentials are those at 0 K. Two defects that compensate each other have nearly the same curve, so one can hide the other. What stays below the axis is left out.

#### With the masses of the whole bands

The calculation of the carriers' transport fitted the whole of its own r²SCAN bands, and gave density-of-states masses at 300 K of 1.90 for holes and 9.11 for electrons. Such masses change with the temperature, but held at those values they make 2(2πmkT/h²)^(3/2) at 600 K 1.9×10²⁰ and 2.0×10²¹ cm⁻³. Solving the neutrality again with them shows how much the masses matter.

| Condition | Fermi level at 600 K (eV) | Free holes (cm⁻³) | Free electrons (cm⁻³) | Holes after cooling (cm⁻³) | Electrons after cooling (cm⁻³) |
|---|---|---|---|---|---|
| Se-rich | 0.64 | 8.4×10¹⁴ | 1.7×10¹⁵ | 1.7×10⁸ | 4.2×10⁹ |
| Se-poor | 0.87 | 8.9×10¹² | 1.6×10¹⁷ | 3.1×10⁴ | 2.4×10¹³ |

Everything else here keeps the masses at the edges.

### Limits on doping

Doping moves the Fermi level towards a band, which makes the defects of opposite sign cheaper, and it stops where one of them costs nothing. Each limit is taken at the point of the chemical potentials' region that favours it most, which a linear programme finds, and which can lie between corners. For p-type doping that is Δμ = −3.54 eV for Ti, −1.14 eV for Si, −1.19 eV for Pb and −0.09 eV for Se. For n-type doping that is Δμ = −2.35 eV for Ti, 0.06 eV for Si, −0.59 eV for Pb and −0.69 eV for Se. Even under the best conditions for p-type doping, the Si-on-Ti antisite at +2 (tied with the Pb interstitial at +2) costs nothing once the Fermi level falls to 0.28 eV, which is 0.28 eV short of the valence band. Even under the best conditions for n-type doping, the Si-on-Ti antisite at −2 costs nothing once the Fermi level rises to 1.20 eV, which is 0.15 eV short of the conduction band. This says nothing of whether a suitable dopant exists.

### Limits

The supercell has 112 atoms. In 168 atoms the energy changed by −0.03 eV for the Si-on-Ti antisite at 0, −0.01 eV for the Pb interstitial at +1 and 0.00 eV for the Se-on-Pb antisite at 0. Each kind was calculated on one site, from one start for each charge, except for the few that were started again, where the lowest corrected formation energy counts. Clusters and impurities are left out, so the commonest defect is only that among defects of single atoms. The crystal has covalent Si–Se bonds, so a defect of a whole bonded group, which wasn't tried, could be cheaper. In 3 of the states that count the energy had nearly stopped falling, but a force of over 0.1 eV/Å was left. The error bars cover the k-points, the charge correction and the unfinished relaxation, and leave out the cell's size, the functional and any lower minimum that no start found. The two functionals put the valence and conduction edges 0.22 and 0.31 eV apart. A level's distance from an edge depends on the functional by at least that much, and by more for any that gives a wider gap than HSE06. A level outside the semilocal gap is in the gap only by that shift, and may really be shallow. Charges beyond those listed weren't tried. Semilocal DFT tends to bind holes too weakly. Self-trapping wasn't tried. In so narrow a gap a defect's own level is hard to tell from a band's, so a state that was counted as the one may be the other.

## Dopants and hydrogen in polymorph F2 of TiSi₃PbSe₉

### The set-up

A dopant is useful if it takes a site as an ion of another charge, and leaves its spare electron or hole in a band. For each of the crystal's ions, the ion of one charge more or less that is nearest to it in tabulated radius, from a list of common dopants, was tried where one was near enough. Hydrogen, which gets into most crystals, was put between the sites.

The supercell of 112 atoms, the settings of VASP's r²SCAN+rVV10, the formation energy and the crystal's chemical potentials are those of the native point defects. There the perfect cell's energy was −1848.8366 eV, and HSE06's band edges gave E_v = 2.317 eV and a gap of 1.36 eV.

### The dopants' chemical potentials

Each dopant is as rich as it can be without forming its pure element, or one of a few of its binaries with the crystal's elements. Unlike the crystal's own competing phases, these keep their calculated energies. Its other compounds weren't calculated, and any that form first would raise its formation energy, so these values favour dissolving it. The transition levels don't depend on that. A substitute was tried ionised and neutral, and with one more carrier if the neutral one kept its first, since two carriers together can be cheaper than one.

VASP's last line for each pure dopant is this, with the cell that it's for.

```
Ga4     1 F= -.44131000E+02 E0= -.44128874E+02  d E =-.425191E-02
Br4     1 F= -.52246917E+02 E0= -.52246917E+02  d E =-.217037E-35
Nb1     1 F= -.24538030E+02 E0= -.24533870E+02  d E =-.831998E-02
Ag1     1 F= -.21045678E+02 E0= -.21044910E+02  d E =-.153641E-02
Al1     1 F= -.66671775E+01 E0= -.66661922E+01  d E =-.197075E-02
P4      1 F= -.35570769E+02 E0= -.35570769E+02  d E =-.110879E-23
H2      1 F= -.67942095E+01 E0= -.67942095E+01  d E =-.125739E-33
```

So for each atom they have −11.0322 eV for Ga, −13.0617 eV for Br, −24.5339 eV for Nb, −21.0449 eV for Ag, −6.6662 eV for Al, −8.8927 eV for P and −3.3971 eV for H.

For the binaries it printed these.

```
Ga4Se6      1 F= -.13597643E+03 E0= -.13597643E+03  d E =-.350659E-12
Ga2Se2      1 F= -.53068084E+02 E0= -.53068084E+02  d E =-.197624E-11
Ti4Br16     1 F= -.28641300E+03 E0= -.28641300E+03  d E =-.383027E-31
Ti2Br6      1 F= -.11505563E+03 E0= -.11504189E+03  d E =-.274812E-01  mag=     2.0000
Si4Br16     1 F= -.26153297E+03 E0= -.26153297E+03  d E =-.598514E-23
Si2Br6      1 F= -.10239733E+03 E0= -.10239733E+03  d E =-.192142E-28
Br8Pb4      1 F= -.34083147E+03 E0= -.34083147E+03  d E =-.285381E-15
Nb1Se2      1 F= -.55760040E+02 E0= -.55753252E+02  d E =-.135764E-01
Nb6Se8      1 F= -.27450095E+03 E0= -.27448548E+03  d E =-.309339E-01
Ag8Se4      1 F= -.22643110E+03 E0= -.22643106E+03  d E =-.722900E-04
Al4Se6      1 F= -.12154207E+03 E0= -.12154207E+03  d E =-.239423E-15
Ti4P4       1 F= -.96944768E+02 E0= -.96944101E+02  d E =-.133238E-02
Ti4P8       1 F= -.13282849E+03 E0= -.13282355E+03  d E =-.987226E-02
P4Si3       1 F= -.62707187E+02 E0= -.62707187E+02  d E =-.127505E-13
Si8P16      1 F= -.21541083E+03 E0= -.21541083E+03  d E =-.231591E-13
P2Pb3       1 F= -.18568272E+03 E0= -.18568077E+03  d E =-.388796E-02
H2Ti1       1 F= -.21170366E+02 E0= -.21165597E+02  d E =-.953911E-02
Ti2H2       1 F= -.33926977E+02 E0= -.33922941E+02  d E =-.807329E-02
Si4H16      1 F= -.89299128E+02 E0= -.89299128E+02  d E =-.199593E-15
H8Se4       1 F= -.83974324E+02 E0= -.83974324E+02  d E =-.220535E-17
```

A binary D_m X_n with a formation energy ΔH from the pure elements allows at most Δμ(D) = (ΔH − n Δμ(X))/m.

| Binary | ΔH (eV for its formula) | Most Δμ of the dopant, Se-rich (eV) | Most Δμ of the dopant, Se-poor (eV) |
|---|---|---|---|
| Ga₂Se₃ | −3.45 | −1.82 | −0.69 |
| GaSe | −1.35 | −1.41 | −0.65 |
| TiBr₄ | −6.66 | −0.70 | −1.08 |
| TiBr₃ | −5.64 | −0.60 | −1.10 |
| SiBr₄ | −4.43 | −0.75 | −1.12 |
| SiBr₃ | −3.31 | −0.62 | −1.12 |
| PbBr₂ | −3.18 | −0.92 | −1.30 |
| NbSe₂ | −2.91 | −3.03 | −1.52 |
| Nb₃Se₄ | −7.01 | −2.42 | −1.42 |
| Ag₂Se | −0.36 | −0.21 | 0.17 |
| Al₂Se₃ | −4.97 | −2.57 | −1.45 |
| TiP | −2.65 | 1.20 | −0.30 |
| TiP₂ | −2.72 | 0.56 | −0.19 |
| Si₃P₄ | −1.03 | 0.82 | −0.30 |
| SiP₂ | −0.44 | 0.50 | −0.25 |
| P₂Pb₃ | −0.19 | 1.92 | 0.79 |
| TiH₂ | −1.67 | 1.09 | 0.34 |
| TiH | −0.87 | 2.98 | 1.48 |
| SiH₄ | −0.03 | 0.35 | −0.02 |
| H₂Se | −0.04 | −0.05 | 0.32 |

The lowest limit counts, and the pure element's is 0.

| Dopant | Δμ, Se-rich (eV) | Δμ, Se-poor (eV) |
|---|---|---|
| Ga | −1.82, by Ga₂Se₃ | −0.69, by Ga₂Se₃ |
| Br | −0.92, by PbBr₂ | −1.30, by PbBr₂ |
| Nb | −3.03, by NbSe₂ | −1.52, by NbSe₂ |
| Ag | −0.21, by Ag₂Se | 0.00, by Ag |
| Al | −2.57, by Al₂Se₃ | −1.45, by Al₂Se₃ |
| P | 0.00, by P | −0.30, by Si₃P₄ |
| H | −0.05, by H₂Se | −0.02, by SiH₄ |

### Choosing each dopant's site

Each was first relaxed on every distinct site, neutral, in the potential PET-MAD, which returned these energies in eV. A star marks a relaxation that hadn't ended. An element's distinct sites are numbered, and so are the voids between the atoms, the widest first.

| Dopant | Sites |
|---|---|
| Ga-on-Ti substitute | Ti1 −571.335; Ti2 −571.273 |
| Br-on-Se substitute | Se1 −575.860; Se2 −575.791; Se3 −575.504; Se4 −575.081; Se5 −575.265; Se6 −575.155; Se7 −575.071; Se8 −575.126; Se9 −575.464; Se10 −575.210; Se11 −575.318; Se12 −575.229; Se13 −575.940; Se14 −575.544; Se15 −575.475; Se16 −575.163; Se17 −575.839; Se18 −575.218 |
| Nb-on-Ti substitute | Ti1 −579.334; Ti2 −579.348 |
| Ag-on-Pb substitute | Pb1 −575.377; Pb2 −575.340 |
| Al-on-Si substitute | Si1 −576.475; Si2 −576.441; Si3 −576.441; Si4 −576.405; Si5 −576.611; Si6 −576.638 |
| P-on-Se substitute | Se1 −577.742; Se2 −577.909; Se3 −577.980; Se4 −577.698; Se5 −578.297; Se6 −577.817; Se7 −577.749; Se8 −578.204; Se9 −578.019; Se10 −577.955; Se11 −578.080; Se12 −577.896; Se13 −577.380; Se14 −577.986; Se15 −578.029; Se16 −578.192; Se17 −577.425; Se18 −577.784 |
| H interstitial | void 1 −579.384; void 2 −578.402*; void 3 −579.410; void 4 −579.398; void 5 −579.309; void 6 −579.410; void 7 −579.266*; void 8 −580.857 |

Together these 56 relaxations took 2 min of wall time on 60 CPU cores.

### The dopants, one by one

Each cell's orbitals, correction and error bar are found as for the native defects.

#### The Ga-on-Ti substitute, on site Ti1

##### Charge +1, started with one Pb oxidised by two

VASP printed this energy after each step of the relaxation, in eV, and then these last iterations.

```
   1 F= -.18414071E+04 E0= -.18414015E+04  d E =-.111347E-01
   1 F= -.18439912E+04 E0= -.18439825E+04  d E =-.184399E+04
   2 F= -.18454181E+04 E0= -.18454149E+04  d E =-.184542E+04
   3 F= -.18462666E+04 E0= -.18462623E+04  d E =-.184627E+04
   4 F= -.18466474E+04 E0= -.18466443E+04  d E =-.184665E+04
   5 F= -.18466942E+04 E0= -.18466935E+04  d E =-.184669E+04
   6 F= -.18467749E+04 E0= -.18467747E+04  d E =-.184677E+04
   7 F= -.18467669E+04 E0= -.18467667E+04  d E =-.184677E+04
   8 F= -.18467985E+04 E0= -.18467980E+04  d E =-.184680E+04
   9 F= -.18467871E+04 E0= -.18467869E+04  d E =-.184679E+04
  10 F= -.18468176E+04 E0= -.18468174E+04  d E =-.184682E+04
  11 F= -.18468159E+04 E0= -.18468157E+04  d E =-.184682E+04
  12 F= -.18468245E+04 E0= -.18468243E+04  d E =-.184682E+04
  13 F= -.18468254E+04 E0= -.18468253E+04  d E =-.184683E+04
  14 F= -.18468286E+04 E0= -.18468286E+04  d E =-.184683E+04
  15 F= -.18468297E+04 E0= -.18468297E+04  d E =-.184683E+04
  16 F= -.18468304E+04 E0= -.18468304E+04  d E =-.184683E+04
  17 F= -.18468134E+04 E0= -.18468134E+04  d E =-.184681E+04
  18 F= -.18468405E+04 E0= -.18468405E+04  d E =-.184684E+04
  19 F= -.18468324E+04 E0= -.18468324E+04  d E =-.184683E+04
  20 F= -.18468519E+04 E0= -.18468519E+04  d E =-.184685E+04
  21 F= -.18468321E+04 E0= -.18468321E+04  d E =-.184683E+04
  22 F= -.18468688E+04 E0= -.18468688E+04  d E =-.184687E+04
  23 F= -.18468725E+04 E0= -.18468725E+04  d E =-.184687E+04
  24 F= -.18469092E+04 E0= -.18469092E+04  d E =-.184691E+04
  25 F= -.18469731E+04 E0= -.18469731E+04  d E =-.184697E+04
  26 F= -.18470018E+04 E0= -.18470018E+04  d E =-.184700E+04
  27 F= -.18471087E+04 E0= -.18471087E+04  d E =-.184711E+04
  28 F= -.18472344E+04 E0= -.18472344E+04  d E =-.184723E+04
  29 F= -.18472846E+04 E0= -.18472846E+04  d E =-.184728E+04
  30 F= -.18469327E+04 E0= -.18469327E+04  d E =-.184693E+04
  31 F= -.18473332E+04 E0= -.18473332E+04  d E =-.184733E+04
  32 F= -.18473720E+04 E0= -.18473720E+04  d E =-.184737E+04
  33 F= -.18473997E+04 E0= -.18473997E+04  d E =-.184740E+04
  34 F= -.18474191E+04 E0= -.18474191E+04  d E =-.184742E+04
  35 F= -.18474312E+04 E0= -.18474312E+04  d E =-.184743E+04
  36 F= -.18474533E+04 E0= -.18474533E+04  d E =-.184745E+04
  37 F= -.18473905E+04 E0= -.18473905E+04  d E =-.184739E+04
  38 F= -.18474673E+04 E0= -.18474673E+04  d E =-.184747E+04
  39 F= -.18474818E+04 E0= -.18474818E+04  d E =-.184748E+04
  40 F= -.18474870E+04 E0= -.18474870E+04  d E =-.184749E+04
  41 F= -.18474913E+04 E0= -.18474913E+04  d E =-.184749E+04
  42 F= -.18474928E+04 E0= -.18474928E+04  d E =-.184749E+04
   1 F= -.18474946E+04 E0= -.18474946E+04  d E =-.119072E-31

       N       E                     dE             d eps       ncg     rms          rms(c)
...
DAV:   3    -0.184751782099E+04    0.68201E-01   -0.50119E-01   960   0.180E+00    0.141E+00
DAV:   4    -0.184749844790E+04    0.19373E-01   -0.30271E-01  1032   0.114E+00    0.784E-01
DAV:   5    -0.184749473786E+04    0.37100E-02   -0.80414E-02   936   0.604E-01    0.381E-01
DAV:   6    -0.184749472171E+04    0.16155E-04   -0.12780E-02   968   0.250E-01    0.232E-01
DAV:   7    -0.184749468797E+04    0.33742E-04   -0.48324E-03   920   0.152E-01    0.152E-01
DAV:   8    -0.184749456683E+04    0.12114E-03   -0.16209E-03   744   0.905E-02
   1 F= -.18474946E+04 E0= -.18474946E+04  d E =-.119072E-31

  free  energy   TOTEN  =     -1847.49456683 eV
  energy  without entropy=    -1847.49456683  energy(sigma->0) =    -1847.49456683
```

It has 2 holes more than the nominal charges would give. It started from the atoms of charge 0, with that cation's neighbours drawn in. In 44 steps F fell by 6.09 eV, E0 ended at −1847.4946 eV, and the largest force ended at 0.026 eV/Å. Its electrons are even in number, and this run had no unpaired spins. The relaxation and the second sampling of k took 84 min of wall time on 16 CPU cores.

Its atoms are Si 1 to 24, Ti 25 to 31, Ga 32, Se 33 to 104 and Pb 105 to 112. These are the relaxed atoms nearest to the defect, and any others that moved far.

| Atom | From the defect (Å) | Offset x, y, z (Å) | Moved (Å) |
|---|---|---|---|
| Ga32 (the defect's) | 0.00 | 0.00 0.00 0.00 | 0.53 |
| Se33 | 2.36 | 1.60 −0.39 1.68 | 0.39 |
| Se41 | 2.42 | 1.30 −0.02 −2.04 | 0.31 |
| Se83 | 2.46 | −1.62 −1.82 −0.39 | 0.18 |
| Se79 | 2.48 | −1.81 1.67 −0.22 | 0.30 |
| Si17 | 3.04 | −2.64 −0.06 −1.51 | 0.08 |
| Se73 | 3.49 | −1.36 0.00 3.21 | 0.35 |
| Ti25 | 3.79 | 2.75 1.68 2.01 | 0.14 |
| Pb106 | 3.82 | 0.36 −3.07 −2.24 | 0.13 |
| Si5 | 3.82 | 3.52 0.00 −1.48 | 0.14 |
| Se34 | 4.08 | 1.59 3.55 1.22 | 1.30 |
| Ti29 | 4.08 | −3.22 1.33 2.12 | 0.31 |
| Se80 | 4.14 | −1.92 0.27 −3.66 | 0.10 |
| Si6 | 4.58 | −0.61 1.93 4.11 | 0.25 |
| Se70 | 5.78 | −5.05 2.62 1.01 | 0.36 |
| Se71 | 6.42 | −4.30 1.73 4.44 | 0.51 |
| Pb105 | 6.42 | 1.30 4.94 3.89 | 1.03 |
| Se46 | 7.17 | 5.11 3.93 3.14 | 1.02 |
| Pb109 | 7.29 | −3.75 4.77 4.04 | 0.32 |
| Si18 | 7.35 | 5.75 1.91 4.15 | 0.43 |
| Se42 | 8.05 | 4.81 1.71 6.22 | 0.37 |
| Se63 | 8.40 | 4.28 5.20 5.03 | 0.89 |

VASP's levels round the last filled one were these, in eV.

```
 k-point     1 :       0.2300    0.2700   -0.2500
  band No.  band energies     occupation
    356       2.2361      2.00000
    357       2.2578      2.00000
    358       2.2833      2.00000
    359       2.3505      2.00000
    360       2.3730      2.00000
    361       2.4663      2.00000
    362       3.3185      0.00000
    363       3.4527      0.00000
    364       3.4991      0.00000
    365       3.5955      0.00000
    366       3.6514      0.00000
    367       3.7014      0.00000
```

The mean potential at the atoms differs from the perfect cell's so that +0.017 eV is added to each, and the perfect cell's highest filled level, 2.401 eV, is taken away. The shares are from VASP's projections on the atoms.

| Band | Level (eV) | Filling | Atoms spanned | Largest shares |
|---|---|---|---|---|
| 361 | 0.08 | 1.00 | 19.7 | Se65 12%, Se49 11%, Se87 8% |
| 362 | 0.93 | 0.00 | 3 | Ti29 41%, Ti28 40%, Se69 4% |

VASP's potentials at the atoms were these, in eV.

```
       1 -90.4759       2 -90.3752       3 -90.7065       4 -90.2459       5 -90.4872
       6 -90.4765       7 -90.2977       8 -90.3324       9 -90.1491      10 -90.1549
      11 -90.3790      12 -90.4001      13 -90.5077      14 -90.3319      15 -90.3235
      16 -90.2228      17 -90.5234      18 -90.6017      19 -90.2770      20 -90.2961
      21 -90.2187      22 -90.1853      23 -90.2589      24 -90.3397      25 -59.7121
      26 -59.8236      27 -59.8648      28 -60.0901      29 -60.0026      30 -59.8531
      31 -59.8719      32 -72.4419      33 -59.3571      34 -58.8814      35 -59.4871
      36 -59.4539      37 -59.7168      38 -59.6868      39 -59.4750      40 -59.6199
      41 -59.5098      42 -59.7715      43 -59.4953      44 -59.4632      45 -58.7084
      46 -60.5138      47 -59.4691      48 -59.5957      49 -58.6603      50 -59.2902
      51 -59.1610      52 -59.1255      53 -59.3900      54 -59.3501      55 -59.5541
      56 -59.2256      57 -59.3762      58 -59.5314      59 -59.3367      60 -59.4196
      61 -59.4631      62 -59.3681      63 -60.4007      64 -59.3451      65 -59.1937
      66 -59.5051      67 -58.8181      68 -59.2728      69 -59.3111      70 -59.3461
      71 -59.4011      72 -59.4176      73 -59.4057      74 -59.4740      75 -59.4470
      76 -59.8455      77 -59.4315      78 -59.5355      79 -59.7854      80 -59.5054
      81 -58.8066      82 -59.5170      83 -59.6060      84 -59.5352      85 -58.7360
      86 -59.2861      87 -59.2558      88 -59.1864      89 -59.3291      90 -59.3182
      91 -59.3917      92 -59.2558      93 -59.3312      94 -59.5431      95 -59.3234
      96 -59.4265      97 -59.5451      98 -59.4062      99 -59.1335     100 -59.3635
     101 -59.3238     102 -59.5089     103 -58.7720     104 -59.2898     105-100.8594
     106-100.5681     107-100.5370     108-100.3530     109-100.6136     110-100.5739
     111-100.4048     112-100.4785
```

Se63, 8.4 Å away, lies 1.6 V from the far atoms' median. So the alignment leaves out Si3, Se46 and Se63.

The point-charge model gives +0.100 eV for the images. Beyond 6.14 Å the 74 remaining far atoms' potentials differ from the model's by +0.023 V, with a scatter of 0.105 V. So E_corr = 0.100 − (+1)(0.023) = +0.077 eV.

E_defect − E_perfect = −1847.4946 − (−1848.8366) = 1.342 eV.

With the second sampling of k the same atoms gave this.

```
   1 F= -.18476133E+04 E0= -.18476133E+04  d E =-.780556E-47
```

There the difference is −1847.6133 − (−1848.9131) = 1.300 eV. The error bar is √(0.042² + 0.105² + 0.002²), which is rounded to 0.12 eV.

Against the pure elements, with E_F = 0, E_f = 1.342 + (0.077) + (−12.697) − (−11.032) + (+1)(2.317) = 2.07 ± 0.12 eV. It becomes 2.07 + (−3.85) − (−1.82) = 0.04 eV when Se-rich and 2.07 + (−2.35) − (−0.69) = 0.42 eV when Se-poor.

##### Charge +1, another start, with two parallel spins

VASP printed this energy after each step of the relaxation, in eV, and then these last iterations.

```
   1 F= -.18467642E+04 E0= -.18467621E+04  d E =-.409631E-02  mag=     2.0000
   1 F= -.18467979E+04 E0= -.18467979E+04  d E =-.184680E+04  mag=     2.0000
   2 F= -.18468150E+04 E0= -.18468150E+04  d E =-.184682E+04  mag=     2.0000
   3 F= -.18468236E+04 E0= -.18468236E+04  d E =-.184682E+04  mag=     2.0000
   4 F= -.18468308E+04 E0= -.18468308E+04  d E =-.184683E+04  mag=     2.0000
   5 F= -.18468437E+04 E0= -.18468437E+04  d E =-.184684E+04  mag=     2.0000
   6 F= -.18468453E+04 E0= -.18468453E+04  d E =-.184685E+04  mag=     2.0000
   7 F= -.18468841E+04 E0= -.18468841E+04  d E =-.184688E+04  mag=     2.0000
   8 F= -.18469266E+04 E0= -.18469265E+04  d E =-.184693E+04  mag=     2.0000
   9 F= -.18469426E+04 E0= -.18469426E+04  d E =-.184694E+04  mag=     2.0000
  10 F= -.18470062E+04 E0= -.18470062E+04  d E =-.184701E+04  mag=     2.0000
  11 F= -.18470282E+04 E0= -.18470282E+04  d E =-.184703E+04  mag=     2.0000
  12 F= -.18470547E+04 E0= -.18470547E+04  d E =-.184705E+04  mag=     2.0000
  13 F= -.18470614E+04 E0= -.18470614E+04  d E =-.184706E+04  mag=     2.0000
  14 F= -.18470701E+04 E0= -.18470701E+04  d E =-.184707E+04  mag=     2.0000
  15 F= -.18470721E+04 E0= -.18470721E+04  d E =-.184707E+04  mag=     2.0000
  16 F= -.18470757E+04 E0= -.18470757E+04  d E =-.184708E+04  mag=     2.0000
  17 F= -.18470735E+04 E0= -.18470735E+04  d E =-.184707E+04  mag=     2.0000
  18 F= -.18470775E+04 E0= -.18470775E+04  d E =-.184708E+04  mag=     2.0000
  19 F= -.18470782E+04 E0= -.18470782E+04  d E =-.184708E+04  mag=     2.0000
  20 F= -.18470789E+04 E0= -.18470789E+04  d E =-.184708E+04  mag=     2.0000
   1 F= -.18470804E+04 E0= -.18470804E+04  d E =-.180848E-13  mag=     2.0000

       N       E                     dE             d eps       ncg     rms          rms(c)
...
DAV:   3    -0.184711133073E+04    0.65788E-01   -0.49790E-01  1976   0.183E+00    0.134E+00
DAV:   4    -0.184708602302E+04    0.25308E-01   -0.26203E-01  2000   0.110E+00    0.704E-01
DAV:   5    -0.184708166846E+04    0.43546E-02   -0.71398E-02  1968   0.567E-01    0.402E-01
DAV:   6    -0.184708127899E+04    0.38947E-03   -0.23772E-02  1920   0.303E-01    0.288E-01
DAV:   7    -0.184708053306E+04    0.74594E-03   -0.82119E-03  1880   0.192E-01    0.149E-01
DAV:   8    -0.184708039146E+04    0.14160E-03   -0.18191E-03  1520   0.101E-01
   1 F= -.18470804E+04 E0= -.18470804E+04  d E =-.180848E-13  mag=     2.0000

  free  energy   TOTEN  =     -1847.08039146 eV
  energy  without entropy=    -1847.08039146  energy(sigma->0) =    -1847.08039146
```

It has 2 holes more than the nominal charges would give. It started from the neutral state's atoms. In 22 steps F fell by 0.32 eV, E0 ended at −1847.0804 eV, and the largest force ended at 0.027 eV/Å. The cell's moment was held at 2.00 μB. The relaxation and the second sampling of k took 96 min of wall time on 16 CPU cores.

Its atoms are Si 1 to 24, Ti 25 to 31, Ga 32, Se 33 to 104 and Pb 105 to 112. These are the relaxed atoms nearest to the defect, and any others that moved far or hold much spin, with the moments that VASP found in their spheres.

| Atom | From the defect (Å) | Offset x, y, z (Å) | Moved (Å) | Moment (μB) |
|---|---|---|---|---|
| Ga32 (the defect's) | 0.00 | 0.00 0.00 0.00 | 0.53 | −0.01 |
| Se33 | 2.35 | 1.52 −0.26 1.78 | 0.53 | 0.28 |
| Se41 | 2.42 | 1.27 −0.07 −2.06 | 0.31 | 0.01 |
| Se83 | 2.47 | −1.60 −1.84 −0.37 | 0.18 | 0.00 |
| Se79 | 2.48 | −1.84 1.64 −0.26 | 0.27 | 0.01 |
| Si17 | 3.06 | −2.66 −0.14 −1.51 | 0.06 | 0.00 |
| Se73 | 3.42 | −1.31 0.07 3.15 | 0.27 | 0.11 |
| Si5 | 3.83 | 3.50 −0.12 −1.54 | 0.09 | 0.00 |
| Pb106 | 3.83 | 0.36 −3.08 −2.26 | 0.16 | 0.00 |
| Ti25 | 3.94 | 2.79 2.00 1.93 | 0.47 | −0.04 |
| Se34 | 3.97 | 1.45 3.58 0.91 | 1.17 | 0.01 |
| Ti29 | 4.14 | −3.28 1.41 2.09 | 0.22 | 0.01 |
| Se80 | 4.17 | −1.97 0.23 −3.67 | 0.06 | 0.00 |
| Se43 | 4.54 | 4.18 1.72 −0.37 | 0.11 | 0.02 |
| Se49 | 4.74 | −0.25 3.93 −2.64 | 0.50 | 0.14 |
| Pb108 | 5.13 | 2.52 4.10 −1.79 | 0.67 | 0.00 |
| Se65 | 5.97 | −0.57 5.94 −0.10 | 0.47 | 0.26 |
| Si23 | 7.49 | −1.99 −7.08 −1.45 | 0.32 | 0.00 |
| Se59 | 7.65 | 2.56 7.04 −1.57 | 0.35 | 0.01 |
| Se95 | 8.43 | −4.24 −7.08 −1.76 | 0.34 | 0.00 |

VASP's levels round the last filled one were these, in eV.

```
 spin component 1
 k-point     1 :       0.2300    0.2700   -0.2500
  band No.  band energies     occupation
    357       2.2134      1.00000
    358       2.2394      1.00000
    359       2.2688      1.00000
    360       2.2895      1.00000
    361       2.3755      1.00000
    362       2.5619      1.00000
    363       3.3617      0.00000
    364       3.4023      0.00000
    365       3.4762      0.00000
    366       3.5570      0.00000
    367       3.6286      0.00000
    368       3.7038      0.00000
 spin component 2
 k-point     1 :       0.2300    0.2700   -0.2500
  band No.  band energies     occupation
    355       2.1939      1.00000
    356       2.2134      1.00000
    357       2.2523      1.00000
    358       2.2844      1.00000
    359       2.3157      1.00000
    360       2.3534      1.00000
    361       2.6999      0.00000
    362       2.9920      0.00000
    363       3.3901      0.00000
    364       3.4318      0.00000
    365       3.4924      0.00000
    366       3.6088      0.00000
```

The mean potential at the atoms differs from the perfect cell's so that +0.018 eV is added to each, and the perfect cell's highest filled level, 2.401 eV, is taken away. The shares are from VASP's projections on the atoms.

| Spin | Band | Level (eV) | Filling | Atoms spanned | Largest shares |
|---|---|---|---|---|---|
| up | 362 | 0.18 | 1.00 | 12.5 | Se65 21%, Se49 11%, Se87 11% |
| up | 363 | 0.98 | 0.00 | 5 | Ti30 29%, Ti31 29%, Ti29 14% |
| down | 360 | −0.03 | 1.00 | 8.8 | Se63 30%, Se46 10%, Ti25 7% |
| down | 361 | 0.32 | 0.00 | 7.5 | Se33 32%, Se73 13%, Se46 6% |
| down | 362 | 0.61 | 0.00 | 8.2 | Se65 26%, Se49 15%, Ti30 12% |

VASP's potentials at the atoms were these, in eV.

```
       1 -90.4108       2 -90.3695       3 -90.2308       4 -90.2533       5 -90.4897
       6 -90.4190       7 -90.3326       8 -90.4043       9 -90.1827      10 -90.3570
      11 -90.5236      12 -90.4406      13 -90.3765      14 -90.3134      15 -90.2500
      16 -90.2486      17 -90.5144      18 -90.3311      19 -90.3265      20 -90.3978
      21 -90.2385      22 -90.2933      23 -90.3358      24 -90.3959      25 -59.5601
      26 -59.9465      27 -59.8976      28 -60.0204      29 -59.9418      30 -59.9247
      31 -59.9909      32 -72.3714      33 -59.6196      34 -58.8020      35 -59.4832
      36 -59.4386      37 -59.4971      38 -59.3391      39 -59.4054      40 -59.6772
      41 -59.5990      42 -59.4222      43 -59.5383      44 -59.4934      45 -58.7318
      46 -59.3479      47 -59.4928      48 -59.6104      49 -59.1743      50 -59.2830
      51 -59.2734      52 -59.2465      53 -59.3727      54 -59.4296      55 -59.6126
      56 -59.2597      57 -59.3938      58 -59.5100      59 -59.5870      60 -59.4500
      61 -59.6015      62 -59.5045      63 -58.8149      64 -59.4296      65 -59.8009
      66 -59.6274      67 -58.8276      68 -59.4320      69 -59.2634      70 -59.3698
      71 -59.3597      72 -59.3668      73 -59.6067      74 -59.3584      75 -59.3789
      76 -59.5900      77 -59.4581      78 -59.4732      79 -59.7555      80 -59.5244
      81 -58.8275      82 -59.3839      83 -59.5710      84 -59.5588      85 -58.9713
      86 -59.3013      87 -59.5291      88 -59.2985      89 -59.3962      90 -59.3896
      91 -59.4966      92 -59.2723      93 -59.3721      94 -59.5589      95 -59.4077
      96 -59.4563      97 -59.6420      98 -59.5287      99 -58.8779     100 -59.4192
     101 -59.4270     102 -59.6576     103 -58.8129     104 -59.3870     105-100.5705
     106-100.5960     107-100.5034     108-100.4874     109-100.5538     110-100.6351
     111-100.4828     112-100.5768
```

The point-charge model gives +0.100 eV for the images. Beyond 6.14 Å the 77 far atoms' potentials differ from the model's by +0.044 V, with a scatter of 0.057 V. So E_corr = 0.100 − (+1)(0.044) = +0.056 eV.

E_defect − E_perfect = −1847.0804 − (−1848.8366) = 1.756 eV.

With the second sampling of k the same atoms gave this.

```
   1 F= -.18471994E+04 E0= -.18471994E+04  d E =-.679855E-21  mag=     1.9999
```

There the difference is −1847.1994 − (−1848.9131) = 1.714 eV. The error bar is √(0.042² + 0.057² + 0.003²), which is rounded to 0.07 eV.

Against the pure elements, with E_F = 0, E_f = 1.756 + (0.056) + (−12.697) − (−11.032) + (+1)(2.317) = 2.46 ± 0.07 eV. It becomes 2.46 + (−3.85) − (−1.82) = 0.43 eV when Se-rich and 2.46 + (−2.35) − (−0.69) = 0.81 eV when Se-poor. The first start shown for this charge has a formation energy lower by 0.393 eV, and that one counts.

##### Charge 0

VASP printed this energy after each step of the relaxation, in eV, and then these last iterations.

```
   1 F= -.18441381E+04 E0= -.18441381E+04  d E =-.878022E-04  mag=     1.0003
   1 F= -.18442410E+04 E0= -.18442410E+04  d E =-.184424E+04  mag=     1.0000
   2 F= -.18443406E+04 E0= -.18443405E+04  d E =-.184434E+04  mag=     1.0000
   3 F= -.18443404E+04 E0= -.18443404E+04  d E =-.184434E+04  mag=     1.0004
   4 F= -.18443770E+04 E0= -.18443770E+04  d E =-.184438E+04  mag=     0.9999
   5 F= -.18443747E+04 E0= -.18443747E+04  d E =-.184437E+04  mag=     0.9996
   6 F= -.18443878E+04 E0= -.18443878E+04  d E =-.184439E+04  mag=     1.0000
   7 F= -.18443883E+04 E0= -.18443883E+04  d E =-.184439E+04  mag=     0.9999
   8 F= -.18443915E+04 E0= -.18443915E+04  d E =-.184439E+04  mag=     0.9997
   1 F= -.18443919E+04 E0= -.18443919E+04  d E =-.894945E-05  mag=     0.9998

       N       E                     dE             d eps       ncg     rms          rms(c)
...
DAV:   4    -0.184440471417E+04    0.40377E-01   -0.51949E-01  2072   0.150E+00    0.104E+00
DAV:   5    -0.184439539565E+04    0.93185E-02   -0.17380E-01  1976   0.827E-01    0.575E-01
DAV:   6    -0.184439447674E+04    0.91892E-03   -0.54268E-02  2024   0.528E-01    0.441E-01
DAV:   7    -0.184439245823E+04    0.20185E-02   -0.13622E-02  1784   0.238E-01    0.222E-01
DAV:   8    -0.184439206600E+04    0.39224E-03   -0.28142E-03  1784   0.117E-01    0.119E-01
DAV:   9    -0.184439193964E+04    0.12636E-03   -0.17624E-03  1480   0.925E-02
   1 F= -.18443919E+04 E0= -.18443919E+04  d E =-.894945E-05  mag=     0.9998

  free  energy   TOTEN  =     -1844.39193964 eV
  energy  without entropy=    -1844.39193069  energy(sigma->0) =    -1844.39193516
```

It has 1 hole more than the nominal charges would give. It started from PET-MAD's structure, with the bonds round one or two ions bent to hold the extra charge, slightly shaken. In 10 steps F fell by 0.25 eV, E0 ended at −1844.3919 eV, and the largest force ended at 0.041 eV/Å. The cell's moment is 1.00 μB. The relaxation and the second sampling of k took 56 min of wall time on 16 CPU cores.

Its atoms are Si 1 to 24, Ti 25 to 31, Ga 32, Se 33 to 104 and Pb 105 to 112. These are the relaxed atoms nearest to the defect, and any others that moved far or hold much spin, with the moments that VASP found in their spheres.

| Atom | From the defect (Å) | Offset x, y, z (Å) | Moved (Å) | Moment (μB) |
|---|---|---|---|---|
| Ga32 (the defect's) | 0.00 | 0.00 0.00 0.00 | 0.53 | 0.00 |
| Se33 | 2.36 | 1.60 −0.43 1.68 | 0.30 | 0.16 |
| Se41 | 2.44 | 1.23 −0.04 −2.11 | 0.27 | 0.01 |
| Se83 | 2.49 | −1.64 −1.82 −0.43 | 0.24 | 0.01 |
| Se79 | 2.50 | −1.84 1.66 −0.31 | 0.28 | 0.01 |
| Si17 | 3.10 | −2.68 −0.10 −1.57 | 0.06 | 0.00 |
| Se73 | 3.41 | −1.43 0.14 3.09 | 0.27 | 0.05 |
| Se34 | 3.49 | 1.17 3.19 0.80 | 0.63 | 0.03 |
| Ti25 | 3.76 | 2.70 1.84 1.87 | 0.24 | −0.03 |
| Si5 | 3.81 | 3.46 −0.01 −1.60 | 0.03 | 0.00 |
| Pb106 | 3.82 | 0.37 −3.03 −2.30 | 0.14 | 0.00 |
| Ti29 | 4.18 | −3.33 1.50 2.02 | 0.16 | 0.01 |
| Se80 | 4.21 | −1.96 0.25 −3.72 | 0.03 | 0.00 |
| Se64 | 4.52 | −0.87 −3.45 2.79 | 0.02 | 0.01 |

VASP's levels round the last filled one were these, in eV.

```
 spin component 1
 k-point     1 :       0.2300    0.2700   -0.2500
  band No.  band energies     occupation
    357       2.2003      1.00000
    358       2.2246      1.00000
    359       2.2596      1.00000
    360       2.2852      1.00000
    361       2.3705      1.00000
    362       2.4076      0.99992
    363       3.3786      0.00000
    364       3.4120      0.00000
    365       3.4494      0.00000
    366       3.6067      0.00000
    367       3.6446      0.00000
    368       3.7389      0.00000
 spin component 2
 k-point     1 :       0.2300    0.2700   -0.2500
  band No.  band energies     occupation
    356       2.2029      1.00000
    357       2.2224      1.00000
    358       2.2592      1.00000
    359       2.2913      1.00000
    360       2.3388      1.00000
    361       2.3909      1.00000
    362       2.5145      0.00008
    363       3.3815      0.00000
    364       3.4153      0.00000
    365       3.4527      0.00000
    366       3.6085      0.00000
    367       3.6470      0.00000
```

The mean potential at the atoms differs from the perfect cell's so that +0.006 eV is added to each, and the perfect cell's highest filled level, 2.401 eV, is taken away. The shares are from VASP's projections on the atoms.

| Spin | Band | Level (eV) | Filling | Atoms spanned | Largest shares |
|---|---|---|---|---|---|
| up | 362 | 0.01 | 1.00 | 48.1 | Se34 5%, Se33 4%, Se65 3% |
| up | 363 | 0.98 | 0.00 | 6.1 | Ti30 24%, Ti31 23%, Ti29 17% |
| down | 361 | 0.00 | 1.00 | 25 | Se34 12%, Se59 7%, Ti25 5% |
| down | 362 | 0.12 | 0.00 | 19.2 | Se33 18%, Se73 6%, Se46 4% |

E_defect − E_perfect = −1844.3919 − (−1848.8366) = 4.445 eV.

With the second sampling of k the same atoms gave this.

```
   1 F= -.18444701E+04 E0= -.18444694E+04  d E =-.138277E-02  mag=     1.0000
```

There the difference is −1844.4694 − (−1848.9131) = 4.444 eV. The error bar is √(0.001² + 0.002²), which is rounded to 0.01 eV.

Against the pure elements, with E_F = 0, E_f = 4.445 + (−12.697) − (−11.032) = 2.78 ± 0.01 eV. It becomes 2.78 + (−3.85) − (−1.82) = 0.75 eV when Se-rich and 2.78 + (−2.35) − (−0.69) = 1.12 eV when Se-poor.

##### Charge −1

VASP printed this energy after each step of the relaxation, in eV, and then these last iterations.

```
   1 F= -.18414341E+04 E0= -.18414341E+04  d E =-.283259E-12
   1 F= -.18414946E+04 E0= -.18414946E+04  d E =-.184149E+04
   2 F= -.18416875E+04 E0= -.18416875E+04  d E =-.184169E+04
   3 F= -.18417343E+04 E0= -.18417343E+04  d E =-.184173E+04
   4 F= -.18417974E+04 E0= -.18417974E+04  d E =-.184180E+04
   5 F= -.18418189E+04 E0= -.18418189E+04  d E =-.184182E+04
   6 F= -.18418374E+04 E0= -.18418374E+04  d E =-.184184E+04
   7 F= -.18418443E+04 E0= -.18418443E+04  d E =-.184184E+04
   8 F= -.18418536E+04 E0= -.18418536E+04  d E =-.184185E+04
   9 F= -.18418624E+04 E0= -.18418624E+04  d E =-.184186E+04
  10 F= -.18418757E+04 E0= -.18418757E+04  d E =-.184188E+04
  11 F= -.18418791E+04 E0= -.18418791E+04  d E =-.184188E+04
  12 F= -.18418961E+04 E0= -.18418961E+04  d E =-.184190E+04
  13 F= -.18418987E+04 E0= -.18418987E+04  d E =-.184190E+04
  14 F= -.18419037E+04 E0= -.18419037E+04  d E =-.184190E+04
  15 F= -.18419055E+04 E0= -.18419055E+04  d E =-.184191E+04
  16 F= -.18419070E+04 E0= -.18419070E+04  d E =-.184191E+04
  17 F= -.18419080E+04 E0= -.18419080E+04  d E =-.184191E+04
  18 F= -.18419087E+04 E0= -.18419087E+04  d E =-.184191E+04
   1 F= -.18419087E+04 E0= -.18419087E+04  d E =-.403545E-30

       N       E                     dE             d eps       ncg     rms          rms(c)
...
DAV:   3    -0.184192191100E+04    0.51582E-01   -0.26601E-01   984   0.126E+00    0.953E-01
DAV:   4    -0.184191106698E+04    0.10844E-01   -0.18285E-01  1056   0.901E-01    0.629E-01
DAV:   5    -0.184190978168E+04    0.12853E-02   -0.67917E-02   952   0.527E-01    0.353E-01
DAV:   6    -0.184190930632E+04    0.47536E-03   -0.15908E-02   944   0.277E-01    0.266E-01
DAV:   7    -0.184190875404E+04    0.55228E-03   -0.40944E-03   872   0.135E-01    0.143E-01
DAV:   8    -0.184190869035E+04    0.63689E-04   -0.89135E-04   544   0.679E-02
   1 F= -.18419087E+04 E0= -.18419087E+04  d E =-.403545E-30

  free  energy   TOTEN  =     -1841.90869035 eV
  energy  without entropy=    -1841.90869035  energy(sigma->0) =    -1841.90869035
```

At this charge every ion could keep its nominal one. It started from the perfect crystal's positions, slightly shaken. In 20 steps F fell by 0.47 eV, E0 ended at −1841.9087 eV, and the largest force ended at 0.031 eV/Å. Its electrons are even in number, and this run had no unpaired spins. The relaxation and the second sampling of k took 73 min of wall time on 16 CPU cores.

Its atoms are Si 1 to 24, Ti 25 to 31, Ga 32, Se 33 to 104 and Pb 105 to 112. These are the relaxed atoms nearest to the defect, and any others that moved far.

| Atom | From the defect (Å) | Offset x, y, z (Å) | Moved (Å) |
|---|---|---|---|
| Ga32 (the defect's) | 0.00 | 0.00 0.00 0.00 | 0.53 |
| Se33 | 2.34 | 1.62 −0.48 1.63 | 0.20 |
| Se41 | 2.45 | 1.22 −0.04 −2.12 | 0.27 |
| Se79 | 2.50 | −1.84 1.66 −0.31 | 0.34 |
| Se83 | 2.51 | −1.66 −1.82 −0.46 | 0.26 |
| Si17 | 3.11 | −2.68 −0.08 −1.58 | 0.09 |
| Se34 | 3.45 | 1.10 3.17 0.78 | 0.57 |
| Se73 | 3.46 | −1.51 0.18 3.11 | 0.31 |
| Ti25 | 3.65 | 2.62 1.78 1.82 | 0.17 |
| Pb106 | 3.81 | 0.34 −3.01 −2.31 | 0.15 |
| Si5 | 3.81 | 3.45 −0.01 −1.62 | 0.06 |
| Ti29 | 4.20 | −3.36 1.52 2.00 | 0.18 |
| Se80 | 4.24 | −1.97 0.27 −3.74 | 0.06 |
| Se64 | 4.50 | −0.94 −3.42 2.78 | 0.04 |

VASP's levels round the last filled one were these, in eV.

```
 k-point     1 :       0.2300    0.2700   -0.2500
  band No.  band energies     occupation
    357       2.2087      2.00000
    358       2.2447      2.00000
    359       2.2797      2.00000
    360       2.3160      2.00000
    361       2.4005      2.00000
    362       2.4684      2.00000
    363       3.3903      0.00000
    364       3.4411      0.00000
    365       3.4689      0.00000
    366       3.6221      0.00000
    367       3.6871      0.00000
    368       3.7655      0.00000
```

The mean potential at the atoms differs from the perfect cell's so that −0.006 eV is added to each, and the perfect cell's highest filled level, 2.401 eV, is taken away. The shares are from VASP's projections on the atoms.

| Band | Level (eV) | Filling | Atoms spanned | Largest shares |
|---|---|---|---|---|
| 362 | 0.06 | 1.00 | 29.7 | Se33 10%, Se34 8%, Se43 5% |
| 363 | 0.98 | 0.00 | 4.4 | Ti31 33%, Ti30 32%, Ti26 7% |

VASP's potentials at the atoms were these, in eV.

```
       1 -90.4308       2 -90.4199       3 -90.2659       4 -90.3017       5 -90.4251
       6 -90.3314       7 -90.4038       8 -90.4381       9 -90.2635      10 -90.3092
      11 -90.4681      12 -90.4375      13 -90.4474      14 -90.4060      15 -90.2477
      16 -90.3012      17 -90.4857      18 -90.3429      19 -90.4271      20 -90.4453
      21 -90.3241      22 -90.3087      23 -90.3711      24 -90.4448      25 -59.3976
      26 -59.8694      27 -59.8955      28 -59.9501      29 -59.8589      30 -59.8811
      31 -59.9517      32 -72.2855      33 -58.9378      34 -58.6917      35 -59.2527
      36 -59.4639      37 -59.4518      38 -59.3769      39 -59.4581      40 -59.5957
      41 -59.4983      42 -59.4683      43 -59.3451      44 -59.4873      45 -58.8171
      46 -59.2444      47 -59.4389      48 -59.6566      49 -58.8289      50 -59.3636
      51 -59.2891      52 -59.1881      53 -59.3967      54 -59.4774      55 -59.4995
      56 -59.3613      57 -59.4484      58 -59.5862      59 -59.3435      60 -59.5024
      61 -59.5596      62 -59.5113      63 -58.7481      64 -59.4291      65 -59.2959
      66 -59.5788      67 -58.8666      68 -59.4138      69 -59.1678      70 -59.2520
      71 -59.2978      72 -59.4584      73 -59.3039      74 -59.3974      75 -59.4729
      76 -59.6243      77 -59.4193      78 -59.4426      79 -59.6840      80 -59.5436
      81 -58.8852      82 -59.3443      83 -59.5189      84 -59.6169      85 -58.8529
      86 -59.3658      87 -59.3174      88 -59.2553      89 -59.4052      90 -59.4808
      91 -59.4773      92 -59.3662      93 -59.4702      94 -59.6421      95 -59.3905
      96 -59.5308      97 -59.6237      98 -59.5276      99 -58.8227     100 -59.4717
     101 -59.3932     102 -59.6436     103 -58.8414     104 -59.4189     105-100.4419
     106-100.6157     107-100.5824     108-100.3677     109-100.5225     110-100.6004
     111-100.4994     112-100.5610
```

The point-charge model gives +0.100 eV for the images. Beyond 6.14 Å the 76 far atoms' potentials differ from the model's by −0.023 V, with a scatter of 0.042 V. So E_corr = 0.100 − (−1)(−0.023) = +0.077 eV.

E_defect − E_perfect = −1841.9087 − (−1848.8366) = 6.928 eV.

With the second sampling of k the same atoms gave this.

```
   1 F= -.18419811E+04 E0= -.18419811E+04  d E =-.715949E-32
```

There the difference is −1841.9811 − (−1848.9131) = 6.932 eV. The error bar is √(0.004² + 0.042² + 0.001²), which is rounded to 0.04 eV.

Against the pure elements, with E_F = 0, E_f = 6.928 + (0.077) + (−12.697) − (−11.032) + (−1)(2.317) = 3.02 ± 0.04 eV. It becomes 3.02 + (−3.85) − (−1.82) = 0.99 eV when Se-rich and 3.02 + (−2.35) − (−0.69) = 1.37 eV when Se-poor.

##### Its transition levels

Its lowest states cross where E_F = (3.02 − (2.07))/2 = 0.48 eV, from +1 to −1.

#### The Br-on-Se substitute, on site Se13

##### Charge +1

VASP printed this energy after each step of the relaxation, in eV, and then these last iterations.

```
   1 F= -.18508615E+04 E0= -.18508615E+04  d E =-.688495E-26
   1 F= -.18512366E+04 E0= -.18512366E+04  d E =-.185124E+04
   2 F= -.18512028E+04 E0= -.18512028E+04  d E =-.185120E+04
   3 F= -.18513064E+04 E0= -.18513064E+04  d E =-.185131E+04
   4 F= -.18513413E+04 E0= -.18513413E+04  d E =-.185134E+04
   5 F= -.18513627E+04 E0= -.18513627E+04  d E =-.185136E+04
   6 F= -.18513787E+04 E0= -.18513787E+04  d E =-.185138E+04
   7 F= -.18513949E+04 E0= -.18513949E+04  d E =-.185139E+04
   8 F= -.18513785E+04 E0= -.18513785E+04  d E =-.185138E+04
   9 F= -.18514078E+04 E0= -.18514078E+04  d E =-.185141E+04
  10 F= -.18514091E+04 E0= -.18514091E+04  d E =-.185141E+04
  11 F= -.18514188E+04 E0= -.18514188E+04  d E =-.185142E+04
  12 F= -.18514185E+04 E0= -.18514185E+04  d E =-.185142E+04
  13 F= -.18514258E+04 E0= -.18514258E+04  d E =-.185143E+04
  14 F= -.18514312E+04 E0= -.18514312E+04  d E =-.185143E+04
  15 F= -.18514369E+04 E0= -.18514369E+04  d E =-.185144E+04
  16 F= -.18514133E+04 E0= -.18514133E+04  d E =-.185141E+04
  17 F= -.18514384E+04 E0= -.18514384E+04  d E =-.185144E+04
  18 F= -.18514412E+04 E0= -.18514412E+04  d E =-.185144E+04
  19 F= -.18514430E+04 E0= -.18514430E+04  d E =-.185144E+04
  20 F= -.18514429E+04 E0= -.18514429E+04  d E =-.185144E+04
   1 F= -.18514429E+04 E0= -.18514429E+04  d E =-.264104E-11

       N       E                     dE             d eps       ncg     rms          rms(c)
...
DAV:   3    -0.185144983071E+04    0.72667E-01   -0.43195E-01   960   0.142E+00    0.115E+00
DAV:   4    -0.185144872583E+04    0.11049E-02   -0.27276E-01  1008   0.101E+00    0.887E-01
DAV:   5    -0.185144389301E+04    0.48328E-02   -0.10281E-01   936   0.656E-01    0.440E-01
DAV:   6    -0.185144342284E+04    0.47017E-03   -0.22257E-02   924   0.305E-01    0.297E-01
DAV:   7    -0.185144302519E+04    0.39765E-03   -0.96779E-03   904   0.189E-01    0.154E-01
DAV:   8    -0.185144289206E+04    0.13313E-03   -0.17764E-03   732   0.916E-02
   1 F= -.18514429E+04 E0= -.18514429E+04  d E =-.264104E-11

  free  energy   TOTEN  =     -1851.44289206 eV
  energy  without entropy=    -1851.44289206  energy(sigma->0) =    -1851.44289206
```

At this charge every ion could keep its nominal one. It started from the perfect crystal's positions, slightly shaken. In 22 steps F fell by 0.58 eV, E0 ended at −1851.4429 eV, and the largest force ended at 0.025 eV/Å. Its electrons are even in number, and this run had no unpaired spins. The relaxation and the second sampling of k took 67 min of wall time on 16 CPU cores.

Its atoms are Si 1 to 24, Ti 25 to 32, Se 33 to 103, Br 104 and Pb 105 to 112. These are the relaxed atoms nearest to the defect, and any others that moved far.

| Atom | From the defect (Å) | Offset x, y, z (Å) | Moved (Å) |
|---|---|---|---|
| Br104 (the defect's) | 0.00 | 0.00 0.00 0.00 | 0.24 |
| Si9 | 2.26 | 0.64 −1.85 1.13 | 0.11 |
| Se57 | 3.39 | 2.81 −1.19 1.47 | 0.07 |
| Pb111 | 3.55 | −3.20 −0.13 −1.54 | 1.08 |
| Se59 | 3.74 | 0.05 −3.74 0.03 | 0.06 |
| Se72 | 3.75 | −0.77 1.75 −3.23 | 0.08 |
| Se77 | 3.76 | −0.88 3.65 −0.09 | 0.03 |
| Se63 | 3.80 | −0.27 −1.83 −3.31 | 0.05 |
| Se55 | 3.81 | −0.23 −2.02 3.22 | 0.06 |
| Se93 | 3.85 | −3.31 −1.20 1.55 | 0.06 |
| Se39 | 4.06 | 2.45 2.68 1.81 | 0.04 |
| Se85 | 4.08 | −0.54 1.85 3.60 | 0.04 |
| Si12 | 4.12 | 0.82 −3.43 −2.14 | 0.05 |
| Pb107 | 4.31 | 3.94 −0.51 −1.69 | 0.19 |
| Se88 | 4.77 | −3.14 −3.01 −1.95 | 0.41 |

VASP's levels round the last filled one were these, in eV.

```
 k-point     1 :       0.2300    0.2700   -0.2500
  band No.  band energies     occupation
    355       2.2193      2.00000
    356       2.2723      2.00000
    357       2.3038      2.00000
    358       2.3136      2.00000
    359       2.3223      2.00000
    360       2.4448      2.00000
    361       3.3685      0.00000
    362       3.4108      0.00000
    363       3.4599      0.00000
    364       3.5210      0.00000
    365       3.5912      0.00000
    366       3.6355      0.00000
```

The mean potential at the atoms differs from the perfect cell's so that 0.000 eV is added to each, and the perfect cell's highest filled level, 2.401 eV, is taken away. The shares are from VASP's projections on the atoms.

| Band | Level (eV) | Filling | Atoms spanned | Largest shares |
|---|---|---|---|---|
| 360 | 0.04 | 1.00 | 41.8 | Se63 6%, Se51 5%, Se86 4% |
| 361 | 0.97 | 0.00 | 4.1 | Ti30 36%, Ti29 32%, Ti25 7% |

VASP's potentials at the atoms were these, in eV.

```
       1 -90.3510       2 -90.3024       3 -90.2421       4 -90.1838       5 -90.3631
       6 -90.4145       7 -90.4566       8 -90.3766       9 -90.7845      10 -90.2242
      11 -90.3747      12 -90.3417      13 -90.3494      14 -90.3065      15 -90.2540
      16 -90.1803      17 -90.3782      18 -90.4499      19 -90.4626      20 -90.3836
      21 -90.4615      22 -90.2179      23 -90.3926      24 -90.4504      25 -59.9397
      26 -59.8780      27 -59.8558      28 -59.8744      29 -59.9740      30 -59.9916
      31 -59.7770      32 -59.9360      33 -59.2341      34 -59.2926      35 -59.3720
      36 -59.3423      37 -59.6466      38 -59.3206      39 -59.3744      40 -59.5806
      41 -59.3804      42 -59.4807      43 -59.4656      44 -59.4090      45 -59.3454
      46 -59.3914      47 -59.5293      48 -58.7682      49 -59.2483      50 -59.2939
      51 -59.1875      52 -59.4079      53 -59.4373      54 -59.4274      55 -59.5390
      56 -59.4388      57 -59.7679      58 -59.3290      59 -59.5707      60 -59.5893
      61 -59.4413      62 -58.7982      63 -59.1371      64 -59.3067      65 -59.5542
      66 -58.7425      67 -59.3281      68 -59.3292      69 -59.3427      70 -59.4096
      71 -59.3431      72 -59.5409      73 -59.3269      74 -59.3854      75 -59.5742
      76 -59.3889      77 -59.4760      78 -59.4940      79 -59.4184      80 -59.4097
      81 -59.4020      82 -59.3803      83 -59.5148      84 -58.7710      85 -59.2517
      86 -59.2212      87 -59.1405      88 -59.6037      89 -59.4413      90 -59.4641
      91 -59.4526      92 -59.4493      93 -59.6962      94 -59.3422      95 -59.6055
      96 -59.5183      97 -59.4299      98 -58.8269      99 -59.5456     100 -59.2769
     101 -59.5584     102 -58.7349     103 -59.3334     104 -68.0191     105-100.4869
     106-100.4969     107-100.7315     108-100.4582     109-100.5125     110-100.4957
     111-100.9836     112-100.4435
```

The point-charge model gives +0.100 eV for the images. Beyond 6.14 Å the 77 far atoms' potentials differ from the model's by +0.005 V, with a scatter of 0.037 V. So E_corr = 0.100 − (+1)(0.005) = +0.096 eV.

E_defect − E_perfect = −1851.4429 − (−1848.8366) = −2.606 eV.

With the second sampling of k the same atoms gave this.

```
   1 F= -.18515102E+04 E0= -.18515102E+04  d E =-.605588E-11
```

There the difference is −1851.5102 − (−1848.9131) = −2.597 eV. The error bar is √(0.009² + 0.037² + 0.001²), which is rounded to 0.04 eV.

Against the pure elements, with E_F = 0, E_f = −2.606 + (0.096) + (−14.157) − (−13.062) + (+1)(2.317) = −1.29 ± 0.04 eV. It becomes −1.29 + (0.06) − (−0.92) = −0.31 eV when Se-rich and −1.29 + (−0.69) − (−1.30) = −0.68 eV when Se-poor.

##### Charge 0

VASP printed this energy after each step of the relaxation, in eV, and then these last iterations.

```
   1 F= -.18475890E+04 E0= -.18475886E+04  d E =-.783498E-03  mag=     0.9979
   1 F= -.18477922E+04 E0= -.18477922E+04  d E =-.184779E+04  mag=     0.9935
   2 F= -.18480258E+04 E0= -.18480258E+04  d E =-.184803E+04  mag=     1.0045
   3 F= -.18480166E+04 E0= -.18480166E+04  d E =-.184802E+04  mag=     1.0020
   4 F= -.18480751E+04 E0= -.18480751E+04  d E =-.184808E+04  mag=     1.0005
   5 F= -.18480788E+04 E0= -.18480788E+04  d E =-.184808E+04  mag=     1.0004
   6 F= -.18481083E+04 E0= -.18481083E+04  d E =-.184811E+04  mag=     0.9975
   7 F= -.18481164E+04 E0= -.18481164E+04  d E =-.184812E+04  mag=     0.9977
   8 F= -.18481394E+04 E0= -.18481394E+04  d E =-.184814E+04  mag=     0.9982
   9 F= -.18481505E+04 E0= -.18481505E+04  d E =-.184815E+04  mag=     0.9994
  10 F= -.18481610E+04 E0= -.18481610E+04  d E =-.184816E+04  mag=     0.9978
  11 F= -.18481666E+04 E0= -.18481666E+04  d E =-.184817E+04  mag=     0.9967
  12 F= -.18481742E+04 E0= -.18481742E+04  d E =-.184817E+04  mag=     1.0008
  13 F= -.18481782E+04 E0= -.18481782E+04  d E =-.184818E+04  mag=     1.0002
  14 F= -.18481848E+04 E0= -.18481848E+04  d E =-.184818E+04  mag=     1.0004
  15 F= -.18481874E+04 E0= -.18481874E+04  d E =-.184819E+04  mag=     1.0000
  16 F= -.18481901E+04 E0= -.18481901E+04  d E =-.184819E+04  mag=     0.9996
  17 F= -.18481905E+04 E0= -.18481905E+04  d E =-.184819E+04  mag=     0.9996
  18 F= -.18481890E+04 E0= -.18481890E+04  d E =-.184819E+04  mag=     1.0004
  19 F= -.18481921E+04 E0= -.18481921E+04  d E =-.184819E+04  mag=     1.0002
  20 F= -.18481873E+04 E0= -.18481873E+04  d E =-.184819E+04  mag=     1.0001
  21 F= -.18481915E+04 E0= -.18481915E+04  d E =-.184819E+04  mag=     0.9998
  22 F= -.18481693E+04 E0= -.18481693E+04  d E =-.184817E+04  mag=     0.9996
   1 F= -.18481915E+04 E0= -.18481915E+04  d E =-.217287E-24  mag=     0.9971

       N       E                     dE             d eps       ncg     rms          rms(c)
...
DAV:  10    -0.184819175160E+04    0.85264E-02   -0.15832E-01  1984   0.788E-01    0.625E-01
DAV:  11    -0.184819105567E+04    0.69593E-03   -0.34881E-02  1856   0.375E-01    0.439E-01
DAV:  12    -0.184819089687E+04    0.15880E-03   -0.12119E-02  1904   0.213E-01    0.284E-01
DAV:  13    -0.184819145879E+04   -0.56192E-03   -0.75299E-03  1824   0.161E-01    0.159E-01
DAV:  14    -0.184819146292E+04   -0.41337E-05   -0.24963E-03  1616   0.102E-01    0.787E-02
DAV:  15    -0.184819146007E+04    0.28568E-05   -0.51664E-04   968   0.533E-02
   1 F= -.18481915E+04 E0= -.18481915E+04  d E =-.217287E-24  mag=     0.9971

  free  energy   TOTEN  =     -1848.19146007 eV
  energy  without entropy=    -1848.19146007  energy(sigma->0) =    -1848.19146007
```

It has 1 electron more than the nominal charges would give. It started from PET-MAD's structure, with the bonds round one or two ions bent to hold the extra charge, slightly shaken. In 24 steps F fell by 0.60 eV, E0 ended at −1848.1915 eV, and the largest force ended at 0.045 eV/Å. The cell's moment is 1.00 μB. The relaxation and the second sampling of k took 58 min of wall time on 16 CPU cores.

Its atoms are Si 1 to 24, Ti 25 to 32, Se 33 to 103, Br 104 and Pb 105 to 112. These are the relaxed atoms nearest to the defect, and any others that moved far or hold much spin, with the moments that VASP found in their spheres.

| Atom | From the defect (Å) | Offset x, y, z (Å) | Moved (Å) | Moment (μB) |
|---|---|---|---|---|
| Br104 (the defect's) | 0.00 | 0.00 0.00 0.00 | 0.25 | 0.00 |
| Si9 | 2.26 | 0.63 −1.85 1.13 | 0.11 | 0.00 |
| Se57 | 3.39 | 2.81 −1.19 1.47 | 0.08 | 0.00 |
| Pb111 | 3.61 | −3.24 0.00 −1.58 | 1.18 | 0.00 |
| Se72 | 3.72 | −0.75 1.74 −3.20 | 0.10 | −0.01 |
| Se59 | 3.74 | 0.05 −3.74 0.04 | 0.07 | 0.00 |
| Se77 | 3.77 | −0.87 3.66 −0.07 | 0.05 | 0.00 |
| Se63 | 3.80 | −0.25 −1.84 −3.31 | 0.05 | 0.00 |
| Se55 | 3.81 | −0.23 −2.02 3.22 | 0.08 | 0.00 |
| Se93 | 3.84 | −3.30 −1.19 1.55 | 0.07 | 0.00 |
| Se39 | 4.07 | 2.47 2.68 1.81 | 0.04 | 0.00 |
| Se85 | 4.09 | −0.51 1.86 3.61 | 0.06 | 0.00 |
| Si12 | 4.13 | 0.82 −3.43 −2.14 | 0.05 | 0.00 |
| Pb107 | 4.30 | 3.90 −0.47 −1.74 | 0.26 | 0.00 |
| Se88 | 4.72 | −3.14 −2.93 −1.97 | 0.50 | 0.00 |
| Ti25 | 6.06 | 0.71 1.98 −5.69 | 0.12 | 0.49 |
| Ti26 | 6.19 | 3.30 3.09 −4.23 | 0.09 | 0.47 |

VASP's levels round the last filled one were these, in eV.

```
 spin component 1
 k-point     1 :       0.2300    0.2700   -0.2500
  band No.  band energies     occupation
    356       2.2763      1.00000
    357       2.2996      1.00000
    358       2.3164      1.00000
    359       2.3410      1.00000
    360       2.4701      1.00000
    361       3.1182      1.00000
    362       3.4162      0.00000
    363       3.4460      0.00000
    364       3.5143      0.00000
    365       3.6340      0.00000
    366       3.6872      0.00000
    367       3.7666      0.00000
 spin component 2
 k-point     1 :       0.2300    0.2700   -0.2500
  band No.  band energies     occupation
    355       2.2288      1.00000
    356       2.2781      1.00000
    357       2.2998      1.00000
    358       2.3158      1.00000
    359       2.3431      1.00000
    360       2.4759      1.00000
    361       3.4295      0.00000
    362       3.4544      0.00000
    363       3.5161      0.00000
    364       3.6389      0.00000
    365       3.7073      0.00000
    366       3.7794      0.00000
```

The mean potential at the atoms differs from the perfect cell's so that −0.019 eV is added to each, and the perfect cell's highest filled level, 2.401 eV, is taken away. The shares are from VASP's projections on the atoms.

| Spin | Band | Level (eV) | Filling | Atoms spanned | Largest shares |
|---|---|---|---|---|---|
| up | 361 | 0.70 | 1.00 | 2.9 | Ti25 42%, Ti26 41%, Se34 3% |
| up | 362 | 1.00 | 0.00 | 4.3 | Ti30 36%, Ti29 31%, Ti27 8% |
| down | 360 | 0.06 | 1.00 | 43.2 | Se34 5%, Se63 4%, Se69 4% |
| down | 361 | 1.01 | 0.00 | 4.7 | Ti30 34%, Ti29 29%, Ti27 9% |

E_defect − E_perfect = −1848.1915 − (−1848.8366) = 0.645 eV.

With the second sampling of k the same atoms gave this.

```
   1 F= -.18482731E+04 E0= -.18482731E+04  d E =-.946797E-25  mag=     1.0000
```

There the difference is −1848.2731 − (−1848.9131) = 0.640 eV. The error bar is √(0.005² + 0.007²), which is rounded to 0.01 eV.

Against the pure elements, with E_F = 0, E_f = 0.645 + (−14.157) − (−13.062) = −0.45 ± 0.01 eV. It becomes −0.45 + (0.06) − (−0.92) = 0.53 eV when Se-rich and −0.45 + (−0.69) − (−1.30) = 0.15 eV when Se-poor.

##### Charge −1, with two parallel spins

VASP printed this energy after each step of the relaxation, in eV, and then these last iterations.

```
   1 F= -.18447924E+04 E0= -.18447892E+04  d E =-.629660E-02  mag=     2.0000
   1 F= -.18448262E+04 E0= -.18448262E+04  d E =-.184483E+04  mag=     2.0000
   2 F= -.18449390E+04 E0= -.18449390E+04  d E =-.184494E+04  mag=     2.0000
   3 F= -.18449356E+04 E0= -.18449356E+04  d E =-.184494E+04  mag=     2.0000
   4 F= -.18449524E+04 E0= -.18449524E+04  d E =-.184495E+04  mag=     2.0000
   5 F= -.18449507E+04 E0= -.18449507E+04  d E =-.184495E+04  mag=     2.0000
   6 F= -.18449560E+04 E0= -.18449560E+04  d E =-.184496E+04  mag=     2.0000
   7 F= -.18449553E+04 E0= -.18449553E+04  d E =-.184496E+04  mag=     2.0000
   8 F= -.18449576E+04 E0= -.18449576E+04  d E =-.184496E+04  mag=     2.0000
   1 F= -.18449579E+04 E0= -.18449579E+04  d E =-.134947E-11  mag=     2.0000

       N       E                     dE             d eps       ncg     rms          rms(c)
...
DAV:   4    -0.184496195833E+04    0.16881E-01   -0.17460E-01  2024   0.793E-01    0.604E-01
DAV:   5    -0.184496008445E+04    0.18739E-02   -0.77473E-02  2032   0.508E-01    0.416E-01
DAV:   6    -0.184495906610E+04    0.10184E-02   -0.31321E-02  1888   0.314E-01    0.248E-01
DAV:   7    -0.184495842076E+04    0.64534E-03   -0.30337E-03  1704   0.111E-01    0.153E-01
DAV:   8    -0.184495810022E+04    0.32054E-03   -0.15334E-03  1384   0.766E-02    0.740E-02
DAV:   9    -0.184495794777E+04    0.15245E-03   -0.10536E-03  1168   0.775E-02
   1 F= -.18449579E+04 E0= -.18449579E+04  d E =-.134947E-11  mag=     2.0000

  free  energy   TOTEN  =     -1844.95794777 eV
  energy  without entropy=    -1844.95794777  energy(sigma->0) =    -1844.95794777
```

It has 2 electrons more than the nominal charges would give. It started from the neutral state's atoms. In 10 steps F fell by 0.17 eV, E0 ended at −1844.9579 eV, and the largest force ended at 0.024 eV/Å. The cell's moment was held at 2.00 μB. The relaxation and the second sampling of k took 49 min of wall time on 16 CPU cores.

Its atoms are Si 1 to 24, Ti 25 to 32, Se 33 to 103, Br 104 and Pb 105 to 112. These are the relaxed atoms nearest to the defect, and any others that moved far or hold much spin, with the moments that VASP found in their spheres.

| Atom | From the defect (Å) | Offset x, y, z (Å) | Moved (Å) | Moment (μB) |
|---|---|---|---|---|
| Br104 (the defect's) | 0.00 | 0.00 0.00 0.00 | 0.25 | 0.00 |
| Si9 | 2.26 | 0.63 −1.84 1.14 | 0.11 | 0.00 |
| Se57 | 3.38 | 2.80 −1.18 1.47 | 0.09 | 0.00 |
| Pb111 | 3.67 | −3.29 0.14 −1.62 | 1.30 | 0.00 |
| Se72 | 3.72 | −0.73 1.75 −3.20 | 0.10 | −0.01 |
| Se59 | 3.74 | 0.06 −3.74 0.04 | 0.07 | 0.00 |
| Se77 | 3.77 | −0.87 3.67 −0.08 | 0.04 | 0.00 |
| Se63 | 3.79 | −0.24 −1.83 −3.31 | 0.05 | 0.00 |
| Se55 | 3.81 | −0.25 −2.01 3.22 | 0.09 | 0.00 |
| Se93 | 3.84 | −3.31 −1.18 1.55 | 0.07 | 0.00 |
| Se85 | 4.08 | −0.50 1.85 3.60 | 0.06 | 0.00 |
| Se39 | 4.09 | 2.48 2.69 1.82 | 0.05 | 0.00 |
| Si12 | 4.12 | 0.83 −3.43 −2.13 | 0.06 | 0.00 |
| Pb107 | 4.28 | 3.88 −0.45 −1.77 | 0.30 | 0.00 |
| Se88 | 4.69 | −3.13 −2.86 −1.98 | 0.56 | 0.00 |
| Ti30 | 5.91 | −2.79 3.04 −4.23 | 0.14 | 0.49 |
| Ti25 | 6.03 | 0.70 1.98 −5.66 | 0.11 | 0.51 |
| Ti26 | 6.20 | 3.31 3.11 −4.22 | 0.08 | 0.48 |
| Ti29 | 8.13 | −5.46 1.97 −5.69 | 0.08 | 0.49 |

VASP's levels round the last filled one were these, in eV.

```
 spin component 1
 k-point     1 :       0.2300    0.2700   -0.2500
  band No.  band energies     occupation
    357       2.3149      1.00000
    358       2.3256      1.00000
    359       2.3593      1.00000
    360       2.5119      1.00000
    361       3.0737      1.00000
    362       3.1625      1.00000
    363       3.4369      0.00000
    364       3.5138      0.00000
    365       3.6474      0.00000
    366       3.7828      0.00000
    367       3.8248      0.00000
    368       3.8672      0.00000
 spin component 2
 k-point     1 :       0.2300    0.2700   -0.2500
  band No.  band energies     occupation
    355       2.2334      1.00000
    356       2.2852      1.00000
    357       2.3151      1.00000
    358       2.3253      1.00000
    359       2.3639      1.00000
    360       2.5268      1.00000
    361       3.4483      0.00000
    362       3.5186      0.00000
    363       3.6545      0.00000
    364       3.7909      0.00000
    365       3.8606      0.00000
    366       3.9255      0.00000
```

The mean potential at the atoms differs from the perfect cell's so that −0.039 eV is added to each, and the perfect cell's highest filled level, 2.401 eV, is taken away. The shares are from VASP's projections on the atoms.

| Spin | Band | Level (eV) | Filling | Atoms spanned | Largest shares |
|---|---|---|---|---|---|
| up | 361 | 0.63 | 1.00 | 3.1 | Ti30 40%, Ti29 39%, Se69 4% |
| up | 362 | 0.72 | 1.00 | 3.2 | Ti25 40%, Ti26 39%, Ti30 3% |
| up | 363 | 1.00 | 0.00 | 3.1 | Ti27 41%, Ti28 39%, Se50 3% |
| down | 360 | 0.09 | 1.00 | 33.1 | Se69 7%, Se34 6%, Se33 6% |
| down | 361 | 1.01 | 0.00 | 3 | Ti27 42%, Ti28 39%, Se50 3% |

VASP's potentials at the atoms were these, in eV.

```
       1 -90.4333       2 -90.3816       3 -90.2673       4 -90.2135       5 -90.2282
       6 -90.2667       7 -90.5622       8 -90.4820       9 -90.8653      10 -90.3150
      11 -90.4041      12 -90.3716      13 -90.4305      14 -90.3919      15 -90.2885
      16 -90.2146      17 -90.2505      18 -90.3395      19 -90.5490      20 -90.4816
      21 -90.5014      22 -90.3024      23 -90.4253      24 -90.4641      25 -59.1995
      26 -59.1018      27 -59.8438      28 -59.8691      29 -59.2956      30 -59.2369
      31 -59.7522      32 -59.9354      33 -58.8383      34 -58.9136      35 -59.1857
      36 -59.4324      37 -59.4497      38 -59.3826      39 -59.4634      40 -59.6126
      41 -59.2051      42 -59.4628      43 -59.2412      44 -59.3847      45 -59.1548
      46 -59.2111      47 -59.5658      48 -58.8309      49 -59.3251      50 -59.3196
      51 -59.2155      52 -59.4320      53 -59.5509      54 -59.4527      55 -59.6325
      56 -59.5480      57 -59.8368      58 -59.3169      59 -59.6378      60 -59.6079
      61 -59.5162      62 -58.7723      63 -59.1497      64 -59.3474      65 -59.5916
      66 -58.7355      67 -59.4371      68 -59.0717      69 -58.9628      70 -59.2988
      71 -59.4358      72 -59.2896      73 -59.3917      74 -59.4709      75 -59.5923
      76 -59.2408      77 -59.4457      78 -59.2489      79 -59.3969      80 -59.3492
      81 -59.1844      82 -59.1862      83 -59.5617      84 -58.8288      85 -59.3254
      86 -59.2406      87 -59.1581      88 -59.5112      89 -59.5404      90 -59.4759
      91 -59.5423      92 -59.5494      93 -59.6862      94 -59.3235      95 -59.6368
      96 -59.5367      97 -59.5020      98 -58.8245      99 -59.5559     100 -59.3069
     101 -59.6005     102 -58.7294     103 -59.4382     104 -68.0719     105-100.3954
     106-100.4330     107-100.7148     108-100.4595     109-100.4510     110-100.4383
     111-100.8806     112-100.4447
```

The point-charge model gives +0.100 eV for the images. Beyond 6.14 Å the 77 far atoms' potentials differ from the model's by −0.100 V, with a scatter of 0.157 V. So E_corr = 0.100 − (−1)(−0.100) = +0.001 eV.

E_defect − E_perfect = −1844.9579 − (−1848.8366) = 3.879 eV.

With the second sampling of k the same atoms gave this.

```
   1 F= -.18450466E+04 E0= -.18450466E+04  d E =-.233773E-11  mag=     2.0000
```

There the difference is −1845.0466 − (−1848.9131) = 3.866 eV. The error bar is √(0.012² + 0.157² + 0.001²), which is rounded to 0.16 eV.

Against the pure elements, with E_F = 0, E_f = 3.879 + (0.001) + (−14.157) − (−13.062) + (−1)(2.317) = 0.47 ± 0.16 eV. It becomes 0.47 + (0.06) − (−0.92) = 1.45 eV when Se-rich and 0.47 + (−0.69) − (−1.30) = 1.07 eV when Se-poor.

##### Charge −1, another start

VASP printed this energy after each step of the relaxation, in eV, and then these last iterations.

```
   1 F= -.18444243E+04 E0= -.18444178E+04  d E =-.129496E-01
   1 F= -.18444617E+04 E0= -.18444566E+04  d E =-.184446E+04
   2 F= -.18445188E+04 E0= -.18445136E+04  d E =-.184452E+04
   3 F= -.18445168E+04 E0= -.18445107E+04  d E =-.184452E+04
   4 F= -.18445286E+04 E0= -.18445228E+04  d E =-.184453E+04
   5 F= -.18445275E+04 E0= -.18445218E+04  d E =-.184453E+04
   6 F= -.18445316E+04 E0= -.18445258E+04  d E =-.184453E+04
   1 F= -.18445309E+04 E0= -.18445250E+04  d E =-.116634E-01

       N       E                     dE             d eps       ncg     rms          rms(c)
...
DAV:  12    -0.184453169171E+04   -0.11559E-02   -0.61286E-02   824   0.183E-01    0.963E-01
DAV:  13    -0.184452962684E+04    0.20649E-02   -0.13039E-02   752   0.112E-01    0.406E-01
DAV:  14    -0.184453081776E+04   -0.11909E-02   -0.30860E-03   520   0.676E-02    0.472E-01
DAV:  15    -0.184453042872E+04    0.38904E-03   -0.19888E-03   424   0.426E-02    0.211E-01
DAV:  16    -0.184453074102E+04   -0.31230E-03   -0.71997E-04   440   0.402E-02    0.832E-02
DAV:  17    -0.184453087426E+04   -0.13325E-03   -0.26350E-04   424   0.333E-02
   1 F= -.18445309E+04 E0= -.18445250E+04  d E =-.116634E-01

  free  energy   TOTEN  =     -1844.53087426 eV
  energy  without entropy=    -1844.51921084  energy(sigma->0) =    -1844.52504255
```

It started from the neutral state's atoms. In 8 steps F fell by 0.11 eV, E0 ended at −1844.5250 eV, and the largest force ended at 0.037 eV/Å. Its electrons are even in number, and this run had no unpaired spins. The relaxation and the second sampling of k took 40 min of wall time on 16 CPU cores.

Its atoms are Si 1 to 24, Ti 25 to 32, Se 33 to 103, Br 104 and Pb 105 to 112. These are the relaxed atoms nearest to the defect, and any others that moved far.

| Atom | From the defect (Å) | Offset x, y, z (Å) | Moved (Å) |
|---|---|---|---|
| Br104 (the defect's) | 0.00 | 0.00 0.00 0.00 | 0.25 |
| Si9 | 2.26 | 0.62 −1.86 1.13 | 0.11 |
| Se57 | 3.38 | 2.80 −1.20 1.46 | 0.09 |
| Pb111 | 3.65 | −3.26 0.00 −1.64 | 1.22 |
| Se72 | 3.74 | −0.74 1.74 −3.23 | 0.08 |
| Se59 | 3.74 | 0.05 −3.74 0.03 | 0.08 |
| Se77 | 3.76 | −0.86 3.65 −0.11 | 0.03 |
| Se63 | 3.80 | −0.27 −1.83 −3.32 | 0.06 |
| Se55 | 3.80 | −0.24 −2.02 3.21 | 0.09 |
| Se93 | 3.84 | −3.31 −1.20 1.54 | 0.08 |
| Se85 | 4.06 | −0.50 1.84 3.59 | 0.05 |
| Se39 | 4.07 | 2.48 2.67 1.80 | 0.04 |
| Si12 | 4.12 | 0.82 −3.42 −2.15 | 0.07 |
| Pb107 | 4.31 | 3.89 −0.52 −1.77 | 0.28 |
| Se88 | 4.73 | −3.14 −2.94 −1.97 | 0.49 |

VASP's levels round the last filled one were these, in eV.

```
 k-point     1 :       0.2300    0.2700   -0.2500
  band No.  band energies     occupation
    356       2.2927      2.00000
    357       2.3007      2.00000
    358       2.3255      2.00000
    359       2.3743      2.00000
    360       2.5123      2.00000
    361       3.5400      1.75590
    362       3.5732      0.23563
    363       3.5937      0.00847
    364       3.6401      0.00000
    365       3.7904      0.00000
    366       3.8684      0.00000
    367       3.9203      0.00000
```

The mean potential at the atoms differs from the perfect cell's so that −0.036 eV is added to each, and the perfect cell's highest filled level, 2.401 eV, is taken away. The shares are from VASP's projections on the atoms.

| Band | Level (eV) | Filling | Atoms spanned | Largest shares |
|---|---|---|---|---|
| 361 | 1.10 | 0.88 | 8.8 | Ti30 18%, Ti29 17%, Ti25 14% |
| 362 | 1.14 | 0.12 | 6.6 | Ti27 25%, Ti28 22%, Ti30 14% |

The orbital that holds the electron, or part of it, spans 8.8 atoms and lies near the conduction band's edge, so the electron has gone to the band. Another start for this charge left no carrier in a band, and that one counts as the defect's own state. Its cell's energy is 0.43 eV lower than this.

##### Its transition levels

Its lowest states cross where E_F = (−0.45 − (−1.29))/1 = 0.84 eV, from +1 to 0 and E_F = (0.47 − (−0.45))/1 = 0.92 eV, from 0 to −1.

#### The Nb-on-Ti substitute, on site Ti2

##### Charge +1

VASP printed this energy after each step of the relaxation, in eV, and then these last iterations.

```
   1 F= -.18621903E+04 E0= -.18621903E+04  d E =-.180317E-44
   1 F= -.18621451E+04 E0= -.18621451E+04  d E =-.186215E+04
   2 F= -.18623560E+04 E0= -.18623560E+04  d E =-.186236E+04
   3 F= -.18623584E+04 E0= -.18623584E+04  d E =-.186236E+04
   4 F= -.18623994E+04 E0= -.18623994E+04  d E =-.186240E+04
   5 F= -.18623960E+04 E0= -.18623960E+04  d E =-.186240E+04
   6 F= -.18624053E+04 E0= -.18624053E+04  d E =-.186241E+04
   7 F= -.18624046E+04 E0= -.18624046E+04  d E =-.186240E+04
   8 F= -.18624070E+04 E0= -.18624070E+04  d E =-.186241E+04
   1 F= -.18624073E+04 E0= -.18624073E+04  d E =-.290371E-13

       N       E                     dE             d eps       ncg     rms          rms(c)
...
DAV:   3    -0.186241532946E+04    0.33897E-01   -0.20174E-01   992   0.114E+00    0.815E-01
DAV:   4    -0.186240898119E+04    0.63483E-02   -0.12395E-01  1016   0.771E-01    0.496E-01
DAV:   5    -0.186240756097E+04    0.14202E-02   -0.36037E-02  1000   0.434E-01    0.259E-01
DAV:   6    -0.186240745392E+04    0.10705E-03   -0.67666E-03   936   0.186E-01    0.188E-01
DAV:   7    -0.186240733570E+04    0.11822E-03   -0.29233E-03   840   0.119E-01    0.107E-01
DAV:   8    -0.186240731000E+04    0.25705E-04   -0.96501E-04   608   0.789E-02
   1 F= -.18624073E+04 E0= -.18624073E+04  d E =-.290371E-13

  free  energy   TOTEN  =     -1862.40731000 eV
  energy  without entropy=    -1862.40731000  energy(sigma->0) =    -1862.40731000
```

At this charge every ion could keep its nominal one. It started from the perfect crystal's positions, slightly shaken. In 10 steps F fell by 0.22 eV, E0 ended at −1862.4073 eV, and the largest force ended at 0.026 eV/Å. Its electrons are even in number, and this run had no unpaired spins. The relaxation and the second sampling of k took 46 min of wall time on 16 CPU cores.

Its atoms are Si 1 to 24, Ti 25 to 31, Se 32 to 103, Nb 104 and Pb 105 to 112. These are the relaxed atoms nearest to the defect, and any others that moved far.

| Atom | From the defect (Å) | Offset x, y, z (Å) | Moved (Å) |
|---|---|---|---|
| Nb104 (the defect's) | 0.00 | 0.00 0.00 0.00 | 0.11 |
| Se33 | 2.42 | −1.74 1.03 −1.33 | 0.09 |
| Se32 | 2.44 | −0.85 −2.28 −0.16 | 0.04 |
| Se34 | 2.59 | −1.11 0.59 2.27 | 0.09 |
| Se45 | 2.70 | 1.72 1.98 0.66 | 0.05 |
| Se36 | 2.75 | 2.15 −1.43 0.93 | 0.02 |
| Se42 | 2.77 | 1.47 0.20 −2.34 | 0.03 |
| Ti25 | 3.40 | −2.73 −1.35 −1.53 | 0.14 |
| Si18 | 3.48 | 2.82 0.47 2.00 | 0.05 |
| Si5 | 3.93 | 0.81 −1.68 −3.46 | 0.02 |
| Si6 | 3.95 | −3.38 0.49 1.98 | 0.04 |
| Ti28 | 4.06 | 3.55 −1.29 −1.49 | 0.02 |
| Pb105 | 4.25 | −0.34 3.56 2.30 | 0.12 |
| Se72 | 4.35 | −3.99 −1.46 0.94 | 0.02 |

VASP's levels round the last filled one were these, in eV.

```
 k-point     1 :       0.2300    0.2700   -0.2500
  band No.  band energies     occupation
    355       2.1980      2.00000
    356       2.2249      2.00000
    357       2.2639      2.00000
    358       2.2822      2.00000
    359       2.3176      2.00000
    360       2.4030      2.00000
    361       3.1091      0.00000
    362       3.3415      0.00000
    363       3.3906      0.00000
    364       3.4266      0.00000
    365       3.4675      0.00000
    366       3.5349      0.00000
```

The mean potential at the atoms differs from the perfect cell's so that +0.009 eV is added to each, and the perfect cell's highest filled level, 2.401 eV, is taken away. The shares are from VASP's projections on the atoms.

| Band | Level (eV) | Filling | Atoms spanned | Largest shares |
|---|---|---|---|---|
| 360 | 0.01 | 1.00 | 32.3 | Se50 6%, Se86 6%, Se64 6% |
| 361 | 0.72 | 0.00 | 3 | Ti25 50%, Nb104 28%, Se32 4% |

VASP's potentials at the atoms were these, in eV.

```
       1 -90.3671       2 -90.3452       3 -90.2791       4 -90.2451       5 -90.4967
       6 -90.5257       7 -90.3015       8 -90.3429       9 -90.1840      10 -90.2227
      11 -90.4140      12 -90.3775      13 -90.3545      14 -90.3253      15 -90.2769
      16 -90.2422      17 -90.5264      18 -90.4881      19 -90.2942      20 -90.3269
      21 -90.1981      22 -90.2375      23 -90.3959      24 -90.3753      25 -60.2696
      26 -59.8810      27 -59.9138      28 -59.9960      29 -59.9371      30 -59.8624
      31 -59.9072      32 -59.6798      33 -59.6972      34 -59.6174      35 -59.3771
      36 -59.6641      37 -59.3487      38 -59.3947      39 -59.5979      40 -59.5567
      41 -59.5147      42 -59.6056      43 -59.5101      44 -58.7510      45 -59.5198
      46 -59.4744      47 -59.5931      48 -58.7849      49 -59.2817      50 -59.2829
      51 -59.1935      52 -59.3928      53 -59.3624      54 -59.4564      55 -59.2389
      56 -59.3492      57 -59.5300      58 -59.3856      59 -59.4186      60 -59.5751
      61 -59.4430      62 -58.8714      63 -59.3824      64 -59.3052      65 -59.6194
      66 -58.8257      67 -59.3120      68 -59.2835      69 -59.3776      70 -59.4476
      71 -59.3662      72 -59.7210      73 -59.3417      74 -59.3786      75 -59.5938
      76 -59.4886      77 -59.5363      78 -59.7144      79 -59.5064      80 -58.7928
      81 -59.4401      82 -59.6138      83 -59.5568      84 -58.8038      85 -59.2866
      86 -59.2698      87 -59.1958      88 -59.3960      89 -59.3475      90 -59.4498
      91 -59.2456      92 -59.3368      93 -59.5411      94 -59.3549      95 -59.4268
      96 -59.5775      97 -59.4591      98 -58.8420      99 -59.3929     100 -59.3374
     101 -59.5661     102 -58.8293     103 -59.3103     104 -43.6637     105-100.5923
     106-100.6529     107-100.5227     108-100.5001     109-100.5572     110-100.5736
     111-100.5167     112-100.4797
```

The point-charge model gives +0.100 eV for the images. Beyond 6.14 Å the 74 far atoms' potentials differ from the model's by +0.015 V, with a scatter of 0.029 V. So E_corr = 0.100 − (+1)(0.015) = +0.086 eV.

E_defect − E_perfect = −1862.4073 − (−1848.8366) = −13.571 eV.

With the second sampling of k the same atoms gave this.

```
   1 F= -.18624865E+04 E0= -.18624865E+04  d E =-.245196E-27
```

There the difference is −1862.4865 − (−1848.9131) = −13.573 eV. The error bar is √(0.003² + 0.029² + 0.001²), which is rounded to 0.03 eV.

Against the pure elements, with E_F = 0, E_f = −13.571 + (0.086) + (−12.697) − (−24.534) + (+1)(2.317) = 0.67 ± 0.03 eV. It becomes 0.67 + (−3.85) − (−3.03) = −0.15 eV when Se-rich and 0.67 + (−2.35) − (−1.52) = −0.15 eV when Se-poor.

##### Charge 0

VASP printed this energy after each step of the relaxation, in eV, and then these last iterations.

```
   1 F= -.18590991E+04 E0= -.18590991E+04  d E =-.426393E-11  mag=     1.0002
   1 F= -.18590608E+04 E0= -.18590608E+04  d E =-.185906E+04  mag=     1.0105
   2 F= -.18594302E+04 E0= -.18594302E+04  d E =-.185943E+04  mag=     1.0000
   3 F= -.18594085E+04 E0= -.18594085E+04  d E =-.185941E+04  mag=     0.9990
   4 F= -.18595117E+04 E0= -.18595117E+04  d E =-.185951E+04  mag=     0.9997
   5 F= -.18595028E+04 E0= -.18595028E+04  d E =-.185950E+04  mag=     1.0011
   6 F= -.18595206E+04 E0= -.18595206E+04  d E =-.185952E+04  mag=     1.0000
   7 F= -.18595185E+04 E0= -.18595185E+04  d E =-.185952E+04  mag=     0.9994
   8 F= -.18595226E+04 E0= -.18595226E+04  d E =-.185952E+04  mag=     0.9998
   1 F= -.18595226E+04 E0= -.18595226E+04  d E =-.245875E-16  mag=     1.0000

       N       E                     dE             d eps       ncg     rms          rms(c)
...
DAV:   2    -0.185954488579E+04    0.38244E-01   -0.25978E-01  1720   0.131E+00    0.794E-01
DAV:   3    -0.185952787416E+04    0.17012E-01   -0.88366E-02  1824   0.780E-01    0.572E-01
DAV:   4    -0.185952351319E+04    0.43610E-02   -0.49025E-02  1952   0.522E-01    0.308E-01
DAV:   5    -0.185952270369E+04    0.80949E-03   -0.15320E-02  1904   0.293E-01    0.213E-01
DAV:   6    -0.185952273737E+04   -0.33675E-04   -0.40251E-03  1872   0.133E-01    0.166E-01
DAV:   7    -0.185952263779E+04    0.99581E-04   -0.70994E-04  1120   0.658E-02
   1 F= -.18595226E+04 E0= -.18595226E+04  d E =-.245875E-16  mag=     1.0000

  free  energy   TOTEN  =     -1859.52263779 eV
  energy  without entropy=    -1859.52263779  energy(sigma->0) =    -1859.52263779
```

It has 1 electron more than the nominal charges would give. It started from PET-MAD's structure, with the bonds round one or two ions bent to hold the extra charge, slightly shaken. In 10 steps F fell by 0.42 eV, E0 ended at −1859.5226 eV, and the largest force ended at 0.026 eV/Å. The cell's moment is 1.00 μB. The relaxation and the second sampling of k took 64 min of wall time on 16 CPU cores.

Its atoms are Si 1 to 24, Ti 25 to 31, Se 32 to 103, Nb 104 and Pb 105 to 112. These are the relaxed atoms nearest to the defect, and any others that moved far or hold much spin, with the moments that VASP found in their spheres.

| Atom | From the defect (Å) | Offset x, y, z (Å) | Moved (Å) | Moment (μB) |
|---|---|---|---|---|
| Nb104 (the defect's) | 0.00 | 0.00 0.00 0.00 | 0.15 | 0.42 |
| Se33 | 2.45 | −1.67 1.21 −1.32 | 0.11 | −0.03 |
| Se32 | 2.45 | −0.83 −2.30 −0.17 | 0.12 | −0.03 |
| Se34 | 2.61 | −1.08 0.63 2.29 | 0.06 | −0.01 |
| Se36 | 2.71 | 2.19 −1.31 0.92 | 0.03 | −0.01 |
| Se45 | 2.78 | 1.71 2.10 0.61 | 0.03 | −0.01 |
| Se42 | 2.79 | 1.49 0.29 −2.34 | 0.02 | 0.00 |
| Ti25 | 3.18 | −2.57 −1.12 −1.50 | 0.06 | 0.54 |
| Si18 | 3.49 | 2.83 0.63 1.95 | 0.01 | 0.00 |
| Si5 | 3.92 | 0.84 −1.56 −3.50 | 0.01 | 0.00 |
| Si6 | 3.95 | −3.36 0.61 1.99 | 0.05 | 0.00 |
| Ti28 | 4.06 | 3.58 −1.17 −1.53 | 0.02 | 0.00 |
| Pb105 | 4.24 | −0.28 3.60 2.23 | 0.05 | 0.00 |
| Se72 | 4.29 | −3.97 −1.32 0.94 | 0.02 | −0.01 |

VASP's levels round the last filled one were these, in eV.

```
 spin component 1
 k-point     1 :       0.2300    0.2700   -0.2500
  band No.  band energies     occupation
    356       2.2105      1.00000
    357       2.2603      1.00000
    358       2.2705      1.00000
    359       2.2905      1.00000
    360       2.3851      1.00000
    361       2.6972      1.00000
    362       3.3883      0.00000
    363       3.4141      0.00000
    364       3.4453      0.00000
    365       3.5681      0.00000
    366       3.6317      0.00000
    367       3.6772      0.00000
 spin component 2
 k-point     1 :       0.2300    0.2700   -0.2500
  band No.  band energies     occupation
    355       2.2001      1.00000
    356       2.2122      1.00000
    357       2.2614      1.00000
    358       2.2770      1.00000
    359       2.2928      1.00000
    360       2.3889      1.00000
    361       3.3888      0.00000
    362       3.4228      0.00000
    363       3.4488      0.00000
    364       3.5961      0.00000
    365       3.6628      0.00000
    366       3.6769      0.00000
```

The mean potential at the atoms differs from the perfect cell's so that −0.005 eV is added to each, and the perfect cell's highest filled level, 2.401 eV, is taken away. The shares are from VASP's projections on the atoms.

| Spin | Band | Level (eV) | Filling | Atoms spanned | Largest shares |
|---|---|---|---|---|---|
| up | 361 | 0.29 | 1.00 | 3.2 | Ti25 47%, Nb104 29%, Se32 5% |
| up | 362 | 0.98 | 0.00 | 8 | Ti30 19%, Ti31 17%, Ti27 13% |
| down | 360 | −0.02 | 1.00 | 47.6 | Se64 4%, Se50 4%, Se86 4% |
| down | 361 | 0.98 | 0.00 | 7.8 | Ti30 19%, Ti31 18%, Ti27 14% |

E_defect − E_perfect = −1859.5226 − (−1848.8366) = −10.686 eV.

With the second sampling of k the same atoms gave this.

```
   1 F= -.18596176E+04 E0= -.18596176E+04  d E =-.289583E-27  mag=     1.0000
```

There the difference is −1859.6176 − (−1848.9131) = −10.704 eV. The error bar is √(0.018² + 0.001²), which is rounded to 0.02 eV.

Against the pure elements, with E_F = 0, E_f = −10.686 + (−12.697) − (−24.534) = 1.15 ± 0.02 eV. It becomes 1.15 + (−3.85) − (−3.03) = 0.33 eV when Se-rich and 1.15 + (−2.35) − (−1.52) = 0.33 eV when Se-poor.

##### Charge −1, with two parallel spins

VASP printed this energy after each step of the relaxation, in eV, and then these last iterations.

```
   1 F= -.18561386E+04 E0= -.18561346E+04  d E =-.810015E-02  mag=     2.0000
   1 F= -.18561357E+04 E0= -.18561328E+04  d E =-.185614E+04  mag=     2.0000
   2 F= -.18562225E+04 E0= -.18562221E+04  d E =-.185622E+04  mag=     2.0000
   3 F= -.18562348E+04 E0= -.18562348E+04  d E =-.185623E+04  mag=     2.0000
   4 F= -.18562524E+04 E0= -.18562524E+04  d E =-.185625E+04  mag=     2.0000
   5 F= -.18562535E+04 E0= -.18562535E+04  d E =-.185625E+04  mag=     2.0000
   6 F= -.18562593E+04 E0= -.18562593E+04  d E =-.185626E+04  mag=     2.0000
   7 F= -.18562592E+04 E0= -.18562592E+04  d E =-.185626E+04  mag=     2.0000
   8 F= -.18562611E+04 E0= -.18562611E+04  d E =-.185626E+04  mag=     2.0000
   1 F= -.18562612E+04 E0= -.18562612E+04  d E =-.393036E-11  mag=     2.0000

       N       E                     dE             d eps       ncg     rms          rms(c)
...
DAV:   3    -0.185627846568E+04    0.32536E-01   -0.19228E-01  1936   0.113E+00    0.889E-01
DAV:   4    -0.185626516405E+04    0.13302E-01   -0.11749E-01  2064   0.771E-01    0.507E-01
DAV:   5    -0.185626218536E+04    0.29787E-02   -0.38099E-02  2024   0.422E-01    0.278E-01
DAV:   6    -0.185626210979E+04    0.75573E-04   -0.16759E-02  1960   0.268E-01    0.232E-01
DAV:   7    -0.185626140923E+04    0.70055E-03   -0.38863E-03  1736   0.139E-01    0.122E-01
DAV:   8    -0.185626119018E+04    0.21905E-03   -0.67104E-04   976   0.671E-02
   1 F= -.18562612E+04 E0= -.18562612E+04  d E =-.393036E-11  mag=     2.0000

  free  energy   TOTEN  =     -1856.26119018 eV
  energy  without entropy=    -1856.26119018  energy(sigma->0) =    -1856.26119018
```

It has 2 electrons more than the nominal charges would give. It started from the neutral state's atoms. In 10 steps F fell by 0.12 eV, E0 ended at −1856.2612 eV, and the largest force ended at 0.027 eV/Å. The cell's moment was held at 2.00 μB. The relaxation and the second sampling of k took 49 min of wall time on 16 CPU cores.

Its atoms are Si 1 to 24, Ti 25 to 31, Se 32 to 103, Nb 104 and Pb 105 to 112. These are the relaxed atoms nearest to the defect, and any others that moved far or hold much spin, with the moments that VASP found in their spheres.

| Atom | From the defect (Å) | Offset x, y, z (Å) | Moved (Å) | Moment (μB) |
|---|---|---|---|---|
| Nb104 (the defect's) | 0.00 | 0.00 0.00 0.00 | 0.14 | 0.43 |
| Se32 | 2.45 | −0.83 −2.30 −0.17 | 0.12 | −0.03 |
| Se33 | 2.45 | −1.69 1.21 −1.31 | 0.11 | −0.03 |
| Se34 | 2.61 | −1.09 0.63 2.29 | 0.06 | −0.01 |
| Se36 | 2.71 | 2.17 −1.30 0.94 | 0.03 | −0.01 |
| Se42 | 2.77 | 1.48 0.29 −2.33 | 0.03 | −0.01 |
| Se45 | 2.78 | 1.71 2.10 0.64 | 0.03 | −0.01 |
| Ti25 | 3.19 | −2.58 −1.12 −1.50 | 0.06 | 0.54 |
| Si18 | 3.51 | 2.83 0.62 1.98 | 0.03 | 0.01 |
| Si5 | 3.89 | 0.84 −1.57 −3.46 | 0.05 | 0.01 |
| Si6 | 3.95 | −3.37 0.61 1.97 | 0.04 | 0.01 |
| Ti28 | 4.08 | 3.63 −1.10 −1.50 | 0.11 | 0.50 |
| Pb105 | 4.22 | −0.29 3.58 2.23 | 0.05 | 0.00 |
| Se72 | 4.29 | −3.97 −1.32 0.94 | 0.03 | −0.01 |
| Ti29 | 6.07 | −6.07 −0.02 −0.03 | 0.10 | 0.48 |

VASP's levels round the last filled one were these, in eV.

```
 spin component 1
 k-point     1 :       0.2300    0.2700   -0.2500
  band No.  band energies     occupation
    357       2.2599      1.00000
    358       2.2720      1.00000
    359       2.3143      1.00000
    360       2.4140      1.00000
    361       2.7550      1.00000
    362       3.1429      1.00000
    363       3.3759      0.00000
    364       3.4236      0.00000
    365       3.5858      0.00000
    366       3.6859      0.00000
    367       3.7020      0.00000
    368       3.7813      0.00000
 spin component 2
 k-point     1 :       0.2300    0.2700   -0.2500
  band No.  band energies     occupation
    355       2.1987      1.00000
    356       2.2375      1.00000
    357       2.2663      1.00000
    358       2.2747      1.00000
    359       2.3139      1.00000
    360       2.4299      1.00000
    361       3.3812      0.00000
    362       3.4314      0.00000
    363       3.6014      0.00000
    364       3.7131      0.00000
    365       3.7688      0.00000
    366       3.8013      0.00000
```

The mean potential at the atoms differs from the perfect cell's so that −0.024 eV is added to each, and the perfect cell's highest filled level, 2.401 eV, is taken away. The shares are from VASP's projections on the atoms.

| Spin | Band | Level (eV) | Filling | Atoms spanned | Largest shares |
|---|---|---|---|---|---|
| up | 361 | 0.33 | 1.00 | 3.2 | Ti25 47%, Nb104 30%, Se32 5% |
| up | 362 | 0.72 | 1.00 | 2.8 | Ti28 42%, Ti29 42%, Se68 3% |
| up | 363 | 0.95 | 0.00 | 4.9 | Ti27 30%, Ti26 29%, Ti30 12% |
| down | 360 | 0.01 | 1.00 | 39.7 | Se69 6%, Se68 6%, Se45 4% |
| down | 361 | 0.96 | 0.00 | 4.6 | Ti27 31%, Ti26 31%, Ti30 12% |

VASP's potentials at the atoms were these, in eV.

```
       1 -90.4382       2 -90.3944       3 -90.3084       4 -90.2345       5 -90.3126
       6 -90.3793       7 -90.4276       8 -90.4632       9 -90.2841      10 -90.3185
      11 -90.4706      12 -90.4554      13 -90.4253      14 -90.3815      15 -90.2993
      16 -90.2358      17 -90.2973      18 -90.3769      19 -90.4136      20 -90.4464
      21 -90.2954      22 -90.3400      23 -90.4568      24 -90.4524      25 -59.4030
      26 -59.9016      27 -59.9600      28 -59.1886      29 -59.1154      30 -59.8794
      31 -59.9261      32 -59.2792      33 -59.3583      34 -59.4631      35 -59.4450
      36 -59.5358      37 -59.4079      38 -59.4595      39 -59.6293      40 -59.3039
      41 -59.4890      42 -59.3633      43 -59.4321      44 -58.7969      45 -59.3374
      46 -59.2321      47 -59.5721      48 -58.8565      49 -59.3198      50 -59.3517
      51 -59.2553      52 -59.4452      53 -59.4900      54 -59.5078      55 -59.3580
      56 -59.4764      57 -59.6093      58 -59.4110      59 -59.5173      60 -59.6263
      61 -59.5341      62 -58.8642      63 -59.4633      64 -59.3752      65 -59.6724
      66 -58.7617      67 -59.4285      68 -58.7868      69 -58.9255      70 -59.2434
      71 -59.4364      72 -59.4652      73 -59.3995      74 -59.4450      75 -59.6155
      76 -59.2604      77 -59.5072      78 -59.3213      79 -59.4203      80 -58.8415
      81 -59.2287      82 -59.2938      83 -59.5661      84 -58.8813      85 -59.3226
      86 -59.3246      87 -59.2367      88 -59.4278      89 -59.4730      90 -59.5010
      91 -59.3691      92 -59.4595      93 -59.5988      94 -59.3558      95 -59.5224
      96 -59.6159      97 -59.5516      98 -58.8165      99 -59.4741     100 -59.3933
     101 -59.6082     102 -58.7829     103 -59.4321     104 -43.1786     105-100.5199
     106-100.4963     107-100.5831     108-100.5467     109-100.4671     110-100.4717
     111-100.5622     112-100.4833
```

The point-charge model gives +0.100 eV for the images. Beyond 6.14 Å the 74 far atoms' potentials differ from the model's by −0.023 V, with a scatter of 0.033 V. So E_corr = 0.100 − (−1)(−0.023) = +0.078 eV.

E_defect − E_perfect = −1856.2612 − (−1848.8366) = −7.425 eV.

With the second sampling of k the same atoms gave this.

```
   1 F= -.18563679E+04 E0= -.18563679E+04  d E =-.245298E-12  mag=     2.0000
```

There the difference is −1856.3680 − (−1848.9131) = −7.455 eV. The error bar is √(0.030² + 0.033² + 0.001²), which is rounded to 0.05 eV.

Against the pure elements, with E_F = 0, E_f = −7.425 + (0.078) + (−12.697) − (−24.534) + (−1)(2.317) = 2.17 ± 0.05 eV. It becomes 2.17 + (−3.85) − (−3.03) = 1.35 eV when Se-rich and 2.17 + (−2.35) − (−1.52) = 1.35 eV when Se-poor.

##### Charge −1, another start

VASP printed this energy after each step of the relaxation, in eV, and then these last iterations.

```
   1 F= -.18559140E+04 E0= -.18559117E+04  d E =-.456796E-02
   1 F= -.18559239E+04 E0= -.18559238E+04  d E =-.185592E+04
   2 F= -.18559989E+04 E0= -.18559989E+04  d E =-.185600E+04
   3 F= -.18559996E+04 E0= -.18559994E+04  d E =-.185600E+04
   4 F= -.18560098E+04 E0= -.18560096E+04  d E =-.185601E+04
   5 F= -.18560076E+04 E0= -.18560076E+04  d E =-.185601E+04
   6 F= -.18560126E+04 E0= -.18560125E+04  d E =-.185601E+04
   1 F= -.18560123E+04 E0= -.18560122E+04  d E =-.200169E-03

       N       E                     dE             d eps       ncg     rms          rms(c)
...
DAV:   5    -0.185601939489E+04    0.16364E-01   -0.88721E-02  1024   0.600E-01    0.719E-01
DAV:   6    -0.185601415742E+04    0.52375E-02   -0.23650E-02   968   0.298E-01    0.464E-01
DAV:   7    -0.185601307955E+04    0.10779E-02   -0.14450E-02  1032   0.218E-01    0.308E-01
DAV:   8    -0.185601226270E+04    0.81685E-03   -0.87226E-03  1024   0.180E-01    0.154E-01
DAV:   9    -0.185601232157E+04   -0.58865E-04   -0.27981E-03   840   0.973E-02    0.112E-01
DAV:  10    -0.185601229684E+04    0.24730E-04   -0.29177E-04   424   0.521E-02
   1 F= -.18560123E+04 E0= -.18560122E+04  d E =-.200169E-03

  free  energy   TOTEN  =     -1856.01229684 eV
  energy  without entropy=    -1856.01209667  energy(sigma->0) =    -1856.01219675
```

It has 2 electrons more than the nominal charges would give. It started from the neutral state's atoms. In 8 steps F fell by 0.10 eV, E0 ended at −1856.0122 eV, and the largest force ended at 0.029 eV/Å. Its electrons are even in number, and this run had no unpaired spins. The relaxation and the second sampling of k took 44 min of wall time on 16 CPU cores.

Its atoms are Si 1 to 24, Ti 25 to 31, Se 32 to 103, Nb 104 and Pb 105 to 112. These are the relaxed atoms nearest to the defect, and any others that moved far.

| Atom | From the defect (Å) | Offset x, y, z (Å) | Moved (Å) |
|---|---|---|---|
| Nb104 (the defect's) | 0.00 | 0.00 0.00 0.00 | 0.21 |
| Se32 | 2.47 | −0.83 −2.32 −0.17 | 0.21 |
| Se33 | 2.47 | −1.63 1.33 −1.30 | 0.16 |
| Se34 | 2.62 | −1.05 0.66 2.30 | 0.09 |
| Se36 | 2.69 | 2.20 −1.25 0.90 | 0.03 |
| Se42 | 2.81 | 1.51 0.34 −2.35 | 0.03 |
| Se45 | 2.81 | 1.71 2.16 0.56 | 0.06 |
| Ti25 | 3.01 | −2.44 −0.98 −1.47 | 0.18 |
| Si18 | 3.50 | 2.84 0.70 1.91 | 0.04 |
| Si5 | 3.92 | 0.87 −1.50 −3.51 | 0.02 |
| Si6 | 3.93 | −3.33 0.67 1.99 | 0.05 |
| Ti28 | 4.07 | 3.60 −1.10 −1.54 | 0.02 |
| Pb105 | 4.22 | −0.25 3.61 2.17 | 0.09 |
| Se72 | 4.24 | −3.94 −1.25 0.94 | 0.03 |

VASP's levels round the last filled one were these, in eV.

```
 k-point     1 :       0.2300    0.2700   -0.2500
  band No.  band energies     occupation
    356       2.2242      2.00000
    357       2.2596      2.00000
    358       2.2735      2.00000
    359       2.3017      2.00000
    360       2.4111      2.00000
    361       3.3109      1.99789
    362       3.3979      0.00211
    363       3.4443      0.00000
    364       3.5011      0.00000
    365       3.6205      0.00000
    366       3.7239      0.00000
    367       3.7642      0.00000
```

The mean potential at the atoms differs from the perfect cell's so that −0.015 eV is added to each, and the perfect cell's highest filled level, 2.401 eV, is taken away. The shares are from VASP's projections on the atoms.

| Band | Level (eV) | Filling | Atoms spanned | Largest shares |
|---|---|---|---|---|
| 361 | 0.90 | 1.00 | 3.6 | Ti25 37%, Nb104 36%, Se32 4% |
| 362 | 0.98 | 0.00 | 5 | Ti30 30%, Ti31 29%, Ti27 10% |

VASP's potentials at the atoms were these, in eV.

```
       1 -90.4286       2 -90.3852       3 -90.3150       4 -90.2417       5 -90.3527
       6 -90.4442       7 -90.4131       8 -90.4469       9 -90.2981      10 -90.3208
      11 -90.4626      12 -90.4432      13 -90.4458      14 -90.3999      15 -90.3117
      16 -90.2419      17 -90.2753      18 -90.3564      19 -90.4223      20 -90.4546
      21 -90.2792      22 -90.3306      23 -90.4542      24 -90.4445      25 -58.9780
      26 -59.8244      27 -59.8859      28 -59.8399      29 -59.7987      30 -59.8725
      31 -59.9254      32 -58.9293      33 -59.0613      34 -59.4415      35 -59.4372
      36 -59.5279      37 -59.4074      38 -59.4514      39 -59.6157      40 -59.2492
      41 -59.4915      42 -59.4265      43 -59.4513      44 -58.8491      45 -59.2455
      46 -59.3634      47 -59.5580      48 -58.8493      49 -59.3300      50 -59.3207
      51 -59.2124      52 -59.4287      53 -59.4714      54 -59.4905      55 -59.3660
      56 -59.4614      57 -59.5975      58 -59.3642      59 -59.5219      60 -59.6158
      61 -59.5340      62 -58.8574      63 -59.4583      64 -59.3677      65 -59.6288
      66 -58.7778      67 -59.4220      68 -59.1583      69 -59.2306      70 -59.3063
      71 -59.4533      72 -59.5347      73 -59.4163      74 -59.4651      75 -59.6497
      76 -59.3490      77 -59.5312      78 -59.3069      79 -59.4252      80 -58.7864
      81 -59.3516      82 -59.1868      83 -59.5943      84 -58.8724      85 -59.3211
      86 -59.3208      87 -59.2355      88 -59.4336      89 -59.4842      90 -59.4903
      91 -59.3561      92 -59.4705      93 -59.6109      94 -59.3908      95 -59.5165
      96 -59.6076      97 -59.5405      98 -58.8459      99 -59.4591     100 -59.3828
     101 -59.6439     102 -58.7732     103 -59.4310     104 -42.6738     105-100.4905
     106-100.4402     107-100.5449     108-100.4705     109-100.5231     110-100.5329
     111-100.5929     112-100.5532
```

The point-charge model gives +0.100 eV for the images. Beyond 6.14 Å the 73 far atoms' potentials differ from the model's by −0.023 V, with a scatter of 0.031 V. So E_corr = 0.100 − (−1)(−0.023) = +0.078 eV.

E_defect − E_perfect = −1856.0122 − (−1848.8366) = −7.176 eV.

With the second sampling of k the same atoms gave this.

```
   1 F= -.18561311E+04 E0= -.18561310E+04  d E =-.926339E-04
```

There the difference is −1856.1310 − (−1848.9131) = −7.218 eV. The error bar is √(0.042² + 0.031² + 0.001²), which is rounded to 0.05 eV.

Against the pure elements, with E_F = 0, E_f = −7.176 + (0.078) + (−12.697) − (−24.534) + (−1)(2.317) = 2.42 ± 0.05 eV. It becomes 2.42 + (−3.85) − (−3.03) = 1.60 eV when Se-rich and 2.42 + (−2.35) − (−1.52) = 1.60 eV when Se-poor. The first start shown for this charge has a formation energy lower by 0.249 eV, and that one counts.

##### Its transition levels

Its lowest states cross where E_F = (1.15 − (0.67))/1 = 0.48 eV, from +1 to 0 and E_F = (2.17 − (1.15))/1 = 1.02 eV, from 0 to −1.

#### The Ag-on-Pb substitute, on site Pb1

##### Charge +1, started with one Pb oxidised by two

VASP printed this energy after each step of the relaxation, in eV, and then these last iterations.

```
   1 F= -.18097432E+04 E0= -.18097432E+04  d E =-.107519E-05
   1 F= -.18126756E+04 E0= -.18126756E+04  d E =-.181268E+04
   2 F= -.18137982E+04 E0= -.18137982E+04  d E =-.181380E+04
   3 F= -.18143083E+04 E0= -.18143083E+04  d E =-.181431E+04
   4 F= -.18146186E+04 E0= -.18146185E+04  d E =-.181462E+04
   5 F= -.18146685E+04 E0= -.18146685E+04  d E =-.181467E+04
   6 F= -.18147090E+04 E0= -.18147090E+04  d E =-.181471E+04
   7 F= -.18147714E+04 E0= -.18147714E+04  d E =-.181477E+04
   8 F= -.18148037E+04 E0= -.18148037E+04  d E =-.181480E+04
   9 F= -.18148158E+04 E0= -.18148158E+04  d E =-.181482E+04
  10 F= -.18148226E+04 E0= -.18148226E+04  d E =-.181482E+04
  11 F= -.18148262E+04 E0= -.18148262E+04  d E =-.181483E+04
  12 F= -.18148286E+04 E0= -.18148286E+04  d E =-.181483E+04
   1 F= -.18148295E+04 E0= -.18148295E+04  d E =-.366463E-10

       N       E                     dE             d eps       ncg     rms          rms(c)
...
DAV:   3    -0.181484270592E+04    0.47501E-01   -0.35037E-01   960   0.141E+00    0.998E-01
DAV:   4    -0.181483323177E+04    0.94741E-02   -0.20890E-01  1008   0.943E-01    0.577E-01
DAV:   5    -0.181482999659E+04    0.32352E-02   -0.46849E-02   928   0.484E-01    0.307E-01
DAV:   6    -0.181482987324E+04    0.12335E-03   -0.11728E-02   932   0.233E-01    0.229E-01
DAV:   7    -0.181482956037E+04    0.31287E-03   -0.42597E-03   904   0.150E-01    0.116E-01
DAV:   8    -0.181482953134E+04    0.29031E-04   -0.10120E-03   628   0.819E-02
   1 F= -.18148295E+04 E0= -.18148295E+04  d E =-.366463E-10

  free  energy   TOTEN  =     -1814.82953134 eV
  energy  without entropy=    -1814.82953134  energy(sigma->0) =    -1814.82953134
```

It has 2 holes more than the nominal charges would give. It started from the atoms of charge 0, with that cation's neighbours drawn in. In 14 steps F fell by 5.09 eV, E0 ended at −1814.8295 eV, and the largest force ended at 0.032 eV/Å. Its electrons are even in number, and this run had no unpaired spins. The relaxation and the second sampling of k took 35 min of wall time on 16 CPU cores.

Its atoms are Si 1 to 24, Ti 25 to 32, Se 33 to 104, Ag 105 and Pb 106 to 112. These are the relaxed atoms nearest to the defect, and any others that moved far.

| Atom | From the defect (Å) | Offset x, y, z (Å) | Moved (Å) |
|---|---|---|---|
| Ag105 (the defect's) | 0.00 | 0.00 0.00 0.00 | 1.23 |
| Se35 | 2.51 | −1.18 −2.14 −0.60 | 0.19 |
| Se63 | 2.51 | 1.79 1.64 0.66 | 0.21 |
| Se46 | 2.65 | 1.63 −0.49 −2.03 | 0.19 |
| Se40 | 2.75 | −1.46 0.65 2.24 | 0.23 |
| Si3 | 3.23 | 2.47 0.04 2.08 | 0.11 |
| Se42 | 3.24 | 2.04 −2.11 1.37 | 0.17 |
| Si18 | 3.58 | 2.79 −2.10 −0.80 | 0.19 |
| Ti26 | 3.85 | 0.00 −2.58 −2.87 | 0.08 |
| Si1 | 3.92 | −0.53 −0.86 3.79 | 0.09 |
| Se51 | 4.07 | 0.55 2.82 −2.88 | 0.06 |
| Si6 | 4.09 | −3.47 −1.97 −0.88 | 0.03 |
| Si15 | 4.24 | −3.75 0.10 1.99 | 0.08 |
| Se38 | 4.45 | 1.55 −0.01 4.17 | 0.03 |

VASP's levels round the last filled one were these, in eV.

```
 k-point     1 :       0.2300    0.2700   -0.2500
  band No.  band energies     occupation
    353       2.1600      2.00000
    354       2.1834      2.00000
    355       2.2501      2.00000
    356       2.2613      2.00000
    357       2.2846      2.00000
    358       2.4065      2.00000
    359       2.5865      0.00000
    360       3.2327      0.00000
    361       3.2902      0.00000
    362       3.4359      0.00000
    363       3.4524      0.00000
    364       3.5137      0.00000
```

The mean potential at the atoms differs from the perfect cell's so that +0.068 eV is added to each, and the perfect cell's highest filled level, 2.401 eV, is taken away. The shares are from VASP's projections on the atoms.

| Band | Level (eV) | Filling | Atoms spanned | Largest shares |
|---|---|---|---|---|
| 358 | 0.07 | 1.00 | 27.4 | Se87 8%, Se51 7%, Se65 6% |
| 359 | 0.25 | 0.00 | 8.8 | Ag105 21%, Se46 18%, Se63 14% |

VASP's potentials at the atoms were these, in eV.

```
       1 -90.5749       2 -90.4331       3 -90.4928       4 -90.2973       5 -90.5628
       6 -90.6745       7 -90.3412       8 -90.3788       9 -90.2076      10 -90.2577
      11 -90.3971      12 -90.3570      13 -90.5362      14 -90.4160      15 -90.4679
      16 -90.2868      17 -90.5389      18 -90.6790      19 -90.3212      20 -90.3487
      21 -90.2351      22 -90.2525      23 -90.4126      24 -90.3779      25 -60.1194
      26 -60.0408      27 -59.8136      28 -59.8140      29 -60.1300      30 -60.0723
      31 -59.8577      32 -59.9417      33 -59.4451      34 -59.4725      35 -59.9925
      36 -59.5358      37 -59.7573      38 -59.5431      39 -59.5311      40 -60.1803
      41 -59.5376      42 -59.7651      43 -59.7022      44 -59.5560      45 -58.7968
      46 -60.2893      47 -59.5786      48 -59.5928      49 -58.7970      50 -59.3494
      51 -59.1542      52 -59.1379      53 -59.3744      54 -59.3885      55 -59.3802
      56 -59.2619      57 -59.3999      58 -59.5682      59 -59.3486      60 -59.4118
      61 -59.5717      62 -59.4609      63 -59.4800      64 -59.3866      65 -59.3196
      66 -59.6010      67 -58.8711      68 -59.3716      69 -59.3992      70 -59.5395
      71 -59.5463      72 -59.4908      73 -59.7777      74 -59.5042      75 -59.4992
      76 -59.7930      77 -59.5358      78 -59.7030      79 -59.6715      80 -59.5403
      81 -58.8079      82 -59.5724      83 -59.5578      84 -59.5966      85 -58.8219
      86 -59.3471      87 -59.2759      88 -59.1866      89 -59.4051      90 -59.3725
      91 -59.4410      92 -59.2905      93 -59.3618      94 -59.5742      95 -59.3609
      96 -59.4603      97 -59.5589      98 -59.4597      99 -58.9415     100 -59.3518
     101 -59.3529     102 -59.5713     103 -58.8477     104 -59.3300     105 -81.7517
     106-100.6105     107-100.5041     108-100.4823     109-100.6272     110-100.6273
     111-100.5401     112-100.4998
```

The point-charge model gives +0.100 eV for the images. Beyond 6.14 Å the 74 far atoms' potentials differ from the model's by +0.059 V, with a scatter of 0.072 V. So E_corr = 0.100 − (+1)(0.059) = +0.041 eV.

E_defect − E_perfect = −1814.8295 − (−1848.8366) = 34.007 eV.

With the second sampling of k the same atoms gave this.

```
   1 F= -.18149450E+04 E0= -.18149450E+04  d E =-.289731E-06
```

There the difference is −1814.9450 − (−1848.9131) = 33.968 eV. The error bar is √(0.039² + 0.072² + 0.001²), which is rounded to 0.08 eV.

Against the pure elements, with E_F = 0, E_f = 34.007 + (0.041) + (−55.900) − (−21.045) + (+1)(2.317) = 1.51 ± 0.08 eV. It becomes 1.51 + (−1.34) − (−0.21) = 0.38 eV when Se-rich and 1.51 + (−0.59) − (0.00) = 0.92 eV when Se-poor.

##### Charge +1, another start, with two parallel spins

VASP printed this energy after each step of the relaxation, in eV, and then these last iterations.

```
   1 F= -.18146145E+04 E0= -.18146129E+04  d E =-.309239E-02  mag=     2.0000
   1 F= -.18146349E+04 E0= -.18146349E+04  d E =-.181463E+04  mag=     2.0000
   2 F= -.18146463E+04 E0= -.18146463E+04  d E =-.181465E+04  mag=     2.0000
   3 F= -.18146493E+04 E0= -.18146493E+04  d E =-.181465E+04  mag=     2.0000
   4 F= -.18146539E+04 E0= -.18146539E+04  d E =-.181465E+04  mag=     2.0000
   5 F= -.18146551E+04 E0= -.18146551E+04  d E =-.181466E+04  mag=     2.0000
   1 F= -.18146570E+04 E0= -.18146570E+04  d E =-.895036E-05  mag=     2.0000
   1 F= -.18146547E+04 E0= -.18146547E+04  d E =-.134476E-05  mag=     2.0000
   1 F= -.18146599E+04 E0= -.18146599E+04  d E =-.578501E-06  mag=     2.0000
   1 F= -.18146595E+04 E0= -.18146595E+04  d E =-.129504E-06  mag=     2.0000
   1 F= -.18146678E+04 E0= -.18146678E+04  d E =-.146067E-08  mag=     2.0000
   1 F= -.18146846E+04 E0= -.18146846E+04  d E =-.245678E-17  mag=     2.0000
   1 F= -.18147003E+04 E0= -.18147003E+04  d E =-.379475E-13  mag=     2.0000
   1 F= -.18147137E+04 E0= -.18147137E+04  d E =-.863728E-45  mag=     2.0000
   1 F= -.18147227E+04 E0= -.18147227E+04  d E =-.735821E-43  mag=     2.0000
   1 F= -.18147270E+04 E0= -.18147270E+04  d E =-.157751E-44  mag=     2.0000
   1 F= -.18147244E+04 E0= -.18147244E+04  d E =-.609386E-12  mag=     2.0000
   1 F= -.18147317E+04 E0= -.18147317E+04  d E =-.462657E-47  mag=     2.0000
   1 F= -.18147179E+04 E0= -.18147179E+04  d E =-.419155E-43  mag=     2.0000
   1 F= -.18147337E+04 E0= -.18147337E+04  d E =-.133631E-44  mag=     2.0000

       N       E                     dE             d eps       ncg     rms          rms(c)
...
DAV:   8    -0.181474727223E+04    0.16026E-01   -0.13455E-01  1904   0.723E-01    0.848E-01
DAV:   9    -0.181473629489E+04    0.10977E-01   -0.72820E-02  1968   0.580E-01    0.327E-01
DAV:  10    -0.181473416606E+04    0.21288E-02   -0.25787E-02  1840   0.335E-01    0.252E-01
DAV:  11    -0.181473395546E+04    0.21060E-03   -0.12102E-02  1880   0.235E-01    0.226E-01
DAV:  12    -0.181473375060E+04    0.20486E-03   -0.25530E-03  1664   0.107E-01    0.135E-01
DAV:  13    -0.181473370947E+04    0.41134E-04   -0.18325E-03  1448   0.852E-02
   1 F= -.18147337E+04 E0= -.18147337E+04  d E =-.133631E-44  mag=     2.0000

  free  energy   TOTEN  =     -1814.73370947 eV
  energy  without entropy=    -1814.73370947  energy(sigma->0) =    -1814.73370947
```

It has 2 holes more than the nominal charges would give. It started from the neutral state's atoms. In 20 steps F fell by 0.12 eV, E0 ended at −1814.7337 eV, and the largest force ended at 0.030 eV/Å. The cell's moment was held at 2.00 μB. The relaxation and the second sampling of k took 100 min of wall time on 16 CPU cores.

Its atoms are Si 1 to 24, Ti 25 to 32, Se 33 to 104, Ag 105 and Pb 106 to 112. These are the relaxed atoms nearest to the defect, and any others that moved far or hold much spin, with the moments that VASP found in their spheres.

| Atom | From the defect (Å) | Offset x, y, z (Å) | Moved (Å) | Moment (μB) |
|---|---|---|---|---|
| Ag105 (the defect's) | 0.00 | 0.00 0.00 0.00 | 1.13 | 0.17 |
| Se63 | 2.55 | 1.87 1.59 0.68 | 0.10 | 0.12 |
| Se35 | 2.55 | −1.14 −2.20 −0.62 | 0.11 | 0.06 |
| Se46 | 2.75 | 1.68 −0.62 −2.09 | 0.16 | 0.17 |
| Se40 | 2.81 | −1.47 0.57 2.33 | 0.11 | 0.06 |
| Si3 | 3.21 | 2.48 −0.06 2.04 | 0.08 | 0.00 |
| Se42 | 3.31 | 2.06 −2.22 1.33 | 0.15 | 0.01 |
| Si18 | 3.66 | 2.80 −2.19 −0.84 | 0.14 | 0.00 |
| Ti26 | 3.90 | 0.05 −2.64 −2.86 | 0.02 | 0.00 |
| Se51 | 3.93 | 0.47 2.65 −2.86 | 0.17 | 0.02 |
| Si1 | 3.96 | −0.52 −0.95 3.81 | 0.06 | 0.00 |
| Si6 | 4.11 | −3.41 −2.11 −0.88 | 0.01 | 0.00 |
| Si15 | 4.22 | −3.71 −0.03 2.01 | 0.04 | 0.00 |
| Se38 | 4.44 | 1.58 −0.15 4.15 | 0.04 | 0.00 |
| Se65 | 6.05 | −3.18 1.72 −4.85 | 0.38 | 0.25 |
| Pb108 | 6.78 | −0.26 −0.01 −6.77 | 0.62 | 0.00 |
| Se59 | 7.03 | −0.15 2.90 −6.40 | 0.32 | 0.02 |
| Se49 | 8.16 | −2.97 −0.35 −7.59 | 0.33 | 0.09 |

VASP's levels round the last filled one were these, in eV.

```
 spin component 1
 k-point     1 :       0.2300    0.2700   -0.2500
  band No.  band energies     occupation
    354       2.1827      1.00000
    355       2.2223      1.00000
    356       2.2600      1.00000
    357       2.2885      1.00000
    358       2.4093      1.00000
    359       2.5986      1.00000
    360       3.3229      0.00000
    361       3.3447      0.00000
    362       3.3811      0.00000
    363       3.4348      0.00000
    364       3.5116      0.00000
    365       3.5528      0.00000
 spin component 2
 k-point     1 :       0.2300    0.2700   -0.2500
  band No.  band energies     occupation
    352       2.1562      1.00000
    353       2.1760      1.00000
    354       2.2058      1.00000
    355       2.2486      1.00000
    356       2.2990      1.00000
    357       2.3248      1.00000
    358       2.7710      0.00000
    359       2.9621      0.00000
    360       3.3473      0.00000
    361       3.3641      0.00000
    362       3.4034      0.00000
    363       3.4469      0.00000
```

The mean potential at the atoms differs from the perfect cell's so that +0.069 eV is added to each, and the perfect cell's highest filled level, 2.401 eV, is taken away. The shares are from VASP's projections on the atoms.

| Spin | Band | Level (eV) | Filling | Atoms spanned | Largest shares |
|---|---|---|---|---|---|
| up | 359 | 0.27 | 1.00 | 9 | Ag105 22%, Se46 17%, Se63 13% |
| up | 360 | 0.99 | 0.00 | 7.5 | Ti32 19%, Ti31 18%, Ti30 18% |
| down | 357 | −0.01 | 1.00 | 10.5 | Se63 22%, Se99 17%, Se38 9% |
| down | 358 | 0.44 | 0.00 | 8.6 | Se65 27%, Se49 11%, Se87 11% |
| down | 359 | 0.63 | 0.00 | 7.7 | Ag105 25%, Se46 19%, Se63 14% |

VASP's potentials at the atoms were these, in eV.

```
       1 -90.4417       2 -90.3752       3 -90.2712       4 -90.2557       5 -90.4965
       6 -90.4928       7 -90.4141       8 -90.5247       9 -90.2519      10 -90.4141
      11 -90.5708      12 -90.4611      13 -90.4175      14 -90.3630      15 -90.3062
      16 -90.2614      17 -90.4545      18 -90.4783      19 -90.3704      20 -90.4522
      21 -90.2613      22 -90.4183      23 -90.4836      24 -90.4530      25 -60.0209
      26 -59.9422      27 -59.9566      28 -59.9315      29 -59.9951      30 -59.9609
      31 -59.9699      32 -60.0738      33 -59.2925      34 -59.3076      35 -59.6007
      36 -59.4553      37 -59.6390      38 -59.3741      39 -59.4230      40 -59.8284
      41 -59.4803      42 -59.5426      43 -59.6028      44 -59.5153      45 -58.8072
      46 -59.7126      47 -59.4811      48 -59.5757      49 -59.1573      50 -59.3120
      51 -59.2847      52 -59.3007      53 -59.4313      54 -59.5186      55 -59.5901
      56 -59.3035      57 -59.4928      58 -59.5934      59 -59.6863      60 -59.4819
      61 -59.6657      62 -59.5762      63 -58.9800      64 -59.5037      65 -59.8413
      66 -59.8902      67 -58.8168      68 -59.5257      69 -59.2770      70 -59.3782
      71 -59.4406      72 -59.4192      73 -59.6371      74 -59.3762      75 -59.4164
      76 -59.6496      77 -59.4652      78 -59.5367      79 -59.5433      80 -59.4999
      81 -58.7995      82 -59.4185      83 -59.4706      84 -59.5954      85 -59.0964
      86 -59.3104      87 -59.6112      88 -59.3395      89 -59.4810      90 -59.4519
      91 -59.5726      92 -59.3256      93 -59.4176      94 -59.5892      95 -59.4626
      96 -59.5032      97 -59.6784      98 -59.6219      99 -58.7911     100 -59.4217
     101 -59.4681     102 -59.6875     103 -58.8348     104 -59.4745     105 -80.8151
     106-100.5753     107-100.5374     108-100.7438     109-100.5396     110-100.6143
     111-100.6093     112-100.6535
```

The point-charge model gives +0.100 eV for the images. Beyond 6.14 Å the 76 far atoms' potentials differ from the model's by +0.106 V, with a scatter of 0.077 V. So E_corr = 0.100 − (+1)(0.106) = −0.006 eV.

E_defect − E_perfect = −1814.7337 − (−1848.8366) = 34.103 eV.

With the second sampling of k the same atoms gave this.

```
   1 F= -.18148570E+04 E0= -.18148570E+04  d E =-.289894E-15  mag=     1.9999
```

There the difference is −1814.8570 − (−1848.9131) = 34.056 eV. The error bar is √(0.047² + 0.077² + 0.002²), which is rounded to 0.09 eV.

Against the pure elements, with E_F = 0, E_f = 34.103 + (−0.006) + (−55.900) − (−21.045) + (+1)(2.317) = 1.56 ± 0.09 eV. It becomes 1.56 + (−1.34) − (−0.21) = 0.43 eV when Se-rich and 1.56 + (−0.59) − (0.00) = 0.97 eV when Se-poor. The first start shown for this charge has a formation energy lower by 0.049 eV, and that one counts.

##### Charge 0

VASP printed this energy after each step of the relaxation, in eV, and then these last iterations.

```
   1 F= -.18119872E+04 E0= -.18119872E+04  d E =-.555942E-13  mag=     0.9997
   1 F= -.18121218E+04 E0= -.18121218E+04  d E =-.181212E+04  mag=     1.0004
   2 F= -.18122372E+04 E0= -.18122372E+04  d E =-.181224E+04  mag=     1.0010
   3 F= -.18122449E+04 E0= -.18122449E+04  d E =-.181224E+04  mag=     0.9997
   4 F= -.18122637E+04 E0= -.18122637E+04  d E =-.181226E+04  mag=     0.9989
   5 F= -.18122640E+04 E0= -.18122640E+04  d E =-.181226E+04  mag=     0.9996
   6 F= -.18122693E+04 E0= -.18122693E+04  d E =-.181227E+04  mag=     1.0002
   7 F= -.18122692E+04 E0= -.18122692E+04  d E =-.181227E+04  mag=     1.0000
   8 F= -.18122711E+04 E0= -.18122711E+04  d E =-.181227E+04  mag=     1.0002
   1 F= -.18122715E+04 E0= -.18122715E+04  d E =-.184590E-34  mag=     1.0000

       N       E                     dE             d eps       ncg     rms          rms(c)
...
DAV:   3    -0.181228435549E+04    0.43301E-01   -0.23982E-01  1880   0.115E+00    0.880E-01
DAV:   4    -0.181227624144E+04    0.81140E-02   -0.16584E-01  2048   0.861E-01    0.574E-01
DAV:   5    -0.181227233073E+04    0.39107E-02   -0.46955E-02  1856   0.463E-01    0.276E-01
DAV:   6    -0.181227225925E+04    0.71480E-04   -0.13436E-02  1944   0.238E-01    0.224E-01
DAV:   7    -0.181227165508E+04    0.60418E-03   -0.39605E-03  1736   0.130E-01    0.102E-01
DAV:   8    -0.181227153619E+04    0.11889E-03   -0.73118E-04  1056   0.678E-02
   1 F= -.18122715E+04 E0= -.18122715E+04  d E =-.184590E-34  mag=     1.0000

  free  energy   TOTEN  =     -1812.27153619 eV
  energy  without entropy=    -1812.27153619  energy(sigma->0) =    -1812.27153619
```

It has 1 hole more than the nominal charges would give. It started from PET-MAD's structure, with the bonds round one or two ions bent to hold the extra charge, slightly shaken. In 10 steps F fell by 0.28 eV, E0 ended at −1812.2715 eV, and the largest force ended at 0.042 eV/Å. The cell's moment is 1.00 μB. The relaxation and the second sampling of k took 28 min of wall time on 16 CPU cores.

Its atoms are Si 1 to 24, Ti 25 to 32, Se 33 to 104, Ag 105 and Pb 106 to 112. These are the relaxed atoms nearest to the defect, and any others that moved far or hold much spin, with the moments that VASP found in their spheres.

| Atom | From the defect (Å) | Offset x, y, z (Å) | Moved (Å) | Moment (μB) |
|---|---|---|---|---|
| Ag105 (the defect's) | 0.00 | 0.00 0.00 0.00 | 1.11 | 0.17 |
| Se63 | 2.56 | 1.88 1.59 0.68 | 0.10 | 0.12 |
| Se35 | 2.56 | −1.15 −2.19 −0.64 | 0.10 | 0.06 |
| Se46 | 2.75 | 1.66 −0.61 −2.10 | 0.13 | 0.17 |
| Se40 | 2.80 | −1.47 0.54 2.32 | 0.12 | 0.06 |
| Si3 | 3.21 | 2.48 −0.06 2.04 | 0.05 | 0.00 |
| Se42 | 3.30 | 2.06 −2.21 1.32 | 0.11 | 0.01 |
| Si18 | 3.64 | 2.80 −2.18 −0.85 | 0.10 | 0.00 |
| Ti26 | 3.92 | 0.06 −2.66 −2.88 | 0.03 | 0.00 |
| Si1 | 3.95 | −0.51 −0.98 3.80 | 0.05 | 0.00 |
| Se51 | 4.02 | 0.60 2.71 −2.90 | 0.05 | 0.00 |
| Si6 | 4.12 | −3.43 −2.10 −0.91 | 0.04 | 0.00 |
| Si15 | 4.22 | −3.71 −0.04 2.00 | 0.05 | 0.00 |
| Se38 | 4.44 | 1.58 −0.15 4.15 | 0.02 | 0.00 |

VASP's levels round the last filled one were these, in eV.

```
 spin component 1
 k-point     1 :       0.2300    0.2700   -0.2500
  band No.  band energies     occupation
    354       2.1690      1.00000
    355       2.2214      1.00000
    356       2.2442      1.00000
    357       2.2560      1.00000
    358       2.3640      1.00000
    359       2.5371      1.00000
    360       3.2940      0.00000
    361       3.3403      0.00000
    362       3.4145      0.00000
    363       3.4781      0.00000
    364       3.5073      0.00000
    365       3.6174      0.00000
 spin component 2
 k-point     1 :       0.2300    0.2700   -0.2500
  band No.  band energies     occupation
    353       2.1720      1.00000
    354       2.1844      1.00000
    355       2.2288      1.00000
    356       2.2550      1.00000
    357       2.2730      1.00000
    358       2.3702      1.00000
    359       2.8961      0.00000
    360       3.3112      0.00000
    361       3.3549      0.00000
    362       3.4165      0.00000
    363       3.4831      0.00000
    364       3.5265      0.00000
```

The mean potential at the atoms differs from the perfect cell's so that +0.056 eV is added to each, and the perfect cell's highest filled level, 2.401 eV, is taken away. The shares are from VASP's projections on the atoms.

| Spin | Band | Level (eV) | Filling | Atoms spanned | Largest shares |
|---|---|---|---|---|---|
| up | 359 | 0.19 | 1.00 | 9.1 | Ag105 22%, Se46 17%, Se63 12% |
| up | 360 | 0.95 | 0.00 | 5.4 | Ti30 27%, Ti29 26%, Ti25 14% |
| down | 358 | 0.03 | 1.00 | 33.1 | Se87 7%, Se51 6%, Se65 5% |
| down | 359 | 0.55 | 0.00 | 7.4 | Ag105 25%, Se46 19%, Se63 14% |

E_defect − E_perfect = −1812.2715 − (−1848.8366) = 36.565 eV.

With the second sampling of k the same atoms gave this.

```
   1 F= -.18123653E+04 E0= -.18123653E+04  d E =-.956471E-31  mag=     1.0000
```

There the difference is −1812.3653 − (−1848.9131) = 36.548 eV. The error bar is √(0.017² + 0.001²), which is rounded to 0.02 eV.

Against the pure elements, with E_F = 0, E_f = 36.565 + (−55.900) − (−21.045) = 1.71 ± 0.02 eV. It becomes 1.71 + (−1.34) − (−0.21) = 0.58 eV when Se-rich and 1.71 + (−0.59) − (0.00) = 1.12 eV when Se-poor.

##### Charge −1

VASP printed this energy after each step of the relaxation, in eV, and then these last iterations.

```
   1 F= -.18089559E+04 E0= -.18089559E+04  d E =-.127313E-41
   1 F= -.18092576E+04 E0= -.18092576E+04  d E =-.180926E+04
   2 F= -.18092994E+04 E0= -.18092994E+04  d E =-.180930E+04
   3 F= -.18093786E+04 E0= -.18093786E+04  d E =-.180938E+04
   4 F= -.18093967E+04 E0= -.18093967E+04  d E =-.180940E+04
   5 F= -.18094138E+04 E0= -.18094138E+04  d E =-.180941E+04
   6 F= -.18094155E+04 E0= -.18094155E+04  d E =-.180942E+04
   7 F= -.18094209E+04 E0= -.18094209E+04  d E =-.180942E+04
   8 F= -.18094222E+04 E0= -.18094222E+04  d E =-.180942E+04
   9 F= -.18094252E+04 E0= -.18094252E+04  d E =-.180943E+04
  10 F= -.18094282E+04 E0= -.18094282E+04  d E =-.180943E+04
  11 F= -.18094313E+04 E0= -.18094313E+04  d E =-.180943E+04
  12 F= -.18094257E+04 E0= -.18094257E+04  d E =-.180943E+04
  13 F= -.18094385E+04 E0= -.18094385E+04  d E =-.180944E+04
  14 F= -.18094393E+04 E0= -.18094393E+04  d E =-.180944E+04
  15 F= -.18094444E+04 E0= -.18094444E+04  d E =-.180944E+04
  16 F= -.18094379E+04 E0= -.18094379E+04  d E =-.180944E+04
  17 F= -.18094489E+04 E0= -.18094489E+04  d E =-.180945E+04
   1 F= -.18094491E+04 E0= -.18094491E+04  d E =-.248889E-37

       N       E                     dE             d eps       ncg     rms          rms(c)
...
DAV:   3    -0.180945755161E+04    0.37413E-01   -0.28849E-01   952   0.137E+00    0.953E-01
DAV:   4    -0.180945179968E+04    0.57519E-02   -0.16824E-01  1016   0.854E-01    0.545E-01
DAV:   5    -0.180944932616E+04    0.24735E-02   -0.40062E-02   908   0.437E-01    0.293E-01
DAV:   6    -0.180944917878E+04    0.14738E-03   -0.90126E-03   960   0.199E-01    0.190E-01
DAV:   7    -0.180944912969E+04    0.49087E-04   -0.37963E-03   896   0.131E-01    0.116E-01
DAV:   8    -0.180944907478E+04    0.54918E-04   -0.91877E-04   624   0.761E-02
   1 F= -.18094491E+04 E0= -.18094491E+04  d E =-.248889E-37

  free  energy   TOTEN  =     -1809.44907478 eV
  energy  without entropy=    -1809.44907478  energy(sigma->0) =    -1809.44907478
```

At this charge every ion could keep its nominal one. It started from the perfect crystal's positions, slightly shaken. In 19 steps F fell by 0.49 eV, E0 ended at −1809.4491 eV, and the largest force ended at 0.021 eV/Å. Its electrons are even in number, and this run had no unpaired spins. The relaxation and the second sampling of k took 25 min of wall time on 16 CPU cores.

Its atoms are Si 1 to 24, Ti 25 to 32, Se 33 to 104, Ag 105 and Pb 106 to 112. These are the relaxed atoms nearest to the defect, and any others that moved far.

| Atom | From the defect (Å) | Offset x, y, z (Å) | Moved (Å) |
|---|---|---|---|
| Ag105 (the defect's) | 0.00 | 0.00 0.00 0.00 | 0.78 |
| Se63 | 2.56 | 2.19 1.20 0.56 | 0.13 |
| Se35 | 2.60 | −0.90 −2.30 −0.81 | 0.29 |
| Se40 | 2.76 | −1.34 0.18 2.41 | 0.14 |
| Se46 | 3.23 | 2.00 −1.12 −2.28 | 0.13 |
| Si3 | 3.30 | 2.65 −0.48 1.91 | 0.08 |
| Se42 | 3.68 | 2.25 −2.64 1.21 | 0.05 |
| Se51 | 3.76 | 0.80 2.23 −2.92 | 0.09 |
| Si1 | 4.02 | −0.33 −1.38 3.77 | 0.10 |
| Si15 | 4.07 | −3.52 −0.47 1.97 | 0.07 |
| Si18 | 4.11 | 3.03 −2.61 −0.94 | 0.08 |
| Si6 | 4.14 | −3.16 −2.49 −0.99 | 0.10 |
| Ti26 | 4.23 | 0.38 −3.02 −2.93 | 0.14 |
| Se55 | 4.27 | −2.34 3.04 −1.89 | 0.05 |

VASP's levels round the last filled one were these, in eV.

```
 k-point     1 :       0.2300    0.2700   -0.2500
  band No.  band energies     occupation
    354       2.1891      2.00000
    355       2.2306      2.00000
    356       2.2779      2.00000
    357       2.3289      2.00000
    358       2.4249      2.00000
    359       2.6615      2.00000
    360       3.3545      0.00000
    361       3.4097      0.00000
    362       3.4305      0.00000
    363       3.5047      0.00000
    364       3.5833      0.00000
    365       3.6208      0.00000
```

The mean potential at the atoms differs from the perfect cell's so that +0.047 eV is added to each, and the perfect cell's highest filled level, 2.401 eV, is taken away. The shares are from VASP's projections on the atoms.

| Band | Level (eV) | Filling | Atoms spanned | Largest shares |
|---|---|---|---|---|
| 359 | 0.31 | 1.00 | 9.2 | Se46 21%, Ag105 20%, Se63 11% |
| 360 | 1.00 | 0.00 | 5.1 | Ti31 30%, Ti32 30%, Ti30 9% |

VASP's potentials at the atoms were these, in eV.

```
       1 -90.4471       2 -90.4462       3 -90.1751       4 -90.3355       5 -90.4817
       6 -90.4387       7 -90.4695       8 -90.5128       9 -90.3353      10 -90.3864
      11 -90.5150      12 -90.4649      13 -90.4372      14 -90.4536      15 -90.2884
      16 -90.3365      17 -90.4638      18 -90.3559      19 -90.4720      20 -90.5067
      21 -90.3301      22 -90.3957      23 -90.5212      24 -90.4781      25 -59.8480
      26 -59.8514      27 -59.8731      28 -59.8785      29 -59.9385      30 -59.8822
      31 -59.9174      32 -59.9918      33 -59.1510      34 -59.2923      35 -59.3622
      36 -59.4696      37 -59.6330      38 -59.3713      39 -59.4887      40 -59.6624
      41 -59.4473      42 -59.4176      43 -59.5477      44 -59.5563      45 -58.8845
      46 -59.1705      47 -59.5073      48 -59.6421      49 -58.9339      50 -59.4008
      51 -59.2456      52 -59.2302      53 -59.4390      54 -59.5348      55 -59.4734
      56 -59.4127      57 -59.5174      58 -59.6472      59 -59.4298      60 -59.5425
      61 -59.6670      62 -59.6020      63 -58.6197      64 -59.4969      65 -59.4223
      66 -59.7126      67 -58.9020      68 -59.4860      69 -59.2537      70 -59.3876
      71 -59.3938      72 -59.4799      73 -59.6207      74 -59.4080      75 -59.4935
      76 -59.6153      77 -59.4746      78 -59.5160      79 -59.4680      80 -59.5468
      81 -58.8709      82 -59.3429      83 -59.4732      84 -59.6568      85 -58.9418
      86 -59.3885      87 -59.3461      88 -59.2733      89 -59.4737      90 -59.5399
      91 -59.5290      92 -59.4107      93 -59.5137      94 -59.6579      95 -59.4554
      96 -59.5505      97 -59.6462      98 -59.5990      99 -58.7997     100 -59.4611
     101 -59.4384     102 -59.7085     103 -58.8850     104 -59.4859     105 -79.8109
     106-100.6280     107-100.5941     108-100.5914     109-100.5415     110-100.6515
     111-100.6463     112-100.6230
```

The point-charge model gives +0.100 eV for the images. Beyond 6.14 Å the 78 far atoms' potentials differ from the model's by +0.031 V, with a scatter of 0.038 V. So E_corr = 0.100 − (−1)(0.031) = +0.132 eV.

E_defect − E_perfect = −1809.4491 − (−1848.8366) = 39.388 eV.

With the second sampling of k the same atoms gave this.

```
   1 F= -.18095361E+04 E0= -.18095361E+04  d E =-.278339E-31
```

There the difference is −1809.5361 − (−1848.9131) = 39.377 eV. The error bar is √(0.011² + 0.038² + 0.001²), which is rounded to 0.04 eV.

Against the pure elements, with E_F = 0, E_f = 39.388 + (0.132) + (−55.900) − (−21.045) + (−1)(2.317) = 2.35 ± 0.04 eV. It becomes 2.35 + (−1.34) − (−0.21) = 1.21 eV when Se-rich and 2.35 + (−0.59) − (0.00) = 1.75 eV when Se-poor.

##### Its transition levels

Its lowest states cross where E_F = (1.71 − (1.51))/1 = 0.20 eV, from +1 to 0 and E_F = (2.35 − (1.71))/1 = 0.64 eV, from 0 to −1.

#### The Al-on-Si substitute, on site Si6

##### Charge +1, started with one Pb oxidised by two

VASP printed this energy after each step of the relaxation, in eV, and then these last iterations.

```
   1 F= -.18451961E+04 E0= -.18451960E+04  d E =-.208209E-03
   1 F= -.18479682E+04 E0= -.18479682E+04  d E =-.184797E+04
   2 F= -.18492798E+04 E0= -.18492798E+04  d E =-.184928E+04
   3 F= -.18497159E+04 E0= -.18497159E+04  d E =-.184972E+04
   4 F= -.18498657E+04 E0= -.18498657E+04  d E =-.184987E+04
   5 F= -.18500323E+04 E0= -.18500323E+04  d E =-.185003E+04
   6 F= -.18500797E+04 E0= -.18500797E+04  d E =-.185008E+04
   7 F= -.18501402E+04 E0= -.18501402E+04  d E =-.185014E+04
   8 F= -.18501384E+04 E0= -.18501384E+04  d E =-.185014E+04
   9 F= -.18501643E+04 E0= -.18501643E+04  d E =-.185016E+04
  10 F= -.18501694E+04 E0= -.18501694E+04  d E =-.185017E+04
  11 F= -.18501820E+04 E0= -.18501820E+04  d E =-.185018E+04
  12 F= -.18501885E+04 E0= -.18501885E+04  d E =-.185019E+04
  13 F= -.18502024E+04 E0= -.18502024E+04  d E =-.185020E+04
  14 F= -.18502134E+04 E0= -.18502134E+04  d E =-.185021E+04
  15 F= -.18502387E+04 E0= -.18502387E+04  d E =-.185024E+04
  16 F= -.18502701E+04 E0= -.18502701E+04  d E =-.185027E+04
  17 F= -.18502470E+04 E0= -.18502470E+04  d E =-.185025E+04
  18 F= -.18502963E+04 E0= -.18502963E+04  d E =-.185030E+04
  19 F= -.18503371E+04 E0= -.18503371E+04  d E =-.185034E+04
  20 F= -.18503453E+04 E0= -.18503453E+04  d E =-.185035E+04
  21 F= -.18503545E+04 E0= -.18503545E+04  d E =-.185035E+04
  22 F= -.18503620E+04 E0= -.18503620E+04  d E =-.185036E+04
  23 F= -.18503637E+04 E0= -.18503637E+04  d E =-.185036E+04
  24 F= -.18503663E+04 E0= -.18503663E+04  d E =-.185037E+04
   1 F= -.18503670E+04 E0= -.18503670E+04  d E =-.972041E-31

       N       E                     dE             d eps       ncg     rms          rms(c)
...
DAV:   3    -0.185038415274E+04    0.54491E-01   -0.36630E-01   944   0.140E+00    0.109E+00
DAV:   4    -0.185036961292E+04    0.14540E-01   -0.22787E-01  1024   0.995E-01    0.635E-01
DAV:   5    -0.185036787844E+04    0.17345E-02   -0.65290E-02   936   0.515E-01    0.347E-01
DAV:   6    -0.185036752422E+04    0.35422E-03   -0.15349E-02   952   0.275E-01    0.267E-01
DAV:   7    -0.185036702287E+04    0.50135E-03   -0.42634E-03   880   0.135E-01    0.137E-01
DAV:   8    -0.185036699242E+04    0.30444E-04   -0.12242E-03   680   0.794E-02
   1 F= -.18503670E+04 E0= -.18503670E+04  d E =-.972041E-31

  free  energy   TOTEN  =     -1850.36699242 eV
  energy  without entropy=    -1850.36699242  energy(sigma->0) =    -1850.36699242
```

It has 2 holes more than the nominal charges would give. It started from the atoms of charge 0, with that cation's neighbours drawn in. In 26 steps F fell by 5.17 eV, E0 ended at −1850.3670 eV, and the largest force ended at 0.025 eV/Å. Its electrons are even in number, and this run had no unpaired spins. The relaxation and the second sampling of k took 76 min of wall time on 16 CPU cores.

Its atoms are Al 1, Si 2 to 24, Ti 25 to 32, Se 33 to 104 and Pb 105 to 112. These are the relaxed atoms nearest to the defect, and any others that moved far.

| Atom | From the defect (Å) | Offset x, y, z (Å) | Moved (Å) |
|---|---|---|---|
| Al1 (the defect's) | 0.00 | 0.00 0.00 0.00 | 0.14 |
| Se78 | 2.38 | −0.73 −0.10 2.27 | 0.21 |
| Se73 | 2.40 | −0.73 −2.02 −1.06 | 0.11 |
| Se82 | 2.40 | −1.20 1.47 −1.48 | 0.13 |
| Se35 | 2.40 | 2.38 0.24 0.19 | 0.36 |
| Ti30 | 3.38 | −2.71 −0.61 −1.92 | 0.14 |
| Si15 | 3.62 | −0.42 1.99 3.00 | 0.09 |
| Se34 | 3.62 | 1.48 0.39 −3.28 | 0.10 |
| Se71 | 3.72 | −3.67 −0.36 0.46 | 0.53 |
| Pb105 | 3.77 | 2.06 3.12 0.48 | 0.83 |
| Ti26 | 3.86 | 3.22 −0.70 −2.00 | 0.18 |
| Ti25 | 3.95 | 0.48 −1.85 −3.46 | 0.14 |
| Se99 | 4.09 | −0.81 3.68 1.57 | 0.17 |
| Pb109 | 4.16 | −3.13 2.73 0.16 | 0.28 |
| Se70 | 5.53 | −4.65 0.56 −2.95 | 0.31 |
| Si18 | 5.91 | −5.90 −0.14 0.19 | 0.43 |
| Se42 | 5.92 | 5.46 −0.33 2.27 | 0.37 |
| Se63 | 6.14 | 5.08 3.22 1.22 | 0.68 |
| Se46 | 6.24 | 5.88 1.98 −0.74 | 1.24 |

These pairs are much closer than any of their kind in the perfect crystal: Se–Se at 2.45 Å.

VASP's levels round the last filled one were these, in eV.

```
 k-point     1 :       0.2300    0.2700   -0.2500
  band No.  band energies     occupation
    354       2.2220      2.00000
    355       2.2451      2.00000
    356       2.2750      2.00000
    357       2.3153      2.00000
    358       2.3260      2.00000
    359       2.4126      2.00000
    360       3.3196      0.00000
    361       3.4252      0.00000
    362       3.4526      0.00000
    363       3.4867      0.00000
    364       3.5288      0.00000
    365       3.6364      0.00000
```

The mean potential at the atoms differs from the perfect cell's so that +0.011 eV is added to each, and the perfect cell's highest filled level, 2.401 eV, is taken away. The shares are from VASP's projections on the atoms.

| Band | Level (eV) | Filling | Atoms spanned | Largest shares |
|---|---|---|---|---|
| 359 | 0.02 | 1.00 | 34.2 | Se87 7%, Se65 6%, Se52 5% |
| 360 | 0.93 | 0.00 | 5 | Ti25 33%, Ti26 22%, Ti30 18% |

VASP's potentials at the atoms were these, in eV.

```
       1 -80.6035       2 -90.5418       3 -90.3947       4 -90.6676       5 -90.2277
       6 -90.4828       7 -90.3321       8 -90.3648       9 -90.1834      10 -90.2032
      11 -90.3756      12 -90.3961      13 -90.4419      14 -90.3052      15 -90.2863
      16 -90.1932      17 -90.4087      18 -90.5815      19 -90.2721      20 -90.3127
      21 -90.1888      22 -90.2210      23 -90.3721      24 -90.3528      25 -60.0567
      26 -59.8049      27 -59.8242      28 -59.9262      29 -59.9305      30 -60.0454
      31 -59.8608      32 -59.8483      33 -59.4004      34 -59.3029      35 -59.2891
      36 -59.4773      37 -59.6608      38 -59.7102      39 -59.5243      40 -59.8415
      41 -59.3848      42 -59.7230      43 -59.5670      44 -59.4682      45 -58.7353
      46 -60.4208      47 -59.4401      48 -59.5620      49 -58.7617      50 -59.2849
      51 -59.1983      52 -59.1687      53 -59.4107      54 -59.3706      55 -59.5186
      56 -59.2286      57 -59.4141      58 -59.5442      59 -59.3361      60 -59.4327
      61 -59.5216      62 -59.4186      63 -60.3519      64 -59.3730      65 -59.2988
      66 -59.5674      67 -58.7913      68 -59.3070      69 -59.2129      70 -59.3806
      71 -59.3918      72 -59.3837      73 -59.3225      74 -59.4137      75 -59.4057
      76 -59.7705      77 -59.4123      78 -59.0571      79 -59.5977      80 -59.4331
      81 -58.7609      82 -59.1131      83 -59.4316      84 -59.5223      85 -58.7772
      86 -59.2801      87 -59.2577      88 -59.1752      89 -59.3321      90 -59.3254
      91 -59.4294      92 -59.2612      93 -59.3304      94 -59.4831      95 -59.3361
      96 -59.4228      97 -59.5258      98 -59.4296      99 -59.1726     100 -59.3762
     101 -59.3392     102 -59.5110     103 -58.7395     104 -59.3049     105-100.8707
     106-100.5178     107-100.5209     108-100.4553     109-100.5136     110-100.5329
     111-100.4766     112-100.4780
```

The point-charge model gives +0.100 eV for the images. Beyond 6.14 Å the 75 far atoms' potentials differ from the model's by +0.041 V, with a scatter of 0.213 V. So E_corr = 0.100 − (+1)(0.041) = +0.059 eV.

E_defect − E_perfect = −1850.3670 − (−1848.8366) = −1.530 eV.

With the second sampling of k the same atoms gave this.

```
   1 F= -.18504494E+04 E0= -.18504494E+04  d E =-.307835E-22
```

There the difference is −1850.4494 − (−1848.9131) = −1.536 eV. The error bar is √(0.006² + 0.213² + 0.001²), which is rounded to 0.22 eV.

Against the pure elements, with E_F = 0, E_f = −1.530 + (0.059) + (−8.702) − (−6.666) + (+1)(2.317) = −1.19 ± 0.22 eV. It becomes −1.19 + (−1.44) − (−2.57) = −0.06 eV when Se-rich and −1.19 + (0.06) − (−1.45) = 0.32 eV when Se-poor.

##### Charge +1, another start, with two parallel spins

VASP printed this energy after each step of the relaxation, in eV, and then these last iterations.

```
   1 F= -.18496400E+04 E0= -.18496366E+04  d E =-.680386E-02  mag=     2.0000
   1 F= -.18496577E+04 E0= -.18496575E+04  d E =-.184966E+04  mag=     2.0000
   2 F= -.18496637E+04 E0= -.18496636E+04  d E =-.184966E+04  mag=     2.0000
   3 F= -.18496670E+04 E0= -.18496668E+04  d E =-.184967E+04  mag=     2.0000
   4 F= -.18496701E+04 E0= -.18496699E+04  d E =-.184967E+04  mag=     2.0000
   5 F= -.18496714E+04 E0= -.18496713E+04  d E =-.184967E+04  mag=     2.0000
   1 F= -.18496730E+04 E0= -.18496729E+04  d E =-.128206E-03  mag=     2.0000
   1 F= -.18496702E+04 E0= -.18496702E+04  d E =-.907688E-05  mag=     2.0000
   1 F= -.18496813E+04 E0= -.18496813E+04  d E =-.210741E-05  mag=     2.0000
   1 F= -.18496990E+04 E0= -.18496990E+04  d E =-.857124E-12  mag=     2.0000
   1 F= -.18497194E+04 E0= -.18497194E+04  d E =-.463750E-17  mag=     2.0000
   1 F= -.18497451E+04 E0= -.18497451E+04  d E =-.153997E-21  mag=     2.0000
   1 F= -.18497576E+04 E0= -.18497576E+04  d E =-.902574E-12  mag=     2.0000
   1 F= -.18497672E+04 E0= -.18497672E+04  d E =-.739973E-21  mag=     2.0000
   1 F= -.18497718E+04 E0= -.18497718E+04  d E =-.629224E-21  mag=     2.0000
   1 F= -.18497743E+04 E0= -.18497743E+04  d E =-.168036E-20  mag=     2.0000
   1 F= -.18497758E+04 E0= -.18497758E+04  d E =-.773821E-19  mag=     2.0000

       N       E                     dE             d eps       ncg     rms          rms(c)
...
DAV:   6    -0.184978705926E+04    0.11007E-01   -0.15974E-01  1996   0.825E-01    0.705E-01
DAV:   7    -0.184977998535E+04    0.70739E-02   -0.64039E-02  1936   0.540E-01    0.368E-01
DAV:   8    -0.184977721057E+04    0.27748E-02   -0.20764E-02  1864   0.309E-01    0.226E-01
DAV:   9    -0.184977637491E+04    0.83565E-03   -0.84524E-03  1880   0.220E-01    0.183E-01
DAV:  10    -0.184977600576E+04    0.36915E-03   -0.46642E-03  1888   0.148E-01    0.132E-01
DAV:  11    -0.184977581664E+04    0.18912E-03   -0.13527E-03  1328   0.821E-02
   1 F= -.18497758E+04 E0= -.18497758E+04  d E =-.773821E-19  mag=     2.0000

  free  energy   TOTEN  =     -1849.77581664 eV
  energy  without entropy=    -1849.77581664  energy(sigma->0) =    -1849.77581664
```

It has 2 holes more than the nominal charges would give. It started from the neutral state's atoms. In 17 steps F fell by 0.14 eV, E0 ended at −1849.7758 eV, and the largest force ended at 0.044 eV/Å. The cell's moment was held at 2.00 μB. The relaxation and the second sampling of k took 70 min of wall time on 16 CPU cores.

Its atoms are Al 1, Si 2 to 24, Ti 25 to 32, Se 33 to 104 and Pb 105 to 112. These are the relaxed atoms nearest to the defect, and any others that moved far or hold much spin, with the moments that VASP found in their spheres.

| Atom | From the defect (Å) | Offset x, y, z (Å) | Moved (Å) | Moment (μB) |
|---|---|---|---|---|
| Al1 (the defect's) | 0.00 | 0.00 0.00 0.00 | 0.17 | 0.00 |
| Se78 | 2.38 | −0.77 −0.15 2.24 | 0.19 | 0.00 |
| Se73 | 2.39 | −0.62 −2.04 −1.09 | 0.15 | 0.01 |
| Se35 | 2.40 | 2.37 0.21 0.23 | 0.37 | 0.01 |
| Se82 | 2.40 | −1.21 1.45 −1.48 | 0.09 | 0.00 |
| Ti30 | 3.34 | −2.63 −0.66 −1.95 | 0.20 | 0.04 |
| Si15 | 3.58 | −0.50 1.95 2.97 | 0.12 | 0.00 |
| Se34 | 3.74 | 1.67 0.50 −3.31 | 0.18 | 0.01 |
| Se71 | 3.79 | −3.76 −0.27 0.35 | 0.32 | 0.00 |
| Pb105 | 3.89 | 2.34 3.05 0.58 | 0.67 | 0.00 |
| Ti25 | 3.94 | 0.69 −1.76 −3.46 | 0.17 | 0.01 |
| Ti26 | 4.01 | 3.47 −0.49 −1.97 | 0.21 | −0.01 |
| Se99 | 4.07 | −0.94 3.64 1.57 | 0.02 | 0.00 |
| Pb109 | 4.21 | −3.21 2.71 0.15 | 0.16 | 0.00 |
| Se65 | 5.52 | 0.10 3.74 −4.07 | 0.41 | 0.25 |
| Se46 | 5.71 | 5.38 1.39 −1.31 | 0.46 | 0.27 |
| Si18 | 6.01 | −6.01 −0.27 0.04 | 0.31 | 0.00 |
| Se63 | 6.25 | 5.09 3.39 1.31 | 0.40 | 0.13 |
| Se49 | 6.92 | 0.37 1.74 −6.69 | 0.44 | 0.14 |
| Pb108 | 6.98 | 3.12 1.97 −5.93 | 0.69 | 0.00 |
| Se59 | 8.06 | 3.17 4.89 −5.57 | 0.33 | 0.01 |

VASP's levels round the last filled one were these, in eV.

```
 spin component 1
 k-point     1 :       0.2300    0.2700   -0.2500
  band No.  band energies     occupation
    355       2.2364      1.00000
    356       2.2622      1.00000
    357       2.3116      1.00000
    358       2.3396      1.00000
    359       2.4205      1.00000
    360       2.5708      1.00000
    361       3.3638      0.00000
    362       3.4082      0.00000
    363       3.4965      0.00000
    364       3.5466      0.00000
    365       3.5651      0.00000
    366       3.6306      0.00000
 spin component 2
 k-point     1 :       0.2300    0.2700   -0.2500
  band No.  band energies     occupation
    353       2.1934      1.00000
    354       2.2283      1.00000
    355       2.2466      1.00000
    356       2.2935      1.00000
    357       2.3361      1.00000
    358       2.3769      1.00000
    359       2.8268      0.00000
    360       2.9759      0.00000
    361       3.3925      0.00000
    362       3.4244      0.00000
    363       3.5100      0.00000
    364       3.5773      0.00000
```

The mean potential at the atoms differs from the perfect cell's so that +0.014 eV is added to each, and the perfect cell's highest filled level, 2.401 eV, is taken away. The shares are from VASP's projections on the atoms.

| Spin | Band | Level (eV) | Filling | Atoms spanned | Largest shares |
|---|---|---|---|---|---|
| up | 360 | 0.18 | 1.00 | 15.4 | Se46 17%, Se70 11%, Se63 9% |
| up | 361 | 0.98 | 0.00 | 3.9 | Ti31 35%, Ti32 35%, Ti28 7% |
| down | 358 | −0.01 | 1.00 | 36.8 | Se33 7%, Se69 5%, Se83 5% |
| down | 359 | 0.44 | 0.00 | 8.1 | Se65 27%, Se49 16%, Ti31 8% |
| down | 360 | 0.59 | 0.00 | 8.2 | Se46 28%, Se63 14%, Ti30 9% |

VASP's potentials at the atoms were these, in eV.

```
       1 -80.4303       2 -90.4312       3 -90.3513       4 -90.2891       5 -90.1968
       6 -90.3901       7 -90.4050       8 -90.5198       9 -90.2391      10 -90.4076
      11 -90.5500      12 -90.4695      13 -90.3221      14 -90.2619      15 -90.1649
      16 -90.1969      17 -90.3515      18 -90.3582      19 -90.3277      20 -90.4277
      21 -90.2232      22 -90.4013      23 -90.4524      24 -90.4148      25 -59.9278
      26 -59.8628      27 -59.9617      28 -59.9890      29 -59.8128      30 -59.8970
      31 -59.9390      32 -59.9906      33 -59.2040      34 -59.2063      35 -59.1849
      36 -59.4372      37 -59.5590      38 -59.4163      39 -59.4237      40 -59.7611
      41 -59.3590      42 -59.4380      43 -59.5179      44 -59.4476      45 -58.7686
      46 -59.7441      47 -59.3773      48 -59.5366      49 -59.2525      50 -59.2380
      51 -59.3180      52 -59.3218      53 -59.4376      54 -59.5050      55 -59.6421
      56 -59.2769      57 -59.5015      58 -59.5686      59 -59.6630      60 -59.4910
      61 -59.6477      62 -59.5609      63 -59.1322      64 -59.4838      65 -59.8324
      66 -59.8658      67 -58.7338      68 -59.5111      69 -59.1212      70 -59.4439
      71 -59.3492      72 -59.3197      73 -59.2417      74 -59.2853      75 -59.3247
      76 -59.5476      77 -59.3845      78 -58.9434      79 -59.4829      80 -59.4268
      81 -58.7667      82 -58.9990      83 -59.3493      84 -59.5310      85 -59.0862
      86 -59.2603      87 -59.5243      88 -59.2998      89 -59.4027      90 -59.4138
      91 -59.5453      92 -59.3009      93 -59.3880      94 -59.5077      95 -59.4348
      96 -59.4687      97 -59.6409      98 -59.6098      99 -58.8976     100 -59.4199
     101 -59.4592     102 -59.6749     103 -58.7625     104 -59.4574     105-100.5244
     106-100.4628     107-100.5017     108-100.7297     109-100.4400     110-100.5384
     111-100.5444     112-100.6292
```

The point-charge model gives +0.100 eV for the images. Beyond 6.14 Å the 74 far atoms' potentials differ from the model's by +0.074 V, with a scatter of 0.100 V. So E_corr = 0.100 − (+1)(0.074) = +0.026 eV.

E_defect − E_perfect = −1849.7758 − (−1848.8366) = −0.939 eV.

With the second sampling of k the same atoms gave this.

```
   1 F= -.18498881E+04 E0= -.18498881E+04  d E =-.368020E-18  mag=     1.9999
```

There the difference is −1849.8881 − (−1848.9131) = −0.975 eV. The error bar is √(0.036² + 0.100² + 0.004²), which is rounded to 0.11 eV.

Against the pure elements, with E_F = 0, E_f = −0.939 + (0.026) + (−8.702) − (−6.666) + (+1)(2.317) = −0.63 ± 0.11 eV. It becomes −0.63 + (−1.44) − (−2.57) = 0.50 eV when Se-rich and −0.63 + (0.06) − (−1.45) = 0.88 eV when Se-poor. The first start shown for this charge has a formation energy lower by 0.558 eV, and that one counts.

##### Charge 0

VASP printed this energy after each step of the relaxation, in eV, and then these last iterations.

```
   1 F= -.18468725E+04 E0= -.18468720E+04  d E =-.971804E-03  mag=     0.9721
   1 F= -.18469972E+04 E0= -.18469970E+04  d E =-.184700E+04  mag=     0.9910
   2 F= -.18471374E+04 E0= -.18471372E+04  d E =-.184714E+04  mag=     0.9914
   3 F= -.18471416E+04 E0= -.18471414E+04  d E =-.184714E+04  mag=     0.9909
   4 F= -.18471606E+04 E0= -.18471605E+04  d E =-.184716E+04  mag=     0.9920
   5 F= -.18471609E+04 E0= -.18471608E+04  d E =-.184716E+04  mag=     0.9950
   6 F= -.18471686E+04 E0= -.18471685E+04  d E =-.184717E+04  mag=     0.9967
   7 F= -.18471729E+04 E0= -.18471728E+04  d E =-.184717E+04  mag=     0.9990
   8 F= -.18471884E+04 E0= -.18471884E+04  d E =-.184719E+04  mag=     1.0004
   9 F= -.18471778E+04 E0= -.18471778E+04  d E =-.184718E+04  mag=     1.0000
  10 F= -.18472225E+04 E0= -.18472225E+04  d E =-.184722E+04  mag=     1.0002
  11 F= -.18472369E+04 E0= -.18472369E+04  d E =-.184724E+04  mag=     1.0004
  12 F= -.18472587E+04 E0= -.18472587E+04  d E =-.184726E+04  mag=     0.9999
  13 F= -.18472647E+04 E0= -.18472647E+04  d E =-.184726E+04  mag=     0.9998
  14 F= -.18472735E+04 E0= -.18472735E+04  d E =-.184727E+04  mag=     1.0000
  15 F= -.18472753E+04 E0= -.18472753E+04  d E =-.184728E+04  mag=     1.0002
  16 F= -.18472778E+04 E0= -.18472778E+04  d E =-.184728E+04  mag=     1.0000
  17 F= -.18472764E+04 E0= -.18472764E+04  d E =-.184728E+04  mag=     1.0001
  18 F= -.18472790E+04 E0= -.18472790E+04  d E =-.184728E+04  mag=     1.0001
  19 F= -.18472763E+04 E0= -.18472763E+04  d E =-.184728E+04  mag=     1.0001
   1 F= -.18472786E+04 E0= -.18472786E+04  d E =-.448344E-30  mag=     1.0000
   1 F= -.18472537E+04 E0= -.18472537E+04  d E =-.262839E-26  mag=     1.0000
   1 F= -.18472790E+04 E0= -.18472790E+04  d E =-.337595E-40  mag=     1.0000

       N       E                     dE             d eps       ncg     rms          rms(c)
...
DAV:   7    -0.184728357334E+04    0.40538E-02   -0.97575E-02  1944   0.614E-01    0.532E-01
DAV:   8    -0.184728047301E+04    0.31003E-02   -0.41008E-02  1912   0.442E-01    0.302E-01
DAV:   9    -0.184727954463E+04    0.92837E-03   -0.10825E-02  1856   0.257E-01    0.200E-01
DAV:  10    -0.184727929771E+04    0.24693E-03   -0.56062E-03  1888   0.161E-01    0.157E-01
DAV:  11    -0.184727905748E+04    0.24022E-03   -0.20623E-03  1576   0.960E-02    0.616E-02
DAV:  12    -0.184727903003E+04    0.27448E-04   -0.62014E-04   984   0.624E-02
   1 F= -.18472790E+04 E0= -.18472790E+04  d E =-.337595E-40  mag=     1.0000

  free  energy   TOTEN  =     -1847.27903003 eV
  energy  without entropy=    -1847.27903003  energy(sigma->0) =    -1847.27903003
```

It has 1 hole more than the nominal charges would give. It started from PET-MAD's structure, with the bonds round one or two ions bent to hold the extra charge, slightly shaken. In 23 steps F fell by 0.41 eV, E0 ended at −1847.2790 eV, and the largest force ended at 0.027 eV/Å. The cell's moment is 1.00 μB. The relaxation and the second sampling of k took 103 min of wall time on 16 CPU cores.

Its atoms are Al 1, Si 2 to 24, Ti 25 to 32, Se 33 to 104 and Pb 105 to 112. These are the relaxed atoms nearest to the defect, and any others that moved far or hold much spin, with the moments that VASP found in their spheres.

| Atom | From the defect (Å) | Offset x, y, z (Å) | Moved (Å) | Moment (μB) |
|---|---|---|---|---|
| Al1 (the defect's) | 0.00 | 0.00 0.00 0.00 | 0.15 | 0.00 |
| Se78 | 2.38 | −0.77 −0.16 2.24 | 0.15 | 0.00 |
| Se82 | 2.39 | −1.24 1.42 −1.47 | 0.13 | 0.00 |
| Se73 | 2.39 | −0.64 −2.05 −1.05 | 0.12 | 0.01 |
| Se35 | 2.40 | 2.38 0.21 0.23 | 0.37 | 0.02 |
| Ti30 | 3.36 | −2.66 −0.69 −1.93 | 0.15 | 0.05 |
| Si15 | 3.58 | −0.47 1.93 2.98 | 0.09 | 0.00 |
| Se34 | 3.64 | 1.61 0.39 −3.25 | 0.06 | 0.01 |
| Se71 | 3.81 | −3.78 −0.30 0.37 | 0.30 | 0.00 |
| Ti25 | 3.94 | 0.67 −1.86 −3.41 | 0.10 | 0.01 |
| Pb105 | 3.94 | 2.40 3.07 0.60 | 0.63 | 0.00 |
| Ti26 | 4.02 | 3.47 −0.55 −1.95 | 0.16 | −0.01 |
| Se99 | 4.06 | −0.91 3.62 1.59 | 0.04 | 0.00 |
| Pb109 | 4.20 | −3.20 2.72 0.19 | 0.16 | 0.00 |
| Se46 | 5.70 | 5.37 1.35 −1.32 | 0.43 | 0.26 |
| Se63 | 6.31 | 5.12 3.42 1.38 | 0.35 | 0.09 |

VASP's levels round the last filled one were these, in eV.

```
 spin component 1
 k-point     1 :       0.2300    0.2700   -0.2500
  band No.  band energies     occupation
    355       2.2154      1.00000
    356       2.2490      1.00000
    357       2.2729      1.00000
    358       2.2990      1.00000
    359       2.3500      1.00000
    360       2.5055      1.00000
    361       3.3996      0.00000
    362       3.4320      0.00000
    363       3.4703      0.00000
    364       3.5152      0.00000
    365       3.5782      0.00000
    366       3.6351      0.00000
 spin component 2
 k-point     1 :       0.2300    0.2700   -0.2500
  band No.  band energies     occupation
    354       2.2083      1.00000
    355       2.2202      1.00000
    356       2.2560      1.00000
    357       2.2896      1.00000
    358       2.3167      1.00000
    359       2.3742      1.00000
    360       2.8898      0.00000
    361       3.4031      0.00000
    362       3.4375      0.00000
    363       3.4814      0.00000
    364       3.5527      0.00000
    365       3.6076      0.00000
```

The mean potential at the atoms differs from the perfect cell's so that +0.001 eV is added to each, and the perfect cell's highest filled level, 2.401 eV, is taken away. The shares are from VASP's projections on the atoms.

| Spin | Band | Level (eV) | Filling | Atoms spanned | Largest shares |
|---|---|---|---|---|---|
| up | 360 | 0.11 | 1.00 | 15.8 | Se46 17%, Se70 11%, Se63 8% |
| up | 361 | 1.00 | 0.00 | 6.2 | Ti31 21%, Ti28 20%, Ti27 19% |
| down | 359 | −0.03 | 1.00 | 41.3 | Se87 6%, Se65 5%, Se52 4% |
| down | 360 | 0.49 | 0.00 | 7.9 | Se46 29%, Se63 11%, Ti30 10% |

E_defect − E_perfect = −1847.2790 − (−1848.8366) = 1.558 eV.

With the second sampling of k the same atoms gave this.

```
   1 F= -.18473685E+04 E0= -.18473685E+04  d E =-.979779E-12  mag=     1.0000
```

There the difference is −1847.3685 − (−1848.9131) = 1.545 eV. The error bar is √(0.013² + 0.001²), which is rounded to 0.02 eV.

Against the pure elements, with E_F = 0, E_f = 1.558 + (−8.702) − (−6.666) = −0.48 ± 0.02 eV. It becomes −0.48 + (−1.44) − (−2.57) = 0.65 eV when Se-rich and −0.48 + (0.06) − (−1.45) = 1.03 eV when Se-poor.

##### Charge −1

VASP printed this energy after each step of the relaxation, in eV, and then these last iterations.

```
   1 F= -.18443316E+04 E0= -.18443316E+04  d E =-.133229E-40
   1 F= -.18444500E+04 E0= -.18444500E+04  d E =-.184445E+04
   2 F= -.18446359E+04 E0= -.18446359E+04  d E =-.184464E+04
   3 F= -.18446617E+04 E0= -.18446617E+04  d E =-.184466E+04
   4 F= -.18446937E+04 E0= -.18446937E+04  d E =-.184469E+04
   5 F= -.18446907E+04 E0= -.18446907E+04  d E =-.184469E+04
   6 F= -.18446998E+04 E0= -.18446998E+04  d E =-.184470E+04
   1 F= -.18446991E+04 E0= -.18446991E+04  d E =-.631015E-12

       N       E                     dE             d eps       ncg     rms          rms(c)
...
DAV:   3    -0.184472501422E+04    0.76587E-01   -0.61131E-01   968   0.163E+00    0.120E+00
DAV:   4    -0.184470043651E+04    0.24578E-01   -0.31763E-01  1000   0.110E+00    0.645E-01
DAV:   5    -0.184470003920E+04    0.39730E-03   -0.89637E-02   912   0.606E-01    0.396E-01
DAV:   6    -0.184469971750E+04    0.32170E-03   -0.18518E-02   936   0.267E-01    0.305E-01
DAV:   7    -0.184469918546E+04    0.53204E-03   -0.37986E-03   872   0.133E-01    0.186E-01
DAV:   8    -0.184469909866E+04    0.86797E-04   -0.21279E-03   800   0.102E-01
   1 F= -.18446991E+04 E0= -.18446991E+04  d E =-.631015E-12

  free  energy   TOTEN  =     -1844.69909866 eV
  energy  without entropy=    -1844.69909866  energy(sigma->0) =    -1844.69909866
```

At this charge every ion could keep its nominal one. It started from the perfect crystal's positions, slightly shaken. In 8 steps F fell by 0.37 eV, E0 ended at −1844.6991 eV, and the largest force ended at 0.046 eV/Å. Its electrons are even in number, and this run had no unpaired spins. The relaxation and the second sampling of k took 41 min of wall time on 16 CPU cores.

Its atoms are Al 1, Si 2 to 24, Ti 25 to 32, Se 33 to 104 and Pb 105 to 112. These are the relaxed atoms nearest to the defect, and any others that moved far.

| Atom | From the defect (Å) | Offset x, y, z (Å) | Moved (Å) |
|---|---|---|---|
| Al1 (the defect's) | 0.00 | 0.00 0.00 0.00 | 0.04 |
| Se78 | 2.37 | −0.80 −0.10 2.23 | 0.08 |
| Se35 | 2.37 | 2.35 −0.06 0.31 | 0.10 |
| Se73 | 2.39 | −0.67 −2.01 −1.11 | 0.08 |
| Se82 | 2.40 | −1.20 1.49 −1.45 | 0.15 |
| Ti30 | 3.36 | −2.65 −0.57 −1.98 | 0.04 |
| Si15 | 3.57 | −0.35 1.98 2.95 | 0.05 |
| Se34 | 3.63 | 1.63 0.45 −3.21 | 0.04 |
| Se71 | 3.86 | −3.85 −0.07 0.27 | 0.05 |
| Ti25 | 3.96 | 0.71 −1.83 −3.43 | 0.05 |
| Ti26 | 3.98 | 3.44 −0.57 −1.92 | 0.05 |
| Pb105 | 4.11 | 2.97 2.81 0.30 | 0.11 |
| Se99 | 4.12 | −0.81 3.70 1.62 | 0.03 |
| Pb109 | 4.24 | −3.12 2.86 0.25 | 0.07 |

VASP's levels round the last filled one were these, in eV.

```
 k-point     1 :       0.2300    0.2700   -0.2500
  band No.  band energies     occupation
    355       2.2045      2.00000
    356       2.2628      2.00000
    357       2.2927      2.00000
    358       2.3125      2.00000
    359       2.3198      2.00000
    360       2.4516      2.00000
    361       3.3698      0.00000
    362       3.4141      0.00000
    363       3.4802      0.00000
    364       3.5732      0.00000
    365       3.5942      0.00000
    366       3.6850      0.00000
```

The mean potential at the atoms differs from the perfect cell's so that −0.010 eV is added to each, and the perfect cell's highest filled level, 2.401 eV, is taken away. The shares are from VASP's projections on the atoms.

| Band | Level (eV) | Filling | Atoms spanned | Largest shares |
|---|---|---|---|---|
| 360 | 0.04 | 1.00 | 33.4 | Se70 6%, Se46 5%, Se34 5% |
| 361 | 0.96 | 0.00 | 6.1 | Ti31 21%, Ti27 20%, Ti28 20% |

VASP's potentials at the atoms were these, in eV.

```
       1 -80.4010       2 -90.3871       3 -90.3880       4 -90.2336       5 -90.2757
       6 -90.3781       7 -90.4359       8 -90.4717       9 -90.3043      10 -90.3555
      11 -90.4976      12 -90.4586      13 -90.3657      14 -90.3589      15 -90.1339
      16 -90.2683      17 -90.3949      18 -90.4021      19 -90.4213      20 -90.4648
      21 -90.2892      22 -90.3490      23 -90.5005      24 -90.4532      25 -59.8870
      26 -59.8160      27 -59.9007      28 -59.9442      29 -59.7611      30 -59.8521
      31 -59.9128      32 -59.9222      33 -59.1600      34 -59.2483      35 -58.9849
      36 -59.4176      37 -59.5712      38 -59.3599      39 -59.4247      40 -59.5495
      41 -59.3562      42 -59.4381      43 -59.3722      44 -59.4810      45 -58.8457
      46 -59.2882      47 -59.4008      48 -59.6078      49 -58.9030      50 -59.3257
      51 -59.3246      52 -59.2571      53 -59.4432      54 -59.4985      55 -59.5077
      56 -59.3591      57 -59.4796      58 -59.6255      59 -59.4150      60 -59.5295
      61 -59.6440      62 -59.5685      63 -58.7829      64 -59.4878      65 -59.4131
      66 -59.6533      67 -58.8363      68 -59.4503      69 -59.0935      70 -59.2509
      71 -59.3244      72 -59.4006      73 -59.2475      74 -59.2886      75 -59.4089
      76 -59.5317      77 -59.3927      78 -58.9233      79 -59.4447      80 -59.4838
      81 -58.8293      82 -58.9741      83 -59.3967      84 -59.5986      85 -58.8960
      86 -59.3262      87 -59.3390      88 -59.2553      89 -59.4150      90 -59.4899
      91 -59.5126      92 -59.3624      93 -59.4705      94 -59.5832      95 -59.4177
      96 -59.5182      97 -59.6426      98 -59.5639      99 -58.7431     100 -59.4701
     101 -59.4119     102 -59.6588     103 -58.8211     104 -59.4452     105-100.4273
     106-100.5554     107-100.5936     108-100.5734     109-100.3922     110-100.5721
     111-100.5603     112-100.5694
```

The point-charge model gives +0.100 eV for the images. Beyond 6.14 Å the 75 far atoms' potentials differ from the model's by −0.013 V, with a scatter of 0.033 V. So E_corr = 0.100 − (−1)(−0.013) = +0.087 eV.

E_defect − E_perfect = −1844.6991 − (−1848.8366) = 4.138 eV.

With the second sampling of k the same atoms gave this.

```
   1 F= -.18447664E+04 E0= -.18447664E+04  d E =-.355805E-19
```

There the difference is −1844.7664 − (−1848.9131) = 4.147 eV. The error bar is √(0.009² + 0.033² + 0.003²), which is rounded to 0.04 eV.

Against the pure elements, with E_F = 0, E_f = 4.138 + (0.087) + (−8.702) − (−6.666) + (−1)(2.317) = −0.13 ± 0.04 eV. It becomes −0.13 + (−1.44) − (−2.57) = 1.00 eV when Se-rich and −0.13 + (0.06) − (−1.45) = 1.38 eV when Se-poor.

##### Its transition levels

Its lowest states cross where E_F = (−0.13 − (−1.19))/2 = 0.53 eV, from +1 to −1.

#### The P-on-Se substitute, on site Se5

##### Charge +1, started with one Pb oxidised by two

VASP printed this energy after each step of the relaxation, in eV, and then these last iterations.

```
   1 F= -.18386463E+04 E0= -.18386412E+04  d E =-.101288E-01
   1 F= -.18410375E+04 E0= -.18410266E+04  d E =-.184104E+04
   2 F= -.18427625E+04 E0= -.18427619E+04  d E =-.184276E+04
   3 F= -.18438721E+04 E0= -.18438721E+04  d E =-.184387E+04
   4 F= -.18442205E+04 E0= -.18442205E+04  d E =-.184422E+04
   5 F= -.18444882E+04 E0= -.18444882E+04  d E =-.184449E+04
   6 F= -.18446911E+04 E0= -.18446911E+04  d E =-.184469E+04
   7 F= -.18449126E+04 E0= -.18449126E+04  d E =-.184491E+04
   8 F= -.18449283E+04 E0= -.18449283E+04  d E =-.184493E+04
   9 F= -.18450110E+04 E0= -.18450110E+04  d E =-.184501E+04
  10 F= -.18450155E+04 E0= -.18450155E+04  d E =-.184502E+04
  11 F= -.18450770E+04 E0= -.18450770E+04  d E =-.184508E+04
  12 F= -.18450793E+04 E0= -.18450793E+04  d E =-.184508E+04
  13 F= -.18451018E+04 E0= -.18451018E+04  d E =-.184510E+04
  14 F= -.18451058E+04 E0= -.18451058E+04  d E =-.184511E+04
  15 F= -.18451164E+04 E0= -.18451164E+04  d E =-.184512E+04
  16 F= -.18451168E+04 E0= -.18451168E+04  d E =-.184512E+04
  17 F= -.18451232E+04 E0= -.18451232E+04  d E =-.184512E+04
  18 F= -.18451244E+04 E0= -.18451244E+04  d E =-.184512E+04
  19 F= -.18451269E+04 E0= -.18451269E+04  d E =-.184513E+04
  20 F= -.18451273E+04 E0= -.18451273E+04  d E =-.184513E+04
   1 F= -.18451291E+04 E0= -.18451291E+04  d E =-.218649E-27

       N       E                     dE             d eps       ncg     rms          rms(c)
...
DAV:   4    -0.184513423517E+04   -0.77304E-02   -0.18665E-01  1048   0.854E-01    0.761E-01
DAV:   5    -0.184513006892E+04    0.41662E-02   -0.72962E-02   968   0.577E-01    0.395E-01
DAV:   6    -0.184512916281E+04    0.90611E-03   -0.11404E-02   988   0.225E-01    0.222E-01
DAV:   7    -0.184512928226E+04   -0.11945E-03   -0.51985E-03   920   0.134E-01    0.130E-01
DAV:   8    -0.184512915819E+04    0.12407E-03   -0.26632E-03   848   0.112E-01    0.771E-02
DAV:   9    -0.184512911144E+04    0.46750E-04   -0.25632E-04   424   0.483E-02
   1 F= -.18451291E+04 E0= -.18451291E+04  d E =-.218649E-27

  free  energy   TOTEN  =     -1845.12911144 eV
  energy  without entropy=    -1845.12911144  energy(sigma->0) =    -1845.12911144
```

It has 2 holes more than the nominal charges would give. It started from the atoms of charge 0, with that cation's neighbours drawn in. In 22 steps F fell by 6.48 eV, E0 ended at −1845.1291 eV, and the largest force ended at 0.042 eV/Å. Its electrons are even in number, and this run had no unpaired spins. The relaxation and the second sampling of k took 59 min of wall time on 16 CPU cores.

Its atoms are Si 1 to 24, P 25, Ti 26 to 33, Se 34 to 104 and Pb 105 to 112. These are the relaxed atoms nearest to the defect, and any others that moved far.

| Atom | From the defect (Å) | Offset x, y, z (Å) | Moved (Å) |
|---|---|---|---|
| P25 (the defect's) | 0.00 | 0.00 0.00 0.00 | 0.54 |
| Si18 | 2.25 | 0.24 2.00 1.02 | 0.14 |
| Se69 | 2.29 | 2.13 −0.63 −0.55 | 0.78 |
| Ti30 | 2.57 | 0.76 0.30 −2.44 | 0.17 |
| Pb107 | 3.16 | −1.70 −2.09 1.66 | 0.32 |
| Ti27 | 3.18 | −2.62 1.47 −1.03 | 0.13 |
| Se46 | 3.55 | −0.99 3.40 −0.32 | 0.05 |
| Se100 | 3.64 | 0.01 −3.64 −0.09 | 0.06 |
| Se81 | 3.68 | 0.59 −1.67 3.23 | 0.13 |
| Se71 | 3.68 | 2.48 2.41 1.29 | 0.45 |
| Se34 | 3.70 | −3.43 −0.80 −1.15 | 0.12 |
| Se42 | 3.71 | −0.57 1.85 3.16 | 0.09 |
| Se47 | 3.73 | −0.75 −1.77 −3.19 | 0.06 |
| Se70 | 3.85 | 1.86 2.49 −2.27 | 0.13 |
| Ti31 | 4.18 | 3.71 1.73 −0.87 | 0.35 |
| Se77 | 4.91 | 2.09 −0.51 −4.41 | 0.37 |
| Pb109 | 6.21 | 2.74 5.31 1.68 | 0.64 |

VASP's levels round the last filled one were these, in eV.

```
 k-point     1 :       0.2300    0.2700   -0.2500
  band No.  band energies     occupation
    354       2.2055      2.00000
    355       2.2596      2.00000
    356       2.2867      2.00000
    357       2.3269      2.00000
    358       2.3437      2.00000
    359       2.4122      2.00000
    360       3.3264      0.00000
    361       3.4175      0.00000
    362       3.4513      0.00000
    363       3.4683      0.00000
    364       3.4917      0.00000
    365       3.5537      0.00000
```

The mean potential at the atoms differs from the perfect cell's so that +0.006 eV is added to each, and the perfect cell's highest filled level, 2.401 eV, is taken away. The shares are from VASP's projections on the atoms.

| Band | Level (eV) | Filling | Atoms spanned | Largest shares |
|---|---|---|---|---|
| 359 | 0.02 | 1.00 | 35.1 | Se51 7%, Se101 6%, Se85 5% |
| 360 | 0.93 | 0.00 | 3.7 | Ti26 45%, Ti27 23%, Ti31 9% |

VASP's potentials at the atoms were these, in eV.

```
       1 -90.3692       2 -90.3301       3 -90.3542       4 -90.2490       5 -90.5056
       6 -90.5570       7 -90.2563       8 -90.3072       9 -90.1419      10 -90.2133
      11 -90.3969      12 -90.3236      13 -90.4338      14 -90.3706      15 -90.2806
      16 -90.2309      17 -90.4860      18 -90.3178      19 -90.2908      20 -90.3260
      21 -90.2266      22 -90.2192      23 -90.3764      24 -90.4188      25 -88.6669
      26 -60.1421      27 -59.7944      28 -59.8601      29 -59.8521      30 -59.8792
      31 -60.1003      32 -59.8434      33 -59.9105      34 -59.3928      35 -59.5305
      36 -59.4571      37 -59.3698      38 -59.3894      39 -59.3852      40 -59.5978
      41 -59.5251      42 -59.5595      43 -59.7012      44 -59.4920      45 -58.6997
      46 -59.4615      47 -59.4740      48 -59.5723      49 -58.7791      50 -59.3009
      51 -59.2565      52 -59.1718      53 -59.2996      54 -59.3195      55 -59.4315
      56 -59.2166      57 -59.3086      58 -59.4047      59 -59.3589      60 -59.3750
      61 -59.5267      62 -59.4313      63 -58.9952      64 -59.3316      65 -59.3146
      66 -59.5693      67 -58.8344      68 -59.2905      69 -60.1341      70 -59.3578
      71 -59.6314      72 -59.4144      73 -59.8052      74 -59.3977      75 -59.4451
      76 -59.7757      77 -59.4608      78 -59.4957      79 -59.6920      80 -59.5035
      81 -58.8352      82 -59.5422      83 -59.5235      84 -59.5555      85 -58.7841
      86 -59.2767      87 -59.2187      88 -59.1790      89 -59.4238      90 -59.3493
      91 -59.4856      92 -59.2327      93 -59.3486      94 -59.5621      95 -59.3401
      96 -59.4749      97 -59.5867      98 -59.4433      99 -58.8392     100 -59.4971
     101 -59.3002     102 -59.5668     103 -58.7876     104 -59.3016     105-100.5929
     106-100.6376     107-100.4755     108-100.4761     109-100.6297     110-100.5679
     111-100.4749     112-100.4435
```

The point-charge model gives +0.100 eV for the images. Beyond 6.14 Å the 79 far atoms' potentials differ from the model's by +0.014 V, with a scatter of 0.062 V. So E_corr = 0.100 − (+1)(0.014) = +0.086 eV.

E_defect − E_perfect = −1845.1291 − (−1848.8366) = 3.707 eV.

With the second sampling of k the same atoms gave this.

```
   1 F= -.18452327E+04 E0= -.18452327E+04  d E =-.172355E-17
```

There the difference is −1845.2327 − (−1848.9131) = 3.680 eV. The error bar is √(0.027² + 0.062² + 0.003²), which is rounded to 0.07 eV.

Against the pure elements, with E_F = 0, E_f = 3.707 + (0.086) + (−14.157) − (−8.893) + (+1)(2.317) = 0.85 ± 0.07 eV. It becomes 0.85 + (0.06) − (0.00) = 0.91 eV when Se-rich and 0.85 + (−0.69) − (−0.30) = 0.46 eV when Se-poor.

##### Charge +1, another start, with two parallel spins

VASP printed this energy after each step of the relaxation, in eV, and then these last iterations.

```
   1 F= -.18442398E+04 E0= -.18442352E+04  d E =-.910121E-02  mag=     2.0000
   1 F= -.18442580E+04 E0= -.18442565E+04  d E =-.184426E+04  mag=     2.0000
   2 F= -.18442653E+04 E0= -.18442645E+04  d E =-.184427E+04  mag=     2.0000
   3 F= -.18442700E+04 E0= -.18442694E+04  d E =-.184427E+04  mag=     2.0000
   4 F= -.18442752E+04 E0= -.18442747E+04  d E =-.184428E+04  mag=     2.0000
   5 F= -.18442787E+04 E0= -.18442786E+04  d E =-.184428E+04  mag=     2.0000
   6 F= -.18442842E+04 E0= -.18442842E+04  d E =-.184428E+04  mag=     2.0000
   7 F= -.18442758E+04 E0= -.18442758E+04  d E =-.184428E+04  mag=     2.0000
   8 F= -.18442990E+04 E0= -.18442990E+04  d E =-.184430E+04  mag=     2.0000
   9 F= -.18442456E+04 E0= -.18442456E+04  d E =-.184425E+04  mag=     2.0000
  10 F= -.18443285E+04 E0= -.18443285E+04  d E =-.184433E+04  mag=     2.0000
  11 F= -.18443438E+04 E0= -.18443438E+04  d E =-.184434E+04  mag=     2.0000
  12 F= -.18443674E+04 E0= -.18443674E+04  d E =-.184437E+04  mag=     2.0000
  13 F= -.18443694E+04 E0= -.18443694E+04  d E =-.184437E+04  mag=     2.0000
  14 F= -.18443756E+04 E0= -.18443756E+04  d E =-.184438E+04  mag=     2.0000
  15 F= -.18443760E+04 E0= -.18443760E+04  d E =-.184438E+04  mag=     2.0000
  16 F= -.18443780E+04 E0= -.18443780E+04  d E =-.184438E+04  mag=     2.0000
   1 F= -.18443784E+04 E0= -.18443784E+04  d E =-.113723E-11  mag=     2.0000

       N       E                     dE             d eps       ncg     rms          rms(c)
...
DAV:   4    -0.184438718527E+04    0.10503E-01   -0.25554E-01  1976   0.999E-01    0.729E-01
DAV:   5    -0.184438010839E+04    0.70769E-02   -0.80521E-02  1912   0.573E-01    0.345E-01
DAV:   6    -0.184437975372E+04    0.35467E-03   -0.21036E-02  1848   0.275E-01    0.267E-01
DAV:   7    -0.184437879990E+04    0.95382E-03   -0.51957E-03  1792   0.145E-01    0.135E-01
DAV:   8    -0.184437852559E+04    0.27431E-03   -0.15208E-03  1416   0.869E-02    0.752E-02
DAV:   9    -0.184437844082E+04    0.84766E-04   -0.99408E-04  1216   0.841E-02
   1 F= -.18443784E+04 E0= -.18443784E+04  d E =-.113723E-11  mag=     2.0000

  free  energy   TOTEN  =     -1844.37844082 eV
  energy  without entropy=    -1844.37844082  energy(sigma->0) =    -1844.37844082
```

It has 2 holes more than the nominal charges would give. It started from the neutral state's atoms. In 18 steps F fell by 0.14 eV, E0 ended at −1844.3784 eV, and the largest force ended at 0.022 eV/Å. The cell's moment was held at 2.00 μB. The relaxation and the second sampling of k took 49 min of wall time on 16 CPU cores.

Its atoms are Si 1 to 24, P 25, Ti 26 to 33, Se 34 to 104 and Pb 105 to 112. These are the relaxed atoms nearest to the defect, and any others that moved far or hold much spin, with the moments that VASP found in their spheres.

| Atom | From the defect (Å) | Offset x, y, z (Å) | Moved (Å) | Moment (μB) |
|---|---|---|---|---|
| P25 (the defect's) | 0.00 | 0.00 0.00 0.00 | 0.15 | 0.15 |
| Si18 | 2.22 | 0.54 1.85 1.10 | 0.06 | 0.00 |
| Ti30 | 2.64 | 1.18 0.28 −2.34 | 0.19 | −0.01 |
| Ti27 | 2.64 | −2.08 1.38 −0.87 | 0.09 | 0.04 |
| Pb107 | 2.94 | −1.22 −2.08 1.69 | 0.42 | 0.00 |
| Se69 | 3.00 | 2.78 −0.75 −0.82 | 0.36 | 0.15 |
| Se34 | 3.32 | −3.03 −0.89 −1.05 | 0.08 | 0.02 |
| Se46 | 3.45 | −0.54 3.40 −0.22 | 0.03 | 0.01 |
| Se47 | 3.58 | −0.35 −1.77 −3.09 | 0.08 | 0.01 |
| Se100 | 3.73 | 0.44 −3.70 −0.05 | 0.10 | 0.01 |
| Se42 | 3.75 | −0.23 1.82 3.26 | 0.02 | 0.00 |
| Se71 | 3.75 | 2.82 2.03 1.42 | 0.11 | 0.01 |
| Se43 | 3.75 | −0.84 1.67 −3.25 | 0.11 | 0.01 |
| Se81 | 3.81 | 1.07 −1.68 3.25 | 0.20 | 0.00 |
| Se101 | 6.49 | 0.81 5.76 −2.88 | 0.35 | 0.25 |
| Se85 | 6.77 | 1.03 3.71 −5.56 | 0.40 | 0.12 |
| Pb112 | 7.29 | 3.76 4.05 −4.76 | 0.66 | 0.00 |

VASP's levels round the last filled one were these, in eV.

```
 spin component 1
 k-point     1 :       0.2300    0.2700   -0.2500
  band No.  band energies     occupation
    355       2.2473      1.00000
    356       2.2780      1.00000
    357       2.3049      1.00000
    358       2.3225      1.00000
    359       2.4065      1.00000
    360       2.5344      1.00000
    361       3.3604      0.00000
    362       3.4019      0.00000
    363       3.4207      0.00000
    364       3.4746      0.00000
    365       3.5486      0.00000
    366       3.6005      0.00000
 spin component 2
 k-point     1 :       0.2300    0.2700   -0.2500
  band No.  band energies     occupation
    353       2.2003      1.00000
    354       2.2182      1.00000
    355       2.2753      1.00000
    356       2.2904      1.00000
    357       2.3162      1.00000
    358       2.3589      1.00000
    359       2.7924      0.00000
    360       2.9170      0.00000
    361       3.3855      0.00000
    362       3.4179      0.00000
    363       3.4563      0.00000
    364       3.5217      0.00000
```

The mean potential at the atoms differs from the perfect cell's so that +0.015 eV is added to each, and the perfect cell's highest filled level, 2.401 eV, is taken away. The shares are from VASP's projections on the atoms.

| Spin | Band | Level (eV) | Filling | Atoms spanned | Largest shares |
|---|---|---|---|---|---|
| up | 360 | 0.15 | 1.00 | 22.3 | Se69 12%, P25 10%, Se35 6% |
| up | 361 | 0.97 | 0.00 | 4.2 | Ti29 34%, Ti28 33%, Ti32 7% |
| down | 358 | −0.03 | 1.00 | 18.9 | Se99 13%, Se82 12%, Se35 8% |
| down | 359 | 0.41 | 0.00 | 8.7 | Se101 27%, Se85 14%, Se51 9% |
| down | 360 | 0.53 | 0.00 | 11.9 | P25 15%, Se69 15%, Ti31 14% |

VASP's potentials at the atoms were these, in eV.

```
       1 -90.3255       2 -90.2996       3 -90.2414       4 -90.2181       5 -90.4336
       6 -90.4253       7 -90.2763       8 -90.3956       9 -90.1516      10 -90.3810
      11 -90.4578      12 -90.3768      13 -90.3709      14 -90.3378      15 -90.2229
      16 -90.2084      17 -90.4088      18 -90.1533      19 -90.3470      20 -90.4741
      21 -90.2440      22 -90.3844      23 -90.5534      24 -90.4681      25 -88.1621
      26 -59.9149      27 -59.8345      28 -59.9247      29 -59.9865      30 -59.9197
      31 -59.9288      32 -59.9845      33 -59.9839      34 -59.2449      35 -59.3485
      36 -59.3655      37 -59.3439      38 -59.3126      39 -59.3467      40 -59.5554
      41 -59.4224      42 -59.4274      43 -59.6035      44 -59.4626      45 -58.6892
      46 -59.3378      47 -59.4218      48 -59.5522      49 -59.0640      50 -59.2693
      51 -59.5384      52 -59.2930      53 -59.3274      54 -59.3794      55 -59.5401
      56 -59.2468      57 -59.3410      58 -59.3749      59 -59.4292      60 -59.4064
      61 -59.6747      62 -59.6017      63 -58.8052      64 -59.3907      65 -59.4600
      66 -59.6650      67 -58.7882      68 -59.4197      69 -59.5465      70 -59.2693
      71 -59.4216      72 -59.3996      73 -59.6224      74 -59.3258      75 -59.3788
      76 -59.6373      77 -59.4037      78 -59.4424      79 -59.5424      80 -59.4605
      81 -58.8339      82 -59.3503      83 -59.4000      84 -59.5536      85 -59.1876
      86 -59.2538      87 -59.3550      88 -59.3184      89 -59.4326      90 -59.4703
      91 -59.6240      92 -59.2499      93 -59.4372      94 -59.5432      95 -59.6704
      96 -59.4809      97 -59.6507      98 -59.5491      99 -58.7975     100 -59.5383
     101 -59.8223     102 -59.8511     103 -58.7724     104 -59.4833     105-100.4839
     106-100.5736     107-100.3412     108-100.6000     109-100.5176     110-100.5106
     111-100.4725     112-100.7112
```

The point-charge model gives +0.100 eV for the images. Beyond 6.14 Å the 76 far atoms' potentials differ from the model's by +0.062 V, with a scatter of 0.112 V. So E_corr = 0.100 − (+1)(0.062) = +0.038 eV.

E_defect − E_perfect = −1844.3784 − (−1848.8366) = 4.458 eV.

With the second sampling of k the same atoms gave this.

```
   1 F= -.18445098E+04 E0= -.18445098E+04  d E =-.115316E-14  mag=     1.9999
```

There the difference is −1844.5098 − (−1848.9131) = 4.403 eV. The error bar is √(0.055² + 0.112² + 0.001²), which is rounded to 0.13 eV.

Against the pure elements, with E_F = 0, E_f = 4.458 + (0.038) + (−14.157) − (−8.893) + (+1)(2.317) = 1.55 ± 0.13 eV. It becomes 1.55 + (0.06) − (0.00) = 1.61 eV when Se-rich and 1.55 + (−0.69) − (−0.30) = 1.16 eV when Se-poor. The first start shown for this charge has a formation energy lower by 0.703 eV, and that one counts.

##### Charge 0

VASP printed this energy after each step of the relaxation, in eV, and then these last iterations.

```
   1 F= -.18415505E+04 E0= -.18415505E+04  d E =-.123379E-08  mag=     1.0002
   1 F= -.18417409E+04 E0= -.18417409E+04  d E =-.184174E+04  mag=     0.9999
   2 F= -.18418457E+04 E0= -.18418457E+04  d E =-.184185E+04  mag=     1.0001
   3 F= -.18418425E+04 E0= -.18418425E+04  d E =-.184184E+04  mag=     1.0001
   4 F= -.18418747E+04 E0= -.18418747E+04  d E =-.184187E+04  mag=     0.9999
   5 F= -.18418746E+04 E0= -.18418746E+04  d E =-.184187E+04  mag=     1.0000
   6 F= -.18418840E+04 E0= -.18418840E+04  d E =-.184188E+04  mag=     1.0000
   7 F= -.18418846E+04 E0= -.18418846E+04  d E =-.184188E+04  mag=     1.0000
   8 F= -.18418875E+04 E0= -.18418875E+04  d E =-.184189E+04  mag=     1.0000
   1 F= -.18418881E+04 E0= -.18418881E+04  d E =-.290714E-15  mag=     1.0000
   1 F= -.18418883E+04 E0= -.18418883E+04  d E =-.438069E-11  mag=     1.0000

       N       E                     dE             d eps       ncg     rms          rms(c)
...
DAV:   6    -0.184189279006E+04    0.68483E-02   -0.88636E-02  1936   0.610E-01    0.445E-01
DAV:   7    -0.184189025366E+04    0.25364E-02   -0.26086E-02  1816   0.339E-01    0.270E-01
DAV:   8    -0.184188927162E+04    0.98205E-03   -0.11815E-02  1880   0.231E-01    0.219E-01
DAV:   9    -0.184188853814E+04    0.73347E-03   -0.48445E-03  1656   0.173E-01    0.122E-01
DAV:  10    -0.184188835313E+04    0.18502E-03   -0.27489E-03  1648   0.115E-01    0.795E-02
DAV:  11    -0.184188826895E+04    0.84179E-04   -0.88336E-04  1152   0.674E-02
   1 F= -.18418883E+04 E0= -.18418883E+04  d E =-.438069E-11  mag=     1.0000

  free  energy   TOTEN  =     -1841.88826895 eV
  energy  without entropy=    -1841.88826895  energy(sigma->0) =    -1841.88826895
```

It has 1 hole more than the nominal charges would give. It started from PET-MAD's structure, with the bonds round one or two ions bent to hold the extra charge, slightly shaken. In 11 steps F fell by 0.34 eV, E0 ended at −1841.8883 eV, and the largest force ended at 0.039 eV/Å. The cell's moment is 1.00 μB. The relaxation and the second sampling of k took 53 min of wall time on 16 CPU cores.

Its atoms are Si 1 to 24, P 25, Ti 26 to 33, Se 34 to 104 and Pb 105 to 112. These are the relaxed atoms nearest to the defect, and any others that moved far or hold much spin, with the moments that VASP found in their spheres.

| Atom | From the defect (Å) | Offset x, y, z (Å) | Moved (Å) | Moment (μB) |
|---|---|---|---|---|
| P25 (the defect's) | 0.00 | 0.00 0.00 0.00 | 0.13 | 0.15 |
| Si18 | 2.22 | 0.55 1.86 1.08 | 0.06 | 0.00 |
| Ti30 | 2.62 | 1.17 0.22 −2.34 | 0.16 | −0.01 |
| Ti27 | 2.65 | −2.08 1.38 −0.88 | 0.07 | 0.04 |
| Pb107 | 2.95 | −1.24 −2.07 1.70 | 0.38 | 0.00 |
| Se69 | 3.01 | 2.79 −0.77 −0.81 | 0.36 | 0.15 |
| Se34 | 3.34 | −3.04 −0.88 −1.07 | 0.06 | 0.02 |
| Se46 | 3.46 | −0.55 3.41 −0.23 | 0.01 | 0.01 |
| Se47 | 3.61 | −0.37 −1.81 −3.10 | 0.04 | 0.01 |
| Se100 | 3.71 | 0.45 −3.68 −0.03 | 0.08 | 0.00 |
| Se42 | 3.73 | −0.22 1.83 3.25 | 0.03 | 0.00 |
| Se43 | 3.74 | −0.83 1.64 −3.25 | 0.08 | 0.01 |
| Se71 | 3.75 | 2.82 2.04 1.40 | 0.11 | 0.01 |
| Se81 | 3.81 | 1.06 −1.66 3.26 | 0.17 | 0.00 |

VASP's levels round the last filled one were these, in eV.

```
 spin component 1
 k-point     1 :       0.2300    0.2700   -0.2500
  band No.  band energies     occupation
    355       2.2339      1.00000
    356       2.2665      1.00000
    357       2.2848      1.00000
    358       2.3011      1.00000
    359       2.3428      1.00000
    360       2.4769      1.00000
    361       3.3667      0.00000
    362       3.4076      0.00000
    363       3.4255      0.00000
    364       3.4663      0.00000
    365       3.5463      0.00000
    366       3.6358      0.00000
 spin component 2
 k-point     1 :       0.2300    0.2700   -0.2500
  band No.  band energies     occupation
    354       2.2019      1.00000
    355       2.2414      1.00000
    356       2.2735      1.00000
    357       2.2996      1.00000
    358       2.3205      1.00000
    359       2.3678      1.00000
    360       2.8440      0.00000
    361       3.3885      0.00000
    362       3.4279      0.00000
    363       3.4443      0.00000
    364       3.4908      0.00000
    365       3.5849      0.00000
```

The mean potential at the atoms differs from the perfect cell's so that +0.003 eV is added to each, and the perfect cell's highest filled level, 2.401 eV, is taken away. The shares are from VASP's projections on the atoms.

| Spin | Band | Level (eV) | Filling | Atoms spanned | Largest shares |
|---|---|---|---|---|---|
| up | 360 | 0.08 | 1.00 | 24.3 | Se69 11%, P25 9%, Ti31 6% |
| up | 361 | 0.97 | 0.00 | 6.9 | Ti31 25%, Ti30 24%, Ti27 8% |
| down | 359 | −0.03 | 1.00 | 32.7 | Se51 7%, Se101 6%, Se87 5% |
| down | 360 | 0.45 | 0.00 | 10.7 | Se69 16%, P25 16%, Ti31 15% |

E_defect − E_perfect = −1841.8883 − (−1848.8366) = 6.948 eV.

With the second sampling of k the same atoms gave this.

```
   1 F= -.18419993E+04 E0= -.18419993E+04  d E =-.881704E-24  mag=     1.0000
```

There the difference is −1841.9994 − (−1848.9131) = 6.914 eV. The error bar is √(0.035² + 0.001²), which is rounded to 0.04 eV.

Against the pure elements, with E_F = 0, E_f = 6.948 + (−14.157) − (−8.893) = 1.68 ± 0.04 eV. It becomes 1.68 + (0.06) − (0.00) = 1.74 eV when Se-rich and 1.68 + (−0.69) − (−0.30) = 1.30 eV when Se-poor.

##### Charge −1

VASP printed this energy after each step of the relaxation, in eV, and then these last iterations.

```
   1 F= -.18387596E+04 E0= -.18387596E+04  d E =-.507127E-12
   1 F= -.18392069E+04 E0= -.18392069E+04  d E =-.183921E+04
   2 F= -.18392372E+04 E0= -.18392372E+04  d E =-.183924E+04
   3 F= -.18393054E+04 E0= -.18393054E+04  d E =-.183931E+04
   4 F= -.18393125E+04 E0= -.18393125E+04  d E =-.183931E+04
   5 F= -.18393247E+04 E0= -.18393247E+04  d E =-.183932E+04
   6 F= -.18393253E+04 E0= -.18393253E+04  d E =-.183933E+04
   7 F= -.18393283E+04 E0= -.18393283E+04  d E =-.183933E+04
   8 F= -.18393286E+04 E0= -.18393286E+04  d E =-.183933E+04
   9 F= -.18393295E+04 E0= -.18393295E+04  d E =-.183933E+04
   1 F= -.18393297E+04 E0= -.18393297E+04  d E =-.113099E-42

       N       E                     dE             d eps       ncg     rms          rms(c)
...
DAV:   3    -0.183933748237E+04    0.32890E-01   -0.21190E-01   960   0.102E+00    0.704E-01
DAV:   4    -0.183933127196E+04    0.62104E-02   -0.11826E-01  1016   0.695E-01    0.429E-01
DAV:   5    -0.183933012641E+04    0.11455E-02   -0.33025E-02   888   0.366E-01    0.237E-01
DAV:   6    -0.183932997365E+04    0.15276E-03   -0.66171E-03   916   0.178E-01    0.181E-01
DAV:   7    -0.183932974921E+04    0.22444E-03   -0.21602E-03   752   0.953E-02    0.940E-02
DAV:   8    -0.183932971566E+04    0.33556E-04   -0.47765E-04   420   0.631E-02
   1 F= -.18393297E+04 E0= -.18393297E+04  d E =-.113099E-42

  free  energy   TOTEN  =     -1839.32971566 eV
  energy  without entropy=    -1839.32971566  energy(sigma->0) =    -1839.32971566
```

At this charge every ion could keep its nominal one. It started from the perfect crystal's positions, slightly shaken. In 11 steps F fell by 0.57 eV, E0 ended at −1839.3297 eV, and the largest force ended at 0.027 eV/Å. Its electrons are even in number, and this run had no unpaired spins. The relaxation and the second sampling of k took 37 min of wall time on 16 CPU cores.

Its atoms are Si 1 to 24, P 25, Ti 26 to 33, Se 34 to 104 and Pb 105 to 112. These are the relaxed atoms nearest to the defect, and any others that moved far.

| Atom | From the defect (Å) | Offset x, y, z (Å) | Moved (Å) |
|---|---|---|---|
| P25 (the defect's) | 0.00 | 0.00 0.00 0.00 | 0.09 |
| Si18 | 2.21 | 0.67 1.81 1.07 | 0.10 |
| Ti27 | 2.50 | −1.92 1.37 −0.84 | 0.09 |
| Ti30 | 2.58 | 1.31 0.12 −2.22 | 0.18 |
| Pb107 | 2.87 | −1.12 −2.05 1.67 | 0.41 |
| Se34 | 3.25 | −2.94 −0.92 −1.06 | 0.02 |
| Se69 | 3.43 | 3.16 −0.89 −0.99 | 0.06 |
| Se46 | 3.44 | −0.39 3.42 −0.22 | 0.03 |
| Se47 | 3.61 | −0.24 −1.86 −3.09 | 0.05 |
| Se43 | 3.67 | −0.65 1.60 −3.23 | 0.04 |
| Se42 | 3.73 | −0.08 1.82 3.25 | 0.02 |
| Se100 | 3.73 | 0.58 −3.69 −0.03 | 0.08 |
| Se71 | 3.78 | 2.95 1.90 1.41 | 0.03 |
| Se81 | 3.84 | 1.18 −1.66 3.25 | 0.17 |

VASP's levels round the last filled one were these, in eV.

```
 k-point     1 :       0.2300    0.2700   -0.2500
  band No.  band energies     occupation
    355       2.2290      2.00000
    356       2.2688      2.00000
    357       2.2910      2.00000
    358       2.3125      2.00000
    359       2.3355      2.00000
    360       2.5089      2.00000
    361       3.3873      0.00000
    362       3.4316      0.00000
    363       3.5051      0.00000
    364       3.5779      0.00000
    365       3.6209      0.00000
    366       3.6815      0.00000
```

The mean potential at the atoms differs from the perfect cell's so that −0.008 eV is added to each, and the perfect cell's highest filled level, 2.401 eV, is taken away. The shares are from VASP's projections on the atoms.

| Band | Level (eV) | Filling | Atoms spanned | Largest shares |
|---|---|---|---|---|
| 360 | 0.10 | 1.00 | 26.3 | Se69 9%, P25 7%, Se35 6% |
| 361 | 0.98 | 0.00 | 5.7 | Ti32 24%, Ti33 24%, Ti29 17% |

VASP's potentials at the atoms were these, in eV.

```
       1 -90.4324       2 -90.3991       3 -90.2909       4 -90.2668       5 -90.4186
       6 -90.4166       7 -90.3704       8 -90.4372       9 -90.2269      10 -90.3304
      11 -90.4729      12 -90.3912      13 -90.4342      14 -90.4139      15 -90.3003
      16 -90.2700      17 -90.3456      18 -90.1138      19 -90.3945      20 -90.4434
      21 -90.3073      22 -90.3341      23 -90.4747      24 -90.4512      25 -87.6344
      26 -59.7533      27 -59.7503      28 -59.8649      29 -59.9111      30 -59.8362
      31 -59.7540      32 -59.8977      33 -59.9360      34 -59.1000      35 -59.2055
      36 -59.3374      37 -59.4464      38 -59.3939      39 -59.4550      40 -59.6264
      41 -59.3789      42 -59.4332      43 -59.4964      44 -59.4858      45 -58.7490
      46 -59.3062      47 -59.3948      48 -59.5931      49 -58.8800      50 -59.3454
      51 -59.3104      52 -59.2291      53 -59.2916      54 -59.4506      55 -59.4820
      56 -59.3208      57 -59.4314      58 -59.4569      59 -59.3802      60 -59.4608
      61 -59.6214      62 -59.5460      63 -58.8445      64 -59.4152      65 -59.3957
      66 -59.6373      67 -58.7980      68 -59.4202      69 -59.1496      70 -59.2235
      71 -59.2944      72 -59.4557      73 -59.5407      74 -59.4101      75 -59.4633
      76 -59.6344      77 -59.2637      78 -59.5049      79 -59.3790      80 -59.4654
      81 -58.8774      82 -59.3083      83 -59.3616      84 -59.6121      85 -58.8844
      86 -59.3401      87 -59.3212      88 -59.2519      89 -59.4383      90 -59.4662
      91 -59.5023      92 -59.3421      93 -59.4523      94 -59.5950      95 -59.3947
      96 -59.5227      97 -59.6009      98 -59.5428      99 -58.8355     100 -59.5033
     101 -59.4016     102 -59.6336     103 -58.8295     104 -59.4300     105-100.5015
     106-100.5423     107-100.3203     108-100.5396     109-100.4961     110-100.5280
     111-100.5551     112-100.5515
```

The point-charge model gives +0.100 eV for the images. Beyond 6.14 Å the 77 far atoms' potentials differ from the model's by −0.022 V, with a scatter of 0.024 V. So E_corr = 0.100 − (−1)(−0.022) = +0.078 eV.

E_defect − E_perfect = −1839.3297 − (−1848.8366) = 9.507 eV.

With the second sampling of k the same atoms gave this.

```
   1 F= -.18394066E+04 E0= -.18394066E+04  d E =-.697704E-37
```

There the difference is −1839.4066 − (−1848.9131) = 9.506 eV. The error bar is √(0.000² + 0.024² + 0.001²), which is rounded to 0.03 eV.

Against the pure elements, with E_F = 0, E_f = 9.507 + (0.078) + (−14.157) − (−8.893) + (−1)(2.317) = 2.00 ± 0.03 eV. It becomes 2.00 + (0.06) − (0.00) = 2.06 eV when Se-rich and 2.00 + (−0.69) − (−0.30) = 1.62 eV when Se-poor.

##### Its transition levels

Its lowest states cross where E_F = (2.00 − (0.85))/2 = 0.58 eV, from +1 to −1.

#### The H interstitial, from void 8

##### Charge +1

VASP printed this energy after each step of the relaxation, in eV, and then these last iterations.

```
   1 F= -.18550474E+04 E0= -.18550474E+04  d E =-.195222E-28
   1 F= -.18543849E+04 E0= -.18543849E+04  d E =-.185438E+04
   2 F= -.18551621E+04 E0= -.18551621E+04  d E =-.185516E+04
   3 F= -.18552268E+04 E0= -.18552268E+04  d E =-.185523E+04
   4 F= -.18552565E+04 E0= -.18552565E+04  d E =-.185526E+04
   5 F= -.18552767E+04 E0= -.18552767E+04  d E =-.185528E+04
   6 F= -.18552843E+04 E0= -.18552843E+04  d E =-.185528E+04
   7 F= -.18552886E+04 E0= -.18552886E+04  d E =-.185529E+04
   8 F= -.18552941E+04 E0= -.18552941E+04  d E =-.185529E+04
   9 F= -.18552911E+04 E0= -.18552911E+04  d E =-.185529E+04
  10 F= -.18552960E+04 E0= -.18552960E+04  d E =-.185530E+04
  11 F= -.18552943E+04 E0= -.18552943E+04  d E =-.185529E+04
  12 F= -.18552980E+04 E0= -.18552980E+04  d E =-.185530E+04
  13 F= -.18552951E+04 E0= -.18552951E+04  d E =-.185530E+04
  14 F= -.18553001E+04 E0= -.18553001E+04  d E =-.185530E+04
  15 F= -.18552988E+04 E0= -.18552988E+04  d E =-.185530E+04
   1 F= -.18552997E+04 E0= -.18552997E+04  d E =-.223395E-22

       N       E                     dE             d eps       ncg     rms          rms(c)
DAV:   1    -0.185529966026E+04   -0.18553E+04   -0.94445E-05   408   0.165E-02    0.124E-02
DAV:   2    -0.185529966256E+04   -0.22952E-05   -0.25001E-05   408   0.109E-02    0.819E-03
DAV:   3    -0.185529966351E+04   -0.94786E-06   -0.10488E-05   384   0.703E-03
   1 F= -.18552997E+04 E0= -.18552997E+04  d E =-.223395E-22

  free  energy   TOTEN  =     -1855.29966351 eV
  energy  without entropy=    -1855.29966351  energy(sigma->0) =    -1855.29966351
```

At this charge every ion could keep its nominal one. It started from PET-MAD's structure, slightly shaken. In 17 steps F fell by 0.25 eV, E0 ended at −1855.2997 eV, and the largest force ended at 0.133 eV/Å. Its electrons are even in number, and this run had no unpaired spins. The relaxation and the second sampling of k took 82 min of wall time on 16 CPU cores.

Its atoms are H 1, Si 2 to 25, Ti 26 to 33, Se 34 to 105 and Pb 106 to 113. These are the relaxed atoms nearest to the defect, and any others that moved far.

| Atom | From the defect (Å) | Offset x, y, z (Å) | Moved (Å) |
|---|---|---|---|
| H1 (the defect's) | 0.00 | 0.00 0.00 0.00 |  |
| Se104 | 1.48 | −0.25 0.74 1.26 | 0.20 |
| Se57 | 2.72 | 0.32 −1.16 −2.44 | 0.07 |
| Si17 | 2.76 | −0.89 2.62 0.02 | 0.14 |
| Se63 | 3.27 | 0.67 −2.93 1.27 | 0.03 |
| Se91 | 3.38 | −2.68 −1.95 −0.66 | 0.03 |
| Se87 | 3.46 | −0.03 2.78 −2.07 | 0.03 |
| Se85 | 3.64 | −3.07 1.94 −0.33 | 0.04 |
| Se49 | 3.65 | 3.05 1.97 −0.39 | 0.04 |
| Si20 | 3.81 | −1.82 −1.87 −2.78 | 0.05 |
| Pb107 | 3.88 | 2.56 1.20 2.66 | 0.60 |
| Se55 | 4.01 | 3.45 −1.93 −0.65 | 0.03 |
| Si3 | 4.49 | 2.08 3.58 −1.73 | 0.05 |
| Si24 | 4.54 | −0.11 −2.98 3.43 | 0.02 |

VASP's levels round the last filled one were these, in eV.

```
 k-point     1 :       0.2300    0.2700   -0.2500
  band No.  band energies     occupation
    355       2.2239      2.00000
    356       2.2639      2.00000
    357       2.3091      2.00000
    358       2.3232      2.00000
    359       2.3359      2.00000
    360       2.4437      2.00000
    361       3.4103      0.00000
    362       3.4397      0.00000
    363       3.4621      0.00000
    364       3.5026      0.00000
    365       3.6142      0.00000
    366       3.6559      0.00000
```

The mean potential at the atoms differs from the perfect cell's so that −0.004 eV is added to each, and the perfect cell's highest filled level, 2.401 eV, is taken away. The shares are from VASP's projections on the atoms.

| Band | Level (eV) | Filling | Atoms spanned | Largest shares |
|---|---|---|---|---|
| 360 | 0.04 | 1.00 | 48.6 | Se52 4%, Se102 4%, Se88 4% |
| 361 | 1.01 | 0.00 | 8.7 | Ti28 21%, Ti29 19%, Ti33 9% |

VASP's potentials at the atoms were these, in eV.

```
       1 -37.5168       2 -90.3814       3 -90.4614       4 -90.2175       5 -90.4054
       6 -90.4615       7 -90.3953       8 -90.3015       9 -90.3415      10 -90.2111
      11 -90.2389      12 -90.4130      13 -90.3529      14 -90.3583      15 -90.4135
      16 -90.2222      17 -90.6141      18 -90.3905      19 -90.3843      20 -90.3266
      21 -90.3526      22 -90.1809      23 -90.2243      24 -90.3811      25 -90.3391
      26 -59.9517      27 -59.8605      28 -59.9092      29 -59.9025      30 -59.8808
      31 -59.8409      32 -59.8252      33 -59.9028      34 -59.1816      35 -59.2799
      36 -59.3495      37 -59.4454      38 -59.5497      39 -59.3310      40 -59.4473
      41 -59.5714      42 -59.6076      43 -59.4372      44 -59.4803      45 -59.5809
      46 -58.7478      47 -59.3042      48 -59.5311      49 -59.7412      50 -58.7863
      51 -59.4065      52 -59.2762      53 -59.2185      54 -59.3590      55 -59.3801
      56 -59.4363      57 -59.3383      58 -59.3363      59 -59.5114      60 -59.3474
      61 -59.4110      62 -59.4995      63 -59.4642      64 -58.7733      65 -59.3615
      66 -59.3233      67 -59.5608      68 -59.1793      69 -59.3208      70 -59.1688
      71 -59.2820      72 -59.3228      73 -59.4123      74 -59.5713      75 -59.3171
      76 -59.4173      77 -59.5467      78 -59.3637      79 -59.4418      80 -59.4466
      81 -59.5926      82 -58.7430      83 -59.2974      84 -59.2749      85 -59.7108
      86 -58.7755      87 -59.5700      88 -59.2532      89 -59.1804      90 -59.3511
      91 -59.3915      92 -59.4114      93 -59.2431      94 -59.3516      95 -59.5274
      96 -59.3335      97 -59.3970      98 -59.6228      99 -59.4557     100 -58.7605
     101 -59.3673     102 -59.3126     103 -59.5660     104 -60.0874     105 -59.3062
     106-100.4484     107-100.9442     108-100.4790     109-100.4729     110-100.4478
     111-100.6369     112-100.4830     113-100.4500
```

The point-charge model gives +0.100 eV for the images. Beyond 6.14 Å the 75 far atoms' potentials differ from the model's by −0.001 V, with a scatter of 0.037 V. So E_corr = 0.100 − (+1)(−0.001) = +0.102 eV.

E_defect − E_perfect = −1855.2997 − (−1848.8366) = −6.463 eV.

With the second sampling of k the same atoms gave this.

```
   1 F= -.18553684E+04 E0= -.18553684E+04  d E =-.450483E-19
```

There the difference is −1855.3684 − (−1848.9131) = −6.455 eV. The error bar is √(0.008² + 0.037² + 0.006²), which is rounded to 0.04 eV.

Against the pure elements, with E_F = 0, E_f = −6.463 + (0.102) − (−3.397) + (+1)(2.317) = −0.65 ± 0.04 eV. It becomes −0.65 − (−0.05) = −0.60 eV when Se-rich and −0.65 − (−0.02) = −0.62 eV when Se-poor.

##### Charge 0

VASP printed this energy after each step of the relaxation, in eV, and then these last iterations.

```
   1 F= -.18513895E+04 E0= -.18513840E+04  d E =-.108797E-01  mag=     0.1814
   1 F= -.18516234E+04 E0= -.18516184E+04  d E =-.185162E+04  mag=     0.2133
   2 F= -.18516978E+04 E0= -.18516929E+04  d E =-.185170E+04  mag=     0.6650
   3 F= -.18518089E+04 E0= -.18518068E+04  d E =-.185181E+04  mag=     0.8374
   4 F= -.18519703E+04 E0= -.18519703E+04  d E =-.185197E+04  mag=     0.9826
   5 F= -.18519424E+04 E0= -.18519424E+04  d E =-.185194E+04  mag=     0.8315
   6 F= -.18519833E+04 E0= -.18519833E+04  d E =-.185198E+04  mag=     0.8493
   7 F= -.18519822E+04 E0= -.18519822E+04  d E =-.185198E+04  mag=     0.9950
   8 F= -.18519970E+04 E0= -.18519970E+04  d E =-.185200E+04  mag=     0.9943
   9 F= -.18519935E+04 E0= -.18519935E+04  d E =-.185199E+04  mag=     0.9937
  10 F= -.18519978E+04 E0= -.18519978E+04  d E =-.185200E+04  mag=     0.9954
  11 F= -.18519975E+04 E0= -.18519975E+04  d E =-.185200E+04  mag=     0.9987
  12 F= -.18520000E+04 E0= -.18520000E+04  d E =-.185200E+04  mag=     0.9982
   1 F= -.18520002E+04 E0= -.18520002E+04  d E =-.358168E-14  mag=     1.0000

       N       E                     dE             d eps       ncg     rms          rms(c)
...
DAV:   3    -0.185202234157E+04    0.28870E-01   -0.35545E-01  1952   0.124E+00    0.106E+00
DAV:   4    -0.185200169014E+04    0.20651E-01   -0.16907E-01  2024   0.833E-01    0.503E-01
DAV:   5    -0.185200184254E+04   -0.15240E-03   -0.57292E-02  1976   0.423E-01    0.366E-01
DAV:   6    -0.185200071848E+04    0.11241E-02   -0.19795E-02  1896   0.281E-01    0.218E-01
DAV:   7    -0.185200036842E+04    0.35007E-03   -0.23393E-03  1640   0.105E-01    0.120E-01
DAV:   8    -0.185200020931E+04    0.15911E-03   -0.10786E-03  1216   0.785E-02
   1 F= -.18520002E+04 E0= -.18520002E+04  d E =-.358168E-14  mag=     1.0000

  free  energy   TOTEN  =     -1852.00020931 eV
  energy  without entropy=    -1852.00020931  energy(sigma->0) =    -1852.00020931
```

It has 1 electron more than the nominal charges would give. It started from PET-MAD's structure, with the bonds round one or two ions bent to hold the extra charge, slightly shaken. In 14 steps F fell by 0.61 eV, E0 ended at −1852.0002 eV, and the largest force ended at 0.028 eV/Å. The cell's moment is 1.00 μB. The relaxation and the second sampling of k took 96 min of wall time on 16 CPU cores.

Its atoms are H 1, Si 2 to 25, Ti 26 to 33, Se 34 to 105 and Pb 106 to 113. These are the relaxed atoms nearest to the defect, and any others that moved far or hold much spin, with the moments that VASP found in their spheres.

| Atom | From the defect (Å) | Offset x, y, z (Å) | Moved (Å) | Moment (μB) |
|---|---|---|---|---|
| H1 (the defect's) | 0.00 | 0.00 0.00 0.00 |  | 0.00 |
| Se104 | 1.49 | −0.33 0.72 1.26 | 0.19 | 0.00 |
| Se57 | 2.72 | 0.26 −1.17 −2.44 | 0.07 | 0.00 |
| Si17 | 2.78 | −0.95 2.61 0.02 | 0.15 | 0.00 |
| Se63 | 3.27 | 0.62 −2.94 1.28 | 0.02 | 0.00 |
| Se91 | 3.43 | −2.75 −1.96 −0.65 | 0.03 | 0.00 |
| Se87 | 3.44 | −0.07 2.75 −2.06 | 0.04 | 0.00 |
| Se49 | 3.60 | 2.99 1.96 −0.36 | 0.03 | 0.00 |
| Se85 | 3.69 | −3.12 1.93 −0.33 | 0.04 | 0.00 |
| Si20 | 3.84 | −1.89 −1.87 −2.77 | 0.04 | 0.00 |
| Pb107 | 3.86 | 2.33 1.31 2.79 | 0.46 | 0.00 |
| Se55 | 3.97 | 3.40 −1.95 −0.64 | 0.02 | 0.00 |
| Si3 | 4.44 | 2.05 3.55 −1.71 | 0.05 | 0.00 |
| Si24 | 4.55 | −0.17 −2.99 3.43 | 0.03 | 0.00 |
| Ti26 | 7.19 | 1.69 4.59 5.27 | 0.09 | 0.51 |
| Ti27 | 9.81 | 4.28 5.72 6.72 | 0.10 | 0.47 |

VASP's levels round the last filled one were these, in eV.

```
 spin component 1
 k-point     1 :       0.2300    0.2700   -0.2500
  band No.  band energies     occupation
    356       2.2721      1.00000
    357       2.3026      1.00000
    358       2.3285      1.00000
    359       2.3501      1.00000
    360       2.4719      1.00000
    361       3.1532      1.00000
    362       3.4155      0.00000
    363       3.4542      0.00000
    364       3.5070      0.00000
    365       3.6480      0.00000
    366       3.7346      0.00000
    367       3.7740      0.00000
 spin component 2
 k-point     1 :       0.2300    0.2700   -0.2500
  band No.  band energies     occupation
    355       2.2275      1.00000
    356       2.2751      1.00000
    357       2.3012      1.00000
    358       2.3317      1.00000
    359       2.3548      1.00000
    360       2.4807      1.00000
    361       3.4210      0.00000
    362       3.4608      0.00000
    363       3.5138      0.00000
    364       3.6529      0.00000
    365       3.7455      0.00000
    366       3.7899      0.00000
```

The mean potential at the atoms differs from the perfect cell's so that −0.022 eV is added to each, and the perfect cell's highest filled level, 2.401 eV, is taken away. The shares are from VASP's projections on the atoms.

| Spin | Band | Level (eV) | Filling | Atoms spanned | Largest shares |
|---|---|---|---|---|---|
| up | 361 | 0.73 | 1.00 | 2.9 | Ti26 42%, Ti27 41%, Se34 4% |
| up | 362 | 0.99 | 0.00 | 5.4 | Ti28 27%, Ti29 26%, Ti33 14% |
| down | 360 | 0.06 | 1.00 | 38.2 | Se35 6%, Se71 5%, Se34 5% |
| down | 361 | 1.00 | 0.00 | 5.9 | Ti28 24%, Ti29 22%, Ti33 18% |

The extra carrier sits on Ti26, 7.2 Å away, so this state is a polaron at a distance from the defect, and a nearer ion might bind it more strongly.

E_defect − E_perfect = −1852.0002 − (−1848.8366) = −3.164 eV.

With the second sampling of k the same atoms gave this.

```
   1 F= -.18520879E+04 E0= -.18520879E+04  d E =-.126624E-12  mag=     1.0000
```

There the difference is −1852.0879 − (−1848.9131) = −3.175 eV. The error bar is √(0.011² + 0.001²), which is rounded to 0.01 eV.

Against the pure elements, with E_F = 0, E_f = −3.164 − (−3.397) = 0.23 ± 0.01 eV. It becomes 0.23 − (−0.05) = 0.28 eV when Se-rich and 0.23 − (−0.02) = 0.26 eV when Se-poor.

##### Charge −1

VASP printed this energy after each step of the relaxation, in eV, and then these last iterations.

```
   1 F= -.18477573E+04 E0= -.18477572E+04  d E =-.166736E-03  mag=     1.9686
   1 F= -.18483525E+04 E0= -.18483525E+04  d E =-.184835E+04  mag=     2.0004
   2 F= -.18481702E+04 E0= -.18481702E+04  d E =-.184817E+04  mag=     1.9981
   3 F= -.18486847E+04 E0= -.18486847E+04  d E =-.184868E+04  mag=     2.0006
   4 F= -.18487109E+04 E0= -.18487109E+04  d E =-.184871E+04  mag=     2.0022
   5 F= -.18487276E+04 E0= -.18487276E+04  d E =-.184873E+04  mag=     2.0045
   6 F= -.18487348E+04 E0= -.18487348E+04  d E =-.184873E+04  mag=     2.0003
   7 F= -.18487414E+04 E0= -.18487414E+04  d E =-.184874E+04  mag=     1.9980
   8 F= -.18487448E+04 E0= -.18487448E+04  d E =-.184874E+04  mag=     1.9992
   9 F= -.18487483E+04 E0= -.18487483E+04  d E =-.184875E+04  mag=     2.0006
  10 F= -.18487516E+04 E0= -.18487516E+04  d E =-.184875E+04  mag=     2.0011
  11 F= -.18487527E+04 E0= -.18487527E+04  d E =-.184875E+04  mag=     1.9995
  12 F= -.18487514E+04 E0= -.18487514E+04  d E =-.184875E+04  mag=     1.9989
  13 F= -.18487541E+04 E0= -.18487541E+04  d E =-.184875E+04  mag=     2.0006
  14 F= -.18487563E+04 E0= -.18487563E+04  d E =-.184876E+04  mag=     2.0006
  15 F= -.18487575E+04 E0= -.18487575E+04  d E =-.184876E+04  mag=     2.0000
  16 F= -.18487575E+04 E0= -.18487575E+04  d E =-.184876E+04  mag=     2.0004
   1 F= -.18487576E+04 E0= -.18487576E+04  d E =-.277540E-12  mag=     2.0000

       N       E                     dE             d eps       ncg     rms          rms(c)
...
DAV:   5    -0.184876027928E+04    0.61632E-02   -0.11278E-01  1960   0.699E-01    0.454E-01
DAV:   6    -0.184875983826E+04    0.44102E-03   -0.45442E-02  1888   0.357E-01    0.350E-01
DAV:   7    -0.184875846619E+04    0.13721E-02   -0.89555E-03  1816   0.192E-01    0.189E-01
DAV:   8    -0.184875804469E+04    0.42150E-03   -0.36253E-03  1720   0.117E-01    0.114E-01
DAV:   9    -0.184875768268E+04    0.36201E-03   -0.16569E-03  1408   0.904E-02    0.528E-02
DAV:  10    -0.184875762717E+04    0.55517E-04   -0.55476E-04   904   0.593E-02
   1 F= -.18487576E+04 E0= -.18487576E+04  d E =-.277540E-12  mag=     2.0000

  free  energy   TOTEN  =     -1848.75762717 eV
  energy  without entropy=    -1848.75762717  energy(sigma->0) =    -1848.75762717
```

It has 2 electrons more than the nominal charges would give. It started from PET-MAD's structure, with the bonds round one or two ions bent to hold the extra charge, slightly shaken. In 18 steps F fell by 1.00 eV, E0 ended at −1848.7576 eV, and the largest force ended at 0.026 eV/Å. The cell's moment is 2.00 μB. The relaxation and the second sampling of k took 124 min of wall time on 16 CPU cores.

Its atoms are H 1, Si 2 to 25, Ti 26 to 33, Se 34 to 105 and Pb 106 to 113. These are the relaxed atoms nearest to the defect, and any others that moved far or hold much spin, with the moments that VASP found in their spheres.

| Atom | From the defect (Å) | Offset x, y, z (Å) | Moved (Å) | Moment (μB) |
|---|---|---|---|---|
| H1 (the defect's) | 0.00 | 0.00 0.00 0.00 |  | 0.00 |
| Se104 | 1.48 | −0.14 0.80 1.25 | 0.20 | 0.00 |
| Se57 | 2.75 | 0.41 −1.10 −2.48 | 0.08 | 0.00 |
| Si17 | 2.76 | −0.73 2.66 −0.01 | 0.13 | 0.00 |
| Se63 | 3.22 | 0.77 −2.88 1.23 | 0.05 | 0.00 |
| Se91 | 3.29 | −2.59 −1.90 −0.71 | 0.07 | 0.00 |
| Se87 | 3.51 | 0.13 2.81 −2.10 | 0.05 | 0.00 |
| Se85 | 3.55 | −2.91 2.00 −0.38 | 0.06 | 0.00 |
| Si20 | 3.77 | −1.72 −1.81 −2.83 | 0.07 | 0.00 |
| Se49 | 3.80 | 3.19 2.03 −0.42 | 0.03 | 0.00 |
| Pb107 | 4.09 | 2.70 1.20 2.83 | 0.66 | 0.01 |
| Se55 | 4.10 | 3.57 −1.88 −0.70 | 0.05 | 0.00 |
| Si24 | 4.49 | 0.00 −2.94 3.40 | 0.06 | 0.01 |
| Se62 | 4.53 | 0.63 −0.99 4.37 | 0.07 | −0.01 |
| Ti28 | 6.40 | 2.73 −2.28 5.32 | 0.11 | 0.48 |
| Ti26 | 7.24 | 1.90 4.63 5.23 | 0.11 | 0.51 |
| Ti29 | 8.71 | 5.34 −1.18 6.78 | 0.11 | 0.50 |
| Ti27 | 9.91 | 4.50 5.78 6.68 | 0.10 | 0.47 |

VASP's levels round the last filled one were these, in eV.

```
 spin component 1
 k-point     1 :       0.2300    0.2700   -0.2500
  band No.  band energies     occupation
    357       2.2993      1.00000
    358       2.3269      1.00000
    359       2.3727      1.00000
    360       2.4973      1.00000
    361       3.0753      1.00000
    362       3.1798      1.00000
    363       3.4604      0.00000
    364       3.5053      0.00000
    365       3.7221      0.00000
    366       3.7429      0.00000
    367       3.8501      0.00000
    368       3.8677      0.00000
 spin component 2
 k-point     1 :       0.2300    0.2700   -0.2500
  band No.  band energies     occupation
    355       2.2388      1.00000
    356       2.2903      1.00000
    357       2.2988      1.00000
    358       2.3327      1.00000
    359       2.3826      1.00000
    360       2.5077      1.00000
    361       3.4684      0.00000
    362       3.5153      0.00000
    363       3.7409      0.00000
    364       3.7684      0.00000
    365       3.8684      0.00000
    366       3.8780      0.00000
```

The mean potential at the atoms differs from the perfect cell's so that −0.041 eV is added to each, and the perfect cell's highest filled level, 2.401 eV, is taken away. The shares are from VASP's projections on the atoms.

| Spin | Band | Level (eV) | Filling | Atoms spanned | Largest shares |
|---|---|---|---|---|---|
| up | 361 | 0.63 | 1.00 | 3 | Ti28 41%, Ti29 40%, Se52 3% |
| up | 362 | 0.74 | 1.00 | 3.1 | Ti26 41%, Ti27 39%, Se34 3% |
| up | 363 | 1.02 | 0.00 | 5.5 | Ti31 24%, Ti30 22%, Ti32 20% |
| down | 360 | 0.07 | 1.00 | 45.9 | Se34 4%, Se52 4%, Se53 4% |
| down | 361 | 1.03 | 0.00 | 5.4 | Ti31 23%, Ti32 21%, Ti30 21% |

An extra carrier sits on Ti26, 7.2 Å away, so this state is a polaron at a distance from the defect, and a nearer ion might bind it more strongly.

VASP's potentials at the atoms were these, in eV.

```
       1 -37.5299       2 -90.4464       3 -90.4935       4 -90.2646       5 -90.4116
       6 -90.4141       7 -90.3673       8 -90.3801       9 -90.4160      10 -90.2728
      11 -90.3061      12 -90.3987      13 -90.3346      14 -90.4607      15 -90.5062
      16 -90.2742      17 -90.6536      18 -90.3469      19 -90.3034      20 -90.4287
      21 -90.4625      22 -90.2216      23 -90.2818      24 -90.3167      25 -90.3021
      26 -59.2101      27 -59.1040      28 -59.1764      29 -59.2669      30 -59.8646
      31 -59.8111      32 -59.7937      33 -59.8926      34 -58.7846      35 -58.9384
      36 -59.1871      37 -59.5115      38 -59.4208      39 -59.3969      40 -59.5038
      41 -59.5694      42 -59.4768      43 -59.4474      44 -59.3723      45 -59.5785
      46 -58.7797      47 -59.1468      48 -59.5073      49 -59.6560      50 -58.8128
      51 -59.4785      52 -58.9484      53 -58.9789      54 -59.2541      55 -59.4532
      56 -59.3550      57 -59.4238      58 -59.4249      59 -59.5558      60 -59.2105
      61 -59.4504      62 -59.3813      63 -59.5031      64 -58.7750      65 -59.3642
      66 -59.1902      67 -59.5595      68 -59.1257      69 -59.3975      70 -59.1457
      71 -59.2594      72 -59.2731      73 -59.5147      74 -59.5103      75 -59.4108
      76 -59.5189      77 -59.6119      78 -59.3280      79 -59.4577      80 -59.3359
      81 -59.6151      82 -58.7032      83 -59.2856      84 -59.1626      85 -59.7793
      86 -58.8106      87 -59.6087      88 -59.2523      89 -59.1638      90 -59.3262
      91 -59.5128      92 -59.3368      93 -59.3186      94 -59.4655      95 -59.5888
      96 -59.2913      97 -59.4185      98 -59.5744      99 -59.4827     100 -58.7994
     101 -59.2614     102 -59.3050     103 -59.6314     104 -60.0601     105 -59.4049
     106-100.3378     107-100.8464     108-100.4278     109-100.3612     110-100.4741
     111-100.6377     112-100.5202     113-100.4819
```

The point-charge model gives +0.100 eV for the images. Beyond 6.14 Å the 74 far atoms' potentials differ from the model's by −0.143 V, with a scatter of 0.189 V. So E_corr = 0.100 − (−1)(−0.143) = −0.042 eV.

E_defect − E_perfect = −1848.7576 − (−1848.8366) = 0.079 eV.

With the second sampling of k the same atoms gave this.

```
   1 F= -.18488520E+04 E0= -.18488520E+04  d E =-.238022E-11  mag=     2.0000
```

There the difference is −1848.8520 − (−1848.9131) = 0.061 eV. The error bar is √(0.018² + 0.189² + 0.002²), which is rounded to 0.19 eV.

Against the pure elements, with E_F = 0, E_f = 0.079 + (−0.042) − (−3.397) + (−1)(2.317) = 1.12 ± 0.19 eV. It becomes 1.12 − (−0.05) = 1.17 eV when Se-rich and 1.12 − (−0.02) = 1.14 eV when Se-poor.

##### Charge −1, another start, started in void 1, away from the host's anions

VASP printed this energy after each step of the relaxation, in eV, and then these last iterations.

```
   1 F= -.18461443E+04 E0= -.18461399E+04  d E =-.891670E-02
   1 F= -.18468443E+04 E0= -.18468443E+04  d E =-.184684E+04
   2 F= -.18472846E+04 E0= -.18472846E+04  d E =-.184728E+04
   3 F= -.18474216E+04 E0= -.18474216E+04  d E =-.184742E+04
   4 F= -.18475172E+04 E0= -.18475172E+04  d E =-.184752E+04
   5 F= -.18475578E+04 E0= -.18475578E+04  d E =-.184756E+04
   6 F= -.18475879E+04 E0= -.18475879E+04  d E =-.184759E+04
   7 F= -.18475910E+04 E0= -.18475910E+04  d E =-.184759E+04
   8 F= -.18475994E+04 E0= -.18475994E+04  d E =-.184760E+04
   9 F= -.18475996E+04 E0= -.18475996E+04  d E =-.184760E+04
  10 F= -.18476033E+04 E0= -.18476033E+04  d E =-.184760E+04
   1 F= -.18476038E+04 E0= -.18476038E+04  d E =-.108165E-21

       N       E                     dE             d eps       ncg     rms          rms(c)
...
DAV:   3    -0.184762392983E+04    0.56986E-01   -0.38290E-01   936   0.138E+00    0.106E+00
DAV:   4    -0.184760584711E+04    0.18083E-01   -0.22213E-01  1016   0.102E+00    0.627E-01
DAV:   5    -0.184760504559E+04    0.80152E-03   -0.76464E-02   968   0.561E-01    0.375E-01
DAV:   6    -0.184760439203E+04    0.65356E-03   -0.18440E-02   936   0.303E-01    0.280E-01
DAV:   7    -0.184760391745E+04    0.47458E-03   -0.30731E-03   864   0.113E-01    0.164E-01
DAV:   8    -0.184760383809E+04    0.79361E-04   -0.14432E-03   680   0.777E-02
   1 F= -.18476038E+04 E0= -.18476038E+04  d E =-.108165E-21

  free  energy   TOTEN  =     -1847.60383809 eV
  energy  without entropy=    -1847.60383809  energy(sigma->0) =    -1847.60383809
```

It has 2 electrons more than the nominal charges would give. It started from the perfect crystal's positions, slightly shaken. In 12 steps F fell by 1.46 eV, E0 ended at −1847.6038 eV, and the largest force ended at 0.031 eV/Å. Its electrons are even in number, and this run had no unpaired spins. The relaxation and the second sampling of k took 41 min of wall time on 16 CPU cores.

Its atoms are H 1, Si 2 to 25, Ti 26 to 33, Se 34 to 105 and Pb 106 to 113. These are the relaxed atoms nearest to the defect, and any others that moved far.

| Atom | From the defect (Å) | Offset x, y, z (Å) | Moved (Å) |
|---|---|---|---|
| H1 (the defect's) | 0.00 | 0.00 0.00 0.00 |  |
| Pb106 | 1.88 | 0.17 −1.69 −0.80 | 0.63 |
| Si13 | 2.85 | −1.09 2.33 −1.21 | 0.03 |
| Se61 | 2.91 | −1.82 2.07 0.95 | 0.06 |
| Se54 | 2.96 | 1.17 2.53 −1.00 | 0.15 |
| Se56 | 3.04 | −1.79 0.52 −2.40 | 0.09 |
| Se64 | 3.19 | 2.86 −1.41 0.19 | 0.14 |
| Se41 | 3.29 | −0.69 −2.48 2.05 | 0.11 |
| Se58 | 3.51 | 1.58 0.83 3.03 | 0.05 |
| Se100 | 3.65 | −3.37 −1.39 0.27 | 0.04 |
| Se52 | 3.66 | 1.38 −0.30 −3.38 | 0.09 |
| Ti29 | 4.41 | 2.31 1.98 −3.20 | 0.04 |
| Si16 | 4.52 | −2.87 −3.12 1.57 | 0.03 |
| Si10 | 4.67 | −1.28 4.06 1.94 | 0.06 |

VASP's levels round the last filled one were these, in eV.

```
 k-point     1 :       0.2300    0.2700   -0.2500
  band No.  band energies     occupation
    356       2.2418      2.00000
    357       2.2707      2.00000
    358       2.2921      2.00000
    359       2.3243      2.00000
    360       2.5357      2.00000
    361       2.6983      2.00000
    362       3.3810      0.00000
    363       3.4297      0.00000
    364       3.4609      0.00000
    365       3.5825      0.00000
    366       3.6249      0.00000
    367       3.6903      0.00000
```

The mean potential at the atoms differs from the perfect cell's so that −0.009 eV is added to each, and the perfect cell's highest filled level, 2.401 eV, is taken away. The shares are from VASP's projections on the atoms.

| Band | Level (eV) | Filling | Atoms spanned | Largest shares |
|---|---|---|---|---|
| 360 | 0.13 | 1.00 | 14.3 | Se47 19%, Se64 11%, Se71 7% |
| 361 | 0.29 | 1.00 | 10 | Pb106 22%, H1 17%, Se36 10% |
| 362 | 0.97 | 0.00 | 4.7 | Ti32 32%, Ti33 31%, Ti29 8% |

VASP's potentials at the atoms were these, in eV.

```
       1 -33.5216       2 -90.4261       3 -90.4117       4 -90.1726       5 -90.2863
       6 -90.3852       7 -90.3552       8 -90.4132       9 -90.4473      10 -90.2670
      11 -90.3375      12 -90.4902      13 -90.4419      14 -90.4005      15 -90.4103
      16 -90.3051      17 -90.2881      18 -90.4160      19 -90.3192      20 -90.4230
      21 -90.4623      22 -90.2649      23 -90.3414      24 -90.4760      25 -90.4318
      26 -59.7500      27 -59.7339      28 -59.8594      29 -59.9247      30 -59.9090
      31 -59.8339      32 -59.8929      33 -59.9299      34 -59.0417      35 -59.2272
      36 -59.0621      37 -59.4533      38 -59.5783      39 -59.3638      40 -59.4763
      41 -59.6348      42 -59.3789      43 -59.3945      44 -59.3765      45 -59.4905
      46 -58.8439      47 -59.0758      48 -59.4448      49 -59.6261      50 -58.8894
      51 -59.3546      52 -59.2782      53 -59.2246      54 -59.4364      55 -59.4722
      56 -59.5231      57 -59.3632      58 -59.4535      59 -59.5958      60 -59.4051
      61 -59.4789      62 -59.5984      63 -59.5484      64 -58.5855      65 -59.4340
      66 -59.3885      67 -59.6436      68 -58.8404      69 -59.4229      70 -59.1827
      71 -59.3017      72 -59.3458      73 -59.4467      74 -59.5517      75 -59.3978
      76 -59.4591      77 -59.5837      78 -59.4213      79 -59.4878      80 -59.4087
      81 -59.5074      82 -58.8060      83 -59.3057      84 -59.4114      85 -59.6212
      86 -58.8913      87 -59.3589      88 -59.3261      89 -59.2437      90 -59.4245
      91 -59.4859      92 -59.4882      93 -59.3420      94 -59.4727      95 -59.5999
      96 -59.4047      97 -59.4904      98 -59.6265      99 -59.5545     100 -58.8678
     101 -59.4361     102 -59.4001     103 -59.6609     104 -58.8361     105 -59.4408
     106 -99.5233     107-100.5696     108-100.5693     109-100.5597     110-100.5295
     111-100.5937     112-100.5875     113-100.5702
```

The point-charge model gives +0.100 eV for the images. Beyond 6.14 Å the 73 far atoms' potentials differ from the model's by −0.029 V, with a scatter of 0.060 V. So E_corr = 0.100 − (−1)(−0.029) = +0.071 eV.

E_defect − E_perfect = −1847.6038 − (−1848.8366) = 1.233 eV.

With the second sampling of k the same atoms gave this.

```
   1 F= -.18476795E+04 E0= -.18476795E+04  d E =-.793421E-23
```

There the difference is −1847.6795 − (−1848.9131) = 1.234 eV. The error bar is √(0.001² + 0.060² + 0.001²), which is rounded to 0.06 eV.

Against the pure elements, with E_F = 0, E_f = 1.233 + (0.071) − (−3.397) + (−1)(2.317) = 2.38 ± 0.06 eV. It becomes 2.38 − (−0.05) = 2.44 eV when Se-rich and 2.38 − (−0.02) = 2.41 eV when Se-poor. The first start shown for this charge has a formation energy lower by 1.267 eV, and that one counts.

##### Its transition levels

Its lowest states cross where E_F = (0.23 − (−0.65))/1 = 0.88 eV, from +1 to 0 and E_F = (1.12 − (0.23))/1 = 0.88 eV, from 0 to −1.

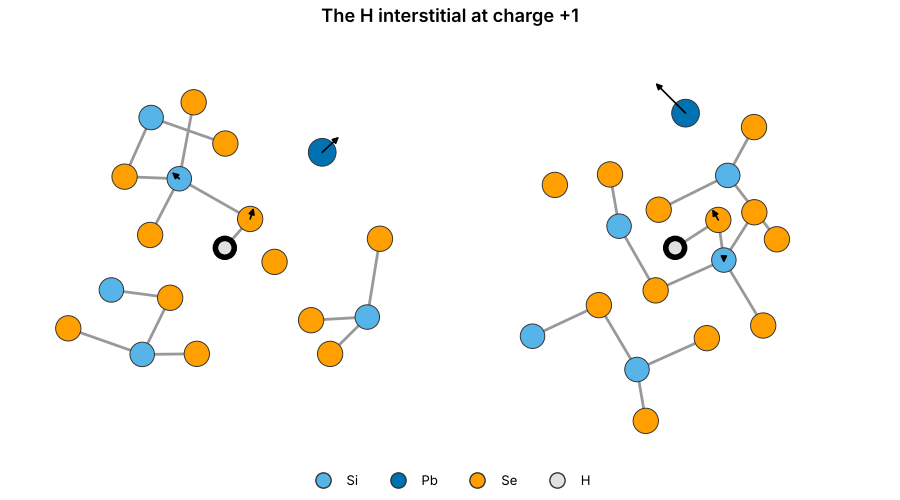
The relaxed atoms within 5.0 Å of the H interstitial at charge +1, in two views. The defect's own atom has a thick black ring. An arrow starts at an atom's new place and shows the move that brought it there, 2 times enlarged, where that is over 0.1 Å.

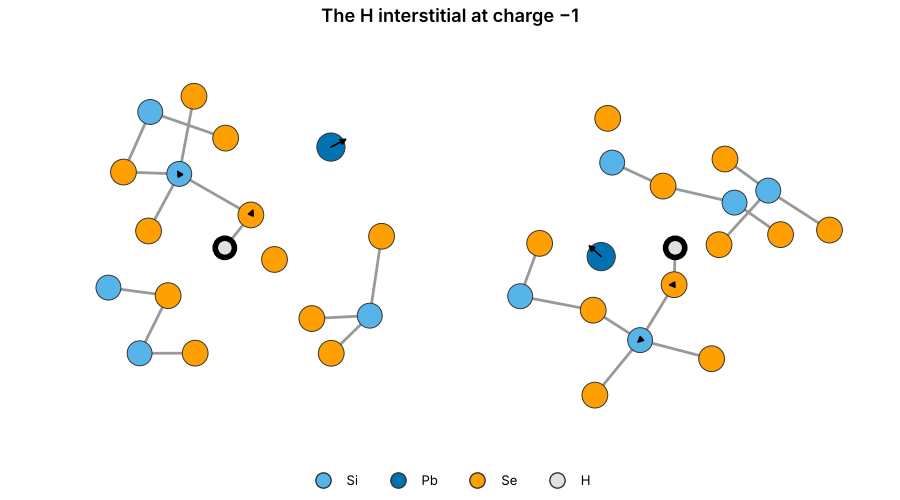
The relaxed atoms within 4.9 Å of the H interstitial at charge −1, in two views. The defect's own atom has a thick black ring. An arrow starts at an atom's new place and shows the move that brought it there, at true scale, where that is over 0.1 Å.

### All the dopants' energies

| Dopant | Charge | Se-rich (eV) | Se-poor (eV) | Error bar (eV) |
|---|---|---|---|---|
| Ga-on-Ti substitute | +1 | 0.04 | 0.42 | 0.12 |
| Ga-on-Ti substitute | 0 | 0.75 | 1.12 | 0.01 |
| Ga-on-Ti substitute | −1 | 0.99 | 1.37 | 0.04 |
| Br-on-Se substitute | +1 | −0.31 | −0.68 | 0.04 |
| Br-on-Se substitute | 0 | 0.53 | 0.15 | 0.01 |
| Br-on-Se substitute | −1 | 1.45 | 1.07 | 0.16 |
| Nb-on-Ti substitute | +1 | −0.15 | −0.15 | 0.03 |
| Nb-on-Ti substitute | 0 | 0.33 | 0.33 | 0.02 |
| Nb-on-Ti substitute | −1 | 1.35 | 1.35 | 0.05 |
| Ag-on-Pb substitute | +1 | 0.38 | 0.92 | 0.08 |
| Ag-on-Pb substitute | 0 | 0.58 | 1.12 | 0.02 |
| Ag-on-Pb substitute | −1 | 1.21 | 1.75 | 0.04 |
| Al-on-Si substitute | +1 | −0.06 | 0.32 | 0.22 |
| Al-on-Si substitute | 0 | 0.65 | 1.03 | 0.02 |
| Al-on-Si substitute | −1 | 1.00 | 1.38 | 0.04 |
| P-on-Se substitute | +1 | 0.91 | 0.46 | 0.07 |
| P-on-Se substitute | 0 | 1.74 | 1.30 | 0.04 |
| P-on-Se substitute | −1 | 2.06 | 1.62 | 0.03 |
| H interstitial | +1 | −0.60 | −0.62 | 0.04 |
| H interstitial | 0 | 0.28 | 0.26 | 0.01 |
| H interstitial | −1 | 1.17 | 1.14 | 0.19 |

These are for a Fermi level at the valence band's top. A value that stays negative at the crystal's own Fermi level means that the dopant would alloy with it, or form a compound that wasn't counted.

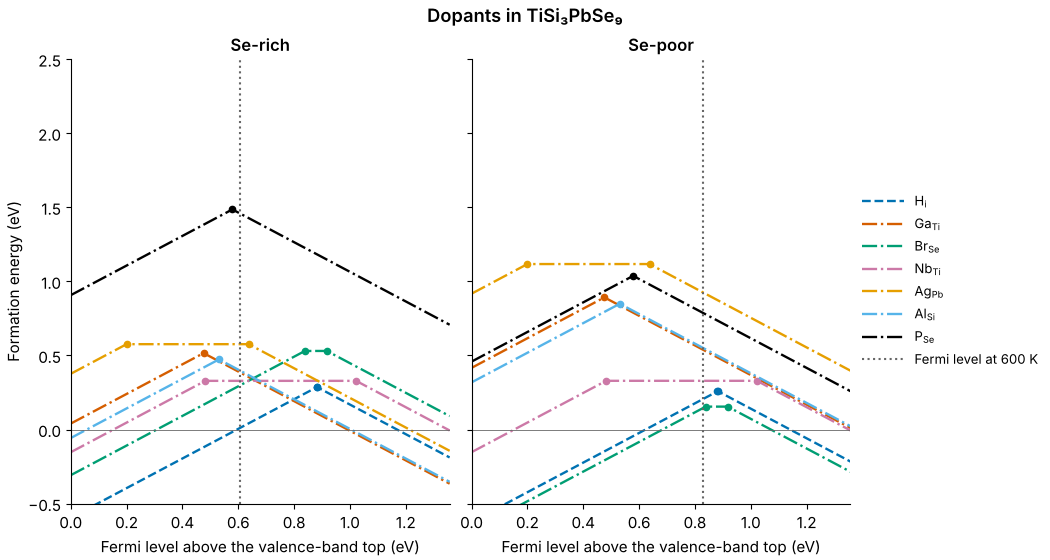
Each dopant's formation energy against the Fermi level, in the lowest of the charge states that gave an energy, under Se-rich and Se-poor conditions. A line's slope is the charge, and a dot is a transition level. Each dopant is as rich as its element and the binaries that were calculated allow, and its subscript is the site that it takes, or i between the sites. The dotted line is the Fermi level at which the undoped crystal is neutral at 600 K. Lines above 2.5 eV or below −0.5 eV are cut off.

| Dopant | Transition levels (eV above the valence band's top) |
|---|---|
| Ga-on-Ti substitute | (+1/−1) at 0.48 ± 0.06 |
| Br-on-Se substitute | (+1/0) at 0.84 ± 0.04; (0/−1) at 0.92 ± 0.16; at 0 the electron is mainly on a host Ti |
| Nb-on-Ti substitute | (+1/0) at 0.48 ± 0.03; (0/−1) at 1.02 ± 0.04; at −1 an electron is mainly on a host Ti |
| Ag-on-Pb substitute | (+1/0) at 0.20 ± 0.08; (0/−1) at 0.64 ± 0.04 |
| Al-on-Si substitute | (+1/−1) at 0.53 ± 0.11 |
| P-on-Se substitute | (+1/−1) at 0.58 ± 0.04 |
| H interstitial | (+1/0) at 0.88 ± 0.04; (0/−1) at 0.88 ± 0.19; at 0 the electron is mainly on a host Ti |

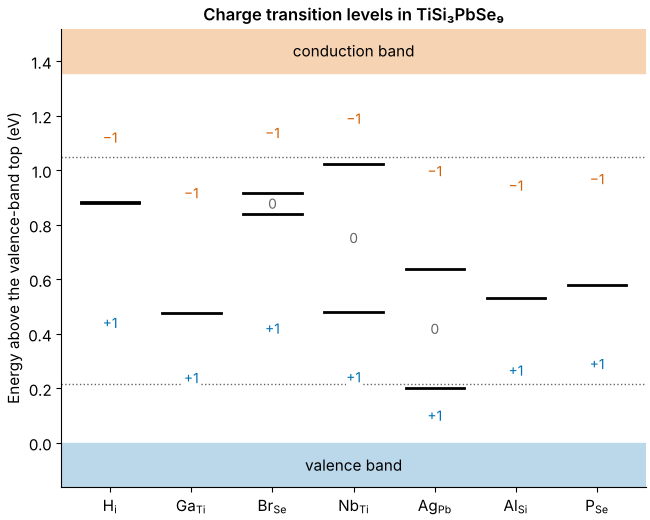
Each dopant's transition levels in the gap, as black bars, with the charge that it takes for a Fermi level between them. Only some charges were tried, so a level can be missing, most of all for a dear defect. One without a bar keeps one of those charges across the gap, and a range too narrow for a label has none. The band edges are HSE06's, and the dotted lines are those of r²SCAN+rVV10.

### What doping would give

For each dopant the neutrality of the crystal was solved again, with 1.0×10¹⁸ of its atoms per cm³ put in whether or not they would dissolve. The native defects reach equilibrium with them at 600 K, and all are then frozen and cooled to 300 K. Where native defects are cheap they take up a dopant's charge, and the carriers stay near the undoped crystal's, which has 3.3×10⁷ holes and 4.9×10¹¹ electrons per cm³ when Se-rich and 5.0×10⁴ holes and 3.3×10¹⁴ electrons per cm³ when Se-poor.

| Dopant | Condition | Fermi level at 600 K (eV) | Commonest native defect (cm⁻³) | Fermi level at 300 K (eV) | Free holes (cm⁻³) | Free electrons (cm⁻³) | Self-trapped carriers (cm⁻³) | The sought free carrier, middle 68% of 150 draws from the error bars |
|---|---|---|---|---|---|---|---|---|
| Ga-on-Ti substitute | Se-rich | 0.50 | Si-on-Ti antisite, 1.8×10¹⁸ | 0.48 | 1.1×10¹² | 1.5×10⁷ | not calculated | holes, 1.1×10¹⁰ to 3.5×10¹² |
| Ga-on-Ti substitute | Se-poor | 0.80 | Pb interstitial, 1.7×10¹⁸ | 0.85 | 8.3×10⁵ | 2.0×10¹³ | not calculated | holes, 6.7×10⁴ to 1.0×10⁷ |
| Br-on-Se substitute | Se-rich | 0.81 | Si-on-Ti antisite, 1.6×10¹⁸ | 0.88 | 2.9×10⁵ | 5.7×10¹³ | not calculated | electrons, 1.1×10¹² to 8.2×10¹³ |
| Br-on-Se substitute | Se-poor | 0.84 | Si-on-Ti antisite, 1.7×10¹⁸ | 0.89 | 1.5×10⁵ | 1.1×10¹⁴ | not calculated | electrons, 6.6×10¹² to 5.6×10¹⁴ |
| Nb-on-Ti substitute | Se-rich | 0.66 | Si-on-Ti antisite, 1.6×10¹⁸ | 0.71 | 1.9×10⁸ | 8.6×10¹⁰ | not calculated | electrons, 1.4×10¹⁰ to 1.7×10¹¹ |
| Nb-on-Ti substitute | Se-poor | 0.83 | Si-on-Ti antisite, 1.7×10¹⁸ | 0.92 | 5.5×10⁴ | 3.0×10¹⁴ | not calculated | electrons, 9.4×10¹² to 8.2×10¹⁴ |
| Ag-on-Pb substitute | Se-rich | 0.54 | Si-on-Ti antisite, 1.7×10¹⁸ | 0.53 | 2.0×10¹¹ | 8.3×10⁷ | not calculated | holes, 5.6×10⁹ to 2.6×10¹¹ |
| Ag-on-Pb substitute | Se-poor | 0.80 | Pb interstitial, 1.7×10¹⁸ | 0.85 | 8.6×10⁵ | 1.9×10¹³ | not calculated | holes, 6.8×10⁴ to 1.1×10⁷ |
| Al-on-Si substitute | Se-rich | 0.54 | Si-on-Ti antisite, 1.7×10¹⁸ | 0.53 | 1.7×10¹¹ | 9.5×10⁷ | not calculated | holes, 1.6×10⁹ to 1.4×10¹² |
| Al-on-Si substitute | Se-poor | 0.80 | Pb interstitial, 1.7×10¹⁸ | 0.85 | 8.3×10⁵ | 2.0×10¹³ | not calculated | holes, 6.7×10⁴ to 1.0×10⁷ |
| P-on-Se substitute | Se-rich | 0.58 | Si-on-Ti antisite, 1.6×10¹⁸ | 0.58 | 2.7×10¹⁰ | 6.0×10⁸ | not calculated | holes, 4.4×10⁹ to 9.1×10¹⁰ |
| P-on-Se substitute | Se-poor | 0.80 | Pb interstitial, 1.7×10¹⁸ | 0.85 | 8.3×10⁵ | 2.0×10¹³ | not calculated | holes, 6.7×10⁴ to 1.0×10⁷ |
| H interstitial | Se-rich | 0.82 | Si-on-Ti antisite, 1.7×10¹⁸ | 0.88 | 2.3×10⁵ | 7.0×10¹³ | not calculated | electrons, 7.5×10¹¹ to 1.3×10¹⁴ |
| H interstitial | Se-poor | 0.84 | Si-on-Ti antisite, 1.7×10¹⁸ | 0.89 | 1.7×10⁵ | 9.9×10¹³ | not calculated | electrons, 6.0×10¹² to 6.9×10¹⁴ |

### Limits

Each dopant was tried on one site, from one start for each charge, or from two spin states for a second carrier on an anion or in a d shell, and all of hydrogen's charges started from its neutral structure, and −1 was also started in the void furthest from the anions, where it may have bonded to a cation. One that would rather sit elsewhere, or pair with a native defect, could compensate itself, and that wasn't tested. The error bars leave out the cell's size and the functional.
